# Simulated properties of Ce3Sc5Al8O24, polymorph F1 (part 2 of 2)

The nominal charges in Ce3Sc5Al8O24 are Ce +3, Sc +3, Al +3 and O -2. A structure search gave the polymorphs and their orderings their names. “The learned potential” is the interatomic potential of that search. PET-MAD and PET-OMat are open learned potentials, and are named wherever they're used. Our DFT code, like VASP, is a plane-wave DFT code. These logs supplement a report on the compound, whose other calculations supply the inputs that aren't derived here.

F1-2, an ordering of polymorph F1, as relaxed in r²SCAN+rVV10 with no U, in fractional coordinates:
P1; a 6.744, b 7.926, c 9.330, α 101.6, β 98.6, γ 92.5
Ce 0.810 0.208 0.018
Ce 0.602 0.582 0.182
Ce 0.180 0.777 0.970
Sc 0.401 0.414 0.818
Sc 0.404 0.935 0.335
Sc 0.814 0.741 0.534
Sc 0.591 0.072 0.666
Sc 0.211 0.273 0.482
Al 0.307 0.196 0.092
Al 0.117 0.038 0.740
Al 0.886 0.974 0.266
Al 0.692 0.794 0.901
Al 0.293 0.694 0.580
Al 0.118 0.542 0.254
Al 0.893 0.450 0.747
Al 0.719 0.306 0.428
O 0.188 0.824 0.720
O 0.117 0.106 0.935
O 0.125 0.477 0.864
O 0.478 0.319 0.022
O 0.609 0.982 0.853
O 0.290 0.172 0.681
O 0.724 0.848 0.339
O 0.390 0.007 0.140
O 0.504 0.660 0.941
O 0.901 0.500 0.124
O 0.868 0.879 0.071
O 0.803 0.184 0.272
O 0.223 0.336 0.247
O 0.080 0.639 0.436
O 0.130 0.019 0.368
O 0.485 0.827 0.536
O 0.662 0.515 0.413
O 0.283 0.694 0.207
O 0.700 0.321 0.792
O 0.356 0.494 0.619
O 0.517 0.178 0.467
O 0.872 0.999 0.642
O 0.935 0.346 0.568
O 0.816 0.668 0.763
Ce has 6 or 7 O at 2.26–2.78 Å (uncounted ones from 2.87); Sc has 6 O at 2.00–2.36 Å; Al has 4 O at 1.73–1.82 Å.
By those neighbours, the Ce polyhedra share edges with one another and form chains; the Sc polyhedra share edges with one another and form isolated groups; the Al polyhedra share corners with one another and form chains. All the bonds between cations and anions together form a three-dimensional network.

A calculation below may use another cell or other axes, or relax the structure again.

## Molecular dynamics of Ce3Sc5Al8O24, polymorph F1

Classical molecular dynamics in a learned interatomic potential, by velocity Verlet with stochastic rescaling of the velocities and of the cell, which sample the constant-temperature, constant-pressure ensemble. It asks whether the structure survives heat, where it melts, and how its atoms move. The nuclei are classical, which overstates the heat capacity and the expansion of light or stiffly bound atoms near room temperature, and understates their motion. The potential has no explicit electrons or spins. The runs last tens of picoseconds in small boxes, so surviving them shows that nothing happens quickly, and says nothing of slow decomposition.

Polymorph F1 has several orderings. Only S1 was run, and it stands for orderings that have 100% of the weight at 300 K. No run is long enough for the orderings to come to equilibrium, so each keeps the one that it began with unless atoms are seen to move.

### The box

Relaxed again in the learned potential, the cell has 40 atoms, with a = 6.724, b = 7.847 and c = 9.416 Å, α = 101.7°, β = 100.7° and γ = 92.1°. Its volume is 11.916 Å³ per atom, 0.4% less than in r²SCAN+rVV10. This is the smallest cell with its shortest edges, and all directions below refer to it.

| Atom | Element | x | y | z |
| --- | --- | --- | --- | --- |
| 1 | O | 0.1853 | 0.8179 | 0.7226 |
| 2 | O | 0.1094 | 0.1126 | 0.9253 |
| 3 | O | 0.1362 | 0.5069 | 0.8763 |
| 4 | O | 0.4852 | 0.3318 | 0.0364 |
| 5 | O | 0.6183 | 0.9901 | 0.8597 |
| 6 | O | 0.3003 | 0.1787 | 0.6959 |
| 7 | O | 0.7010 | 0.8217 | 0.3058 |
| 8 | O | 0.3742 | 0.9954 | 0.1271 |
| 9 | O | 0.5081 | 0.6775 | 0.9657 |
| 10 | O | 0.8701 | 0.5224 | 0.1370 |
| 11 | O | 0.9022 | 0.8920 | 0.0729 |
| 12 | O | 0.8272 | 0.1747 | 0.2955 |
| 13 | O | 0.1790 | 0.3208 | 0.2065 |
| 14 | O | 0.1231 | 0.6030 | 0.4281 |
| 15 | O | 0.1313 | 0.9736 | 0.3700 |
| 16 | O | 0.4868 | 0.8347 | 0.5375 |
| 17 | O | 0.6102 | 0.4849 | 0.3585 |
| 18 | O | 0.2901 | 0.6785 | 0.1808 |
| 19 | O | 0.7088 | 0.3271 | 0.8112 |
| 20 | O | 0.3933 | 0.5107 | 0.6429 |
| 21 | O | 0.5148 | 0.1642 | 0.4613 |
| 22 | O | 0.8777 | 0.0210 | 0.6321 |
| 23 | O | 0.8883 | 0.4000 | 0.5773 |
| 24 | O | 0.8162 | 0.6802 | 0.7885 |
| 25 | Al | 0.3052 | 0.1918 | 0.0785 |
| 26 | Al | 0.1209 | 0.0388 | 0.7405 |
| 27 | Al | 0.8893 | 0.9515 | 0.2621 |
| 28 | Al | 0.7013 | 0.8052 | 0.9205 |
| 29 | Al | 0.3118 | 0.6990 | 0.5886 |
| 30 | Al | 0.1176 | 0.5437 | 0.2357 |
| 31 | Al | 0.8901 | 0.4660 | 0.7695 |
| 32 | Al | 0.6965 | 0.3017 | 0.4207 |
| 33 | Sc | 0.4111 | 0.4237 | 0.8314 |
| 34 | Sc | 0.5907 | 0.5774 | 0.1713 |
| 35 | Sc | 0.2128 | 0.7724 | 0.9767 |
| 36 | Sc | 0.4079 | 0.9184 | 0.3274 |
| 37 | Sc | 0.5975 | 0.0817 | 0.6721 |
| 38 | Ce | 0.8235 | 0.2149 | 0.0364 |
| 39 | Ce | 0.8216 | 0.7154 | 0.5363 |
| 40 | Ce | 0.1824 | 0.2835 | 0.4669 |

It was repeated 2×2×2 times, which gives 320 atoms and a box 13.2 Å wide at its narrowest. The time step was 2 fs, set by the lightest atom.

### Heating until it flows

Three independent runs began at 100 K and were heated at 20 K/ps at zero pressure, with the cell free to change size and shape. The first run's table has every element. Each row is a mean over 2 ps. An element's order is the projection of its 20 strongest Bragg amplitudes on those of the crystal at rest, Re Σ F(hkl) F₀(hkl)* / Σ |F₀(hkl)|². Vibration lowers it gently, and melting takes it to 0. Its move is the mean squared shift, in Å², of its atoms' mean positions since two rows before. The order counts as lost from where its mean over the atoms stays under 0.25, which sliding layers or turning groups can bring about too. The box flows from where every element's move stays over 1.5 Å².

| T (K) | Enthalpy (meV/atom) | V (Å³/atom) | O order | Al order | Sc order | Ce order | Mean order | O move | Al move | Sc move | Ce move |
| --- | --- | --- | --- | --- | --- | --- | --- | --- | --- | --- | --- |
| 120 | 0.0 | 11.953 | 0.99 | 1.00 | 1.00 | 1.00 | 0.99 | 0.00 | 0.00 | 0.00 | 0.00 |
| 160 | 10.4 | 11.960 | 0.99 | 1.00 | 0.99 | 1.00 | 0.99 | 0.00 | 0.00 | 0.00 | 0.00 |
| 200 | 20.3 | 11.967 | 0.98 | 0.99 | 0.99 | 1.00 | 0.99 | 0.00 | 0.00 | 0.00 | 0.00 |
| 240 | 31.1 | 11.984 | 0.98 | 0.99 | 0.99 | 0.99 | 0.98 | 0.00 | 0.00 | 0.00 | 0.00 |
| 280 | 43.0 | 11.984 | 0.97 | 0.99 | 0.99 | 0.99 | 0.98 | 0.00 | 0.00 | 0.00 | 0.00 |
| 320 | 52.2 | 11.988 | 0.97 | 0.99 | 0.99 | 0.99 | 0.98 | 0.00 | 0.00 | 0.00 | 0.00 |
| 360 | 64.3 | 11.990 | 0.96 | 0.99 | 0.98 | 0.99 | 0.97 | 0.00 | 0.00 | 0.00 | 0.00 |
| 400 | 73.4 | 12.012 | 0.96 | 0.99 | 0.98 | 0.99 | 0.97 | 0.00 | 0.00 | 0.00 | 0.00 |
| 440 | 86.0 | 12.042 | 0.95 | 0.98 | 0.98 | 0.99 | 0.96 | 0.00 | 0.00 | 0.00 | 0.00 |
| 480 | 95.3 | 12.034 | 0.95 | 0.98 | 0.98 | 0.98 | 0.96 | 0.00 | 0.00 | 0.00 | 0.00 |
| 520 | 104.0 | 12.070 | 0.95 | 0.98 | 0.98 | 0.98 | 0.96 | 0.00 | 0.00 | 0.00 | 0.00 |
| 560 | 114.6 | 12.084 | 0.94 | 0.98 | 0.98 | 0.98 | 0.96 | 0.00 | 0.00 | 0.00 | 0.00 |
| 600 | 128.8 | 12.064 | 0.94 | 0.98 | 0.97 | 0.98 | 0.95 | 0.00 | 0.00 | 0.00 | 0.00 |
| 640 | 134.1 | 12.086 | 0.94 | 0.98 | 0.97 | 0.98 | 0.95 | 0.00 | 0.00 | 0.00 | 0.00 |
| 680 | 141.5 | 12.129 | 0.94 | 0.98 | 0.97 | 0.98 | 0.96 | 0.00 | 0.00 | 0.00 | 0.00 |
| 720 | 156.7 | 12.118 | 0.93 | 0.98 | 0.98 | 0.97 | 0.95 | 0.00 | 0.00 | 0.00 | 0.00 |
| 760 | 165.0 | 12.124 | 0.93 | 0.97 | 0.97 | 0.97 | 0.95 | 0.00 | 0.00 | 0.00 | 0.00 |
| 800 | 180.7 | 12.151 | 0.92 | 0.97 | 0.97 | 0.97 | 0.94 | 0.00 | 0.00 | 0.00 | 0.00 |
| 840 | 196.0 | 12.137 | 0.91 | 0.97 | 0.96 | 0.97 | 0.94 | 0.00 | 0.00 | 0.00 | 0.00 |
| 880 | 196.6 | 12.178 | 0.91 | 0.97 | 0.97 | 0.97 | 0.94 | 0.00 | 0.00 | 0.00 | 0.00 |
| 920 | 218.5 | 12.179 | 0.91 | 0.96 | 0.96 | 0.97 | 0.93 | 0.00 | 0.00 | 0.00 | 0.00 |
| 960 | 217.4 | 12.152 | 0.91 | 0.97 | 0.96 | 0.97 | 0.93 | 0.00 | 0.00 | 0.00 | 0.00 |
| 1000 | 247.9 | 12.180 | 0.90 | 0.96 | 0.95 | 0.97 | 0.92 | 0.00 | 0.00 | 0.00 | 0.00 |
| 1040 | 245.3 | 12.239 | 0.90 | 0.96 | 0.95 | 0.97 | 0.92 | 0.00 | 0.00 | 0.00 | 0.00 |
| 1080 | 259.1 | 12.241 | 0.89 | 0.96 | 0.95 | 0.96 | 0.92 | 0.00 | 0.00 | 0.00 | 0.00 |
| 1120 | 259.6 | 12.238 | 0.89 | 0.96 | 0.95 | 0.96 | 0.91 | 0.00 | 0.00 | 0.00 | 0.00 |
| 1160 | 274.0 | 12.239 | 0.88 | 0.96 | 0.95 | 0.96 | 0.91 | 0.00 | 0.00 | 0.00 | 0.00 |
| 1200 | 290.4 | 12.261 | 0.88 | 0.96 | 0.95 | 0.96 | 0.91 | 0.00 | 0.00 | 0.00 | 0.00 |
| 1240 | 296.7 | 12.275 | 0.89 | 0.96 | 0.95 | 0.96 | 0.91 | 0.00 | 0.00 | 0.00 | 0.00 |
| 1280 | 306.2 | 12.252 | 0.88 | 0.95 | 0.95 | 0.96 | 0.91 | 0.00 | 0.00 | 0.00 | 0.00 |
| 1320 | 325.8 | 12.317 | 0.86 | 0.95 | 0.95 | 0.95 | 0.90 | 0.00 | 0.00 | 0.00 | 0.00 |
| 1360 | 332.4 | 12.305 | 0.86 | 0.95 | 0.94 | 0.95 | 0.89 | 0.00 | 0.00 | 0.00 | 0.00 |
| 1400 | 337.2 | 12.338 | 0.86 | 0.95 | 0.94 | 0.95 | 0.89 | 0.00 | 0.00 | 0.00 | 0.00 |
| 1440 | 362.6 | 12.345 | 0.85 | 0.94 | 0.94 | 0.94 | 0.89 | 0.00 | 0.00 | 0.00 | 0.00 |
| 1480 | 358.3 | 12.289 | 0.86 | 0.94 | 0.94 | 0.95 | 0.89 | 0.00 | 0.00 | 0.00 | 0.00 |
| 1520 | 374.3 | 12.342 | 0.84 | 0.94 | 0.93 | 0.94 | 0.88 | 0.00 | 0.00 | 0.00 | 0.00 |
| 1560 | 386.7 | 12.407 | 0.84 | 0.94 | 0.93 | 0.94 | 0.88 | 0.00 | 0.00 | 0.00 | 0.00 |
| 1600 | 391.1 | 12.373 | 0.84 | 0.94 | 0.93 | 0.95 | 0.88 | 0.00 | 0.00 | 0.00 | 0.00 |
| 1640 | 426.3 | 12.469 | 0.82 | 0.93 | 0.92 | 0.94 | 0.87 | 0.00 | 0.00 | 0.00 | 0.00 |
| 1680 | 417.1 | 12.446 | 0.84 | 0.93 | 0.93 | 0.94 | 0.88 | 0.00 | 0.00 | 0.00 | 0.00 |
| 1720 | 432.1 | 12.456 | 0.82 | 0.93 | 0.93 | 0.94 | 0.86 | 0.00 | 0.00 | 0.00 | 0.00 |
| 1760 | 449.5 | 12.473 | 0.81 | 0.93 | 0.93 | 0.93 | 0.86 | 0.00 | 0.00 | 0.00 | 0.00 |
| 1800 | 456.6 | 12.512 | 0.81 | 0.92 | 0.92 | 0.92 | 0.85 | 0.00 | 0.00 | 0.00 | 0.00 |
| 1840 | 460.5 | 12.547 | 0.81 | 0.93 | 0.92 | 0.93 | 0.86 | 0.00 | 0.00 | 0.00 | 0.00 |
| 1880 | 483.2 | 12.491 | 0.80 | 0.92 | 0.91 | 0.93 | 0.85 | 0.00 | 0.00 | 0.01 | 0.00 |
| 1920 | 505.1 | 12.585 | 0.79 | 0.92 | 0.90 | 0.92 | 0.84 | 0.00 | 0.00 | 0.00 | 0.00 |
| 1960 | 508.6 | 12.609 | 0.78 | 0.91 | 0.90 | 0.92 | 0.83 | 0.00 | 0.00 | 0.00 | 0.01 |
| 2000 | 508.1 | 12.555 | 0.78 | 0.91 | 0.90 | 0.92 | 0.83 | 0.00 | 0.00 | 0.01 | 0.01 |
| 2040 | 509.9 | 12.615 | 0.79 | 0.92 | 0.91 | 0.92 | 0.84 | 0.00 | 0.00 | 0.00 | 0.00 |
| 2080 | 516.7 | 12.594 | 0.77 | 0.91 | 0.90 | 0.91 | 0.82 | 0.01 | 0.00 | 0.00 | 0.00 |
| 2120 | 545.9 | 12.607 | 0.76 | 0.90 | 0.89 | 0.92 | 0.82 | 0.01 | 0.00 | 0.01 | 0.00 |
| 2160 | 552.4 | 12.643 | 0.76 | 0.91 | 0.90 | 0.91 | 0.82 | 0.01 | 0.01 | 0.01 | 0.01 |
| 2200 | 573.4 | 12.615 | 0.75 | 0.89 | 0.90 | 0.89 | 0.81 | 0.01 | 0.01 | 0.01 | 0.01 |
| 2240 | 590.3 | 12.749 | 0.76 | 0.91 | 0.89 | 0.90 | 0.82 | 0.01 | 0.00 | 0.00 | 0.00 |
| 2280 | 611.7 | 12.739 | 0.73 | 0.89 | 0.88 | 0.89 | 0.79 | 0.01 | 0.01 | 0.01 | 0.01 |
| 2320 | 624.0 | 12.666 | 0.74 | 0.89 | 0.88 | 0.89 | 0.80 | 0.01 | 0.00 | 0.01 | 0.00 |
| 2360 | 616.0 | 12.712 | 0.72 | 0.89 | 0.88 | 0.90 | 0.79 | 0.01 | 0.01 | 0.01 | 0.01 |
| 2400 | 646.8 | 12.779 | 0.71 | 0.86 | 0.87 | 0.87 | 0.77 | 0.02 | 0.01 | 0.01 | 0.01 |
| 2440 | 665.6 | 12.840 | 0.69 | 0.88 | 0.87 | 0.88 | 0.77 | 0.01 | 0.01 | 0.01 | 0.01 |
| 2480 | 663.1 | 12.767 | 0.74 | 0.88 | 0.87 | 0.90 | 0.80 | 0.02 | 0.01 | 0.01 | 0.01 |
| 2520 | 659.8 | 12.780 | 0.73 | 0.89 | 0.88 | 0.91 | 0.79 | 0.01 | 0.01 | 0.01 | 0.01 |
| 2560 | 680.7 | 12.843 | 0.71 | 0.87 | 0.87 | 0.87 | 0.78 | 0.01 | 0.01 | 0.02 | 0.01 |
| 2600 | 696.2 | 12.801 | 0.70 | 0.86 | 0.87 | 0.88 | 0.76 | 0.01 | 0.01 | 0.01 | 0.01 |
| 2640 | 740.7 | 13.007 | 0.63 | 0.83 | 0.84 | 0.82 | 0.71 | 0.02 | 0.03 | 0.03 | 0.03 |
| 2680 | 724.9 | 12.897 | 0.66 | 0.84 | 0.85 | 0.84 | 0.73 | 0.02 | 0.03 | 0.02 | 0.03 |
| 2720 | 730.4 | 12.990 | 0.66 | 0.85 | 0.85 | 0.85 | 0.74 | 0.02 | 0.03 | 0.02 | 0.02 |
| 2760 | 741.7 | 12.914 | 0.66 | 0.84 | 0.84 | 0.84 | 0.73 | 0.02 | 0.03 | 0.03 | 0.03 |
| 2800 | 746.7 | 12.879 | 0.67 | 0.86 | 0.85 | 0.86 | 0.75 | 0.01 | 0.01 | 0.01 | 0.01 |
| 2840 | 804.2 | 13.019 | 0.65 | 0.83 | 0.83 | 0.83 | 0.72 | 0.02 | 0.02 | 0.03 | 0.02 |
| 2880 | 809.9 | 13.091 | 0.64 | 0.83 | 0.85 | 0.86 | 0.72 | 0.02 | 0.01 | 0.02 | 0.01 |
| 2920 | 810.4 | 13.064 | 0.62 | 0.83 | 0.82 | 0.82 | 0.70 | 0.02 | 0.03 | 0.02 | 0.02 |
| 2960 | 801.8 | 13.040 | 0.61 | 0.80 | 0.82 | 0.82 | 0.69 | 0.03 | 0.06 | 0.04 | 0.04 |
| 3000 | 823.8 | 13.006 | 0.61 | 0.82 | 0.81 | 0.82 | 0.70 | 0.02 | 0.03 | 0.02 | 0.02 |
| 3040 | 868.7 | 13.159 | 0.60 | 0.80 | 0.80 | 0.81 | 0.68 | 0.04 | 0.08 | 0.06 | 0.06 |
| 3080 | 875.4 | 13.262 | 0.58 | 0.78 | 0.79 | 0.79 | 0.66 | 0.03 | 0.07 | 0.06 | 0.06 |
| 3120 | 871.1 | 13.180 | 0.58 | 0.78 | 0.80 | 0.78 | 0.66 | 0.03 | 0.05 | 0.04 | 0.04 |
| 3160 | 926.1 | 13.159 | 0.50 | 0.70 | 0.74 | 0.74 | 0.59 | 0.20 | 0.20 | 0.13 | 0.13 |
| 3200 | 1016.3 | 13.519 | 0.26 | 0.40 | 0.56 | 0.50 | 0.35 | 1.65 | 0.99 | 0.35 | 0.71 |
| 3240 | 1141.9 | 14.255 | 0.05 | 0.13 | 0.20 | 0.20 | 0.10 | 5.90 | 3.67 | 2.01 | 3.03 |
| 3280 | 1200.9 | 14.745 | 0.00 | 0.01 | 0.04 | 0.07 | 0.01 | 12.08 | 8.25 | 6.88 | 4.84 |
| 3320 | 1164.8 | 14.188 | 0.00 | 0.00 | 0.03 | 0.04 | 0.01 | 14.04 | 11.21 | 9.48 | 7.21 |
| 3360 | 1169.8 | 14.235 | 0.01 | -0.01 | 0.00 | 0.04 | 0.01 | 12.50 | 10.89 | 9.07 | 8.99 |
| 3400 | 1209.9 | 14.450 | 0.00 | 0.00 | -0.01 | 0.01 | 0.00 | 12.64 | 10.16 | 9.35 | 6.86 |

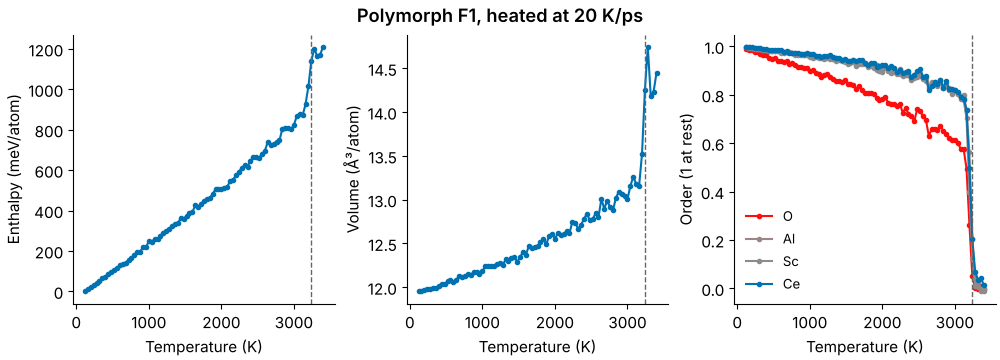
The enthalpy (from the first point), volume and each element's order as polymorph F1 is heated at 20 K/ps in the learned potential. The dashed line, at 3240 K, is where the order's mean over the atoms falls under 0.25 for good.

Heated at 20 K/ps, the crystal lost its order at about 3240 K and flowed from there. A perfect crystal with no surface superheats at this rate, so it would melt below where it flowed.

Another run, with the order's mean over the atoms, and the least move among the elements:

| T (K) | Enthalpy (meV/atom) | V (Å³/atom) | Mean order | Move |
| --- | --- | --- | --- | --- |
| 120 | 0.0 | 11.942 | 0.99 | 0.00 |
| 160 | 9.8 | 11.952 | 0.99 | 0.00 |
| 200 | 22.3 | 11.975 | 0.99 | 0.00 |
| 240 | 31.4 | 11.968 | 0.99 | 0.00 |
| 280 | 39.8 | 12.005 | 0.98 | 0.00 |
| 320 | 50.8 | 12.018 | 0.98 | 0.00 |
| 360 | 65.5 | 12.014 | 0.97 | 0.00 |
| 400 | 74.0 | 12.027 | 0.97 | 0.00 |
| 440 | 88.3 | 12.049 | 0.96 | 0.00 |
| 480 | 95.2 | 12.050 | 0.96 | 0.00 |
| 520 | 103.1 | 12.067 | 0.96 | 0.00 |
| 560 | 114.7 | 12.078 | 0.96 | 0.00 |
| 600 | 125.1 | 12.083 | 0.96 | 0.00 |
| 640 | 135.4 | 12.105 | 0.95 | 0.00 |
| 680 | 148.1 | 12.102 | 0.95 | 0.00 |
| 720 | 157.7 | 12.110 | 0.95 | 0.00 |
| 760 | 169.6 | 12.126 | 0.94 | 0.00 |
| 800 | 182.2 | 12.197 | 0.94 | 0.00 |
| 840 | 188.3 | 12.130 | 0.94 | 0.00 |
| 880 | 202.2 | 12.182 | 0.94 | 0.00 |
| 920 | 205.5 | 12.169 | 0.94 | 0.00 |
| 960 | 220.4 | 12.174 | 0.93 | 0.00 |
| 1000 | 229.3 | 12.200 | 0.93 | 0.00 |
| 1040 | 244.4 | 12.167 | 0.92 | 0.00 |
| 1080 | 264.1 | 12.228 | 0.92 | 0.00 |
| 1120 | 272.3 | 12.246 | 0.92 | 0.00 |
| 1160 | 275.3 | 12.246 | 0.92 | 0.00 |
| 1200 | 296.9 | 12.281 | 0.91 | 0.00 |
| 1240 | 297.6 | 12.293 | 0.90 | 0.00 |
| 1280 | 313.9 | 12.325 | 0.90 | 0.00 |
| 1320 | 311.4 | 12.246 | 0.90 | 0.00 |
| 1360 | 341.1 | 12.313 | 0.89 | 0.00 |
| 1400 | 348.6 | 12.312 | 0.89 | 0.00 |
| 1440 | 360.0 | 12.333 | 0.89 | 0.00 |
| 1480 | 370.6 | 12.336 | 0.88 | 0.00 |
| 1520 | 371.7 | 12.337 | 0.89 | 0.00 |
| 1560 | 381.0 | 12.414 | 0.88 | 0.00 |
| 1600 | 401.7 | 12.411 | 0.88 | 0.00 |
| 1640 | 400.2 | 12.389 | 0.89 | 0.00 |
| 1680 | 406.7 | 12.472 | 0.86 | 0.00 |
| 1720 | 440.2 | 12.505 | 0.86 | 0.00 |
| 1760 | 450.1 | 12.511 | 0.85 | 0.00 |
| 1800 | 456.7 | 12.463 | 0.86 | 0.00 |
| 1840 | 473.8 | 12.511 | 0.84 | 0.00 |
| 1880 | 477.5 | 12.520 | 0.84 | 0.00 |
| 1920 | 495.5 | 12.519 | 0.85 | 0.00 |
| 1960 | 496.4 | 12.564 | 0.84 | 0.00 |
| 2000 | 523.1 | 12.565 | 0.84 | 0.00 |
| 2040 | 530.9 | 12.593 | 0.84 | 0.00 |
| 2080 | 538.8 | 12.585 | 0.83 | 0.00 |
| 2120 | 556.3 | 12.584 | 0.82 | 0.00 |
| 2160 | 540.2 | 12.547 | 0.83 | 0.00 |
| 2200 | 585.2 | 12.656 | 0.80 | 0.00 |
| 2240 | 586.2 | 12.643 | 0.82 | 0.00 |
| 2280 | 592.0 | 12.675 | 0.81 | 0.00 |
| 2320 | 610.8 | 12.714 | 0.80 | 0.00 |
| 2360 | 630.4 | 12.730 | 0.79 | 0.00 |
| 2400 | 640.9 | 12.732 | 0.79 | 0.00 |
| 2440 | 636.5 | 12.687 | 0.79 | 0.01 |
| 2480 | 639.9 | 12.749 | 0.79 | 0.01 |
| 2520 | 684.1 | 12.796 | 0.77 | 0.01 |
| 2560 | 688.6 | 12.833 | 0.74 | 0.02 |
| 2600 | 678.5 | 12.692 | 0.76 | 0.01 |
| 2640 | 724.1 | 12.899 | 0.74 | 0.02 |
| 2680 | 726.5 | 12.807 | 0.74 | 0.01 |
| 2720 | 735.6 | 12.924 | 0.74 | 0.02 |
| 2760 | 724.8 | 12.900 | 0.74 | 0.02 |
| 2800 | 768.3 | 13.037 | 0.71 | 0.02 |
| 2840 | 770.2 | 12.978 | 0.72 | 0.03 |
| 2880 | 820.4 | 13.053 | 0.69 | 0.02 |
| 2920 | 836.3 | 13.071 | 0.67 | 0.04 |
| 2960 | 862.6 | 13.242 | 0.63 | 0.07 |
| 3000 | 893.5 | 13.257 | 0.65 | 0.05 |
| 3040 | 884.7 | 13.267 | 0.66 | 0.06 |
| 3080 | 897.8 | 13.342 | 0.62 | 0.06 |
| 3120 | 927.9 | 13.232 | 0.55 | 0.22 |
| 3160 | 986.7 | 13.487 | 0.45 | 0.34 |
| 3200 | 1103.2 | 13.885 | 0.14 | 1.60 |
| 3240 | 1161.1 | 14.038 | 0.01 | 6.62 |
| 3280 | 1173.0 | 14.337 | 0.00 | 7.68 |
| 3320 | 1208.8 | 14.533 | 0.00 | 9.62 |
| 3360 | 1215.5 | 14.812 | 0.00 | 8.33 |
| 3400 | 1269.5 | 15.032 | 0.00 | 9.40 |

Another run, with the order's mean over the atoms, and the least move among the elements:

| T (K) | Enthalpy (meV/atom) | V (Å³/atom) | Mean order | Move |
| --- | --- | --- | --- | --- |
| 120 | 0.0 | 11.948 | 0.99 | 0.00 |
| 160 | 8.0 | 11.955 | 0.99 | 0.00 |
| 200 | 19.8 | 11.966 | 0.99 | 0.00 |
| 240 | 30.3 | 11.990 | 0.98 | 0.00 |
| 280 | 40.5 | 11.992 | 0.98 | 0.00 |
| 320 | 51.6 | 11.979 | 0.98 | 0.00 |
| 360 | 63.5 | 12.026 | 0.98 | 0.00 |
| 400 | 73.5 | 12.017 | 0.97 | 0.00 |
| 440 | 79.4 | 12.050 | 0.97 | 0.00 |
| 480 | 89.6 | 12.073 | 0.97 | 0.00 |
| 520 | 102.6 | 12.066 | 0.97 | 0.00 |
| 560 | 115.5 | 12.086 | 0.96 | 0.00 |
| 600 | 122.2 | 12.089 | 0.95 | 0.00 |
| 640 | 132.7 | 12.111 | 0.95 | 0.00 |
| 680 | 143.8 | 12.099 | 0.95 | 0.00 |
| 720 | 160.1 | 12.118 | 0.94 | 0.00 |
| 760 | 165.0 | 12.113 | 0.94 | 0.00 |
| 800 | 177.5 | 12.110 | 0.95 | 0.00 |
| 840 | 193.2 | 12.131 | 0.93 | 0.00 |
| 880 | 200.9 | 12.169 | 0.93 | 0.00 |
| 920 | 212.9 | 12.167 | 0.93 | 0.00 |
| 960 | 216.9 | 12.167 | 0.93 | 0.00 |
| 1000 | 233.4 | 12.202 | 0.92 | 0.00 |
| 1040 | 242.0 | 12.221 | 0.93 | 0.00 |
| 1080 | 259.0 | 12.223 | 0.92 | 0.00 |
| 1120 | 265.4 | 12.218 | 0.91 | 0.00 |
| 1160 | 279.0 | 12.258 | 0.91 | 0.00 |
| 1200 | 284.6 | 12.268 | 0.91 | 0.00 |
| 1240 | 296.0 | 12.288 | 0.91 | 0.00 |
| 1280 | 315.0 | 12.282 | 0.91 | 0.00 |
| 1320 | 319.4 | 12.271 | 0.90 | 0.00 |
| 1360 | 347.9 | 12.341 | 0.89 | 0.00 |
| 1400 | 358.2 | 12.383 | 0.89 | 0.00 |
| 1440 | 350.1 | 12.319 | 0.90 | 0.00 |
| 1480 | 355.9 | 12.344 | 0.89 | 0.00 |
| 1520 | 374.1 | 12.417 | 0.89 | 0.00 |
| 1560 | 384.5 | 12.412 | 0.88 | 0.00 |
| 1600 | 394.8 | 12.440 | 0.88 | 0.00 |
| 1640 | 411.1 | 12.465 | 0.88 | 0.00 |
| 1680 | 418.9 | 12.370 | 0.88 | 0.00 |
| 1720 | 438.2 | 12.461 | 0.86 | 0.00 |
| 1760 | 457.1 | 12.460 | 0.85 | 0.00 |
| 1800 | 455.3 | 12.461 | 0.85 | 0.00 |
| 1840 | 460.5 | 12.509 | 0.86 | 0.00 |
| 1880 | 483.4 | 12.499 | 0.85 | 0.00 |
| 1920 | 475.8 | 12.498 | 0.85 | 0.00 |
| 1960 | 503.9 | 12.592 | 0.84 | 0.00 |
| 2000 | 523.9 | 12.516 | 0.82 | 0.00 |
| 2040 | 532.0 | 12.560 | 0.83 | 0.00 |
| 2080 | 535.0 | 12.562 | 0.83 | 0.00 |
| 2120 | 558.9 | 12.566 | 0.83 | 0.00 |
| 2160 | 547.0 | 12.690 | 0.83 | 0.00 |
| 2200 | 565.6 | 12.604 | 0.81 | 0.00 |
| 2240 | 593.6 | 12.668 | 0.80 | 0.00 |
| 2280 | 606.1 | 12.595 | 0.81 | 0.00 |
| 2320 | 622.8 | 12.773 | 0.79 | 0.01 |
| 2360 | 638.2 | 12.784 | 0.78 | 0.01 |
| 2400 | 611.8 | 12.774 | 0.79 | 0.01 |
| 2440 | 630.4 | 12.678 | 0.81 | 0.01 |
| 2480 | 667.7 | 12.753 | 0.79 | 0.01 |
| 2520 | 682.8 | 12.769 | 0.77 | 0.01 |
| 2560 | 680.8 | 12.798 | 0.76 | 0.01 |
| 2600 | 684.5 | 12.820 | 0.77 | 0.01 |
| 2640 | 715.3 | 12.754 | 0.77 | 0.01 |
| 2680 | 731.1 | 12.923 | 0.76 | 0.01 |
| 2720 | 753.3 | 12.890 | 0.74 | 0.01 |
| 2760 | 771.5 | 12.925 | 0.73 | 0.02 |
| 2800 | 760.6 | 12.972 | 0.73 | 0.02 |
| 2840 | 787.0 | 12.947 | 0.75 | 0.03 |
| 2880 | 824.2 | 13.044 | 0.69 | 0.02 |
| 2920 | 830.3 | 13.142 | 0.68 | 0.04 |
| 2960 | 809.3 | 12.997 | 0.72 | 0.03 |
| 3000 | 827.4 | 13.106 | 0.69 | 0.04 |
| 3040 | 845.2 | 13.104 | 0.69 | 0.03 |
| 3080 | 852.6 | 13.086 | 0.69 | 0.03 |
| 3120 | 864.9 | 13.120 | 0.68 | 0.04 |
| 3160 | 929.3 | 13.254 | 0.61 | 0.08 |
| 3200 | 936.0 | 13.313 | 0.57 | 0.13 |
| 3240 | 994.5 | 13.629 | 0.45 | 0.42 |
| 3280 | 1115.1 | 14.096 | 0.14 | 2.30 |
| 3320 | 1215.5 | 14.326 | 0.01 | 4.38 |
| 3360 | 1217.4 | 14.565 | 0.00 | 8.00 |
| 3400 | 1218.5 | 14.532 | 0.00 | 8.90 |
| 3440 | 1270.6 | 14.687 | -0.01 | 8.75 |

Read in the same way, the runs give:

| Run | Order lost (K) | Flows (K) |
| --- | --- | --- |
| 1 | 3240 | 3240 |
| 2 | 3200 | 3200 |
| 3 | 3280 | 3280 |

Over 3 independent heating runs the order was lost at 3240 ± 23 K. That error is the runs' scatter, and leaves out the potential's own. It is the standard error of the mean, or half the step between rows if that is larger.

### The crystal beside its own melt

A second copy of the box was melted, and cooled to 2280 K. That melt and the crystal were each followed there for 8 ps at zero pressure. The enthalpy is from the crystal at rest. Errors are from five blocks, and are doubled, since blocks so short are correlated.

|  | Enthalpy (meV/atom) | V (Å³/atom) |
| --- | --- | --- |
| Crystal | 629.4 ± 7.3 | 12.676 ± 0.030 |
| Melt | 838.5 ± 12.1 | 13.439 ± 0.034 |

So the heat of melting at that temperature is 838.5 − 629.4 = 209 ± 14 meV per atom, and the volume changes by 13.439/12.676 − 1 = 6%. A melt that is thick at that temperature may not have had time to settle, which those errors leave out.

A surface takes away the barrier to melting, so such a melt was stacked on a slab of the crystal 31.0 Å thick, cut across the b axis where that leaves the least dipole. That gave 960 atoms, 49.2 Å long, with two interfaces of 263 Å². Copies settled for 4 ps at each temperature and then ran for 40 ps at zero pressure. Melting takes up heat and freezing gives it out, so the enthalpy shows which side grows. The table has it in meV per atom, from the mean of each run's first three values.

| Time (ps) | 1810 K | 2040 K | 2270 K | 2490 K | 2720 K | 2950 K |
| --- | --- | --- | --- | --- | --- | --- |
| 1 | 5.6 | 13.2 | -3.4 | 0.6 | -10.1 | -32.0 |
| 3 | 3.4 | -11.4 | -8.5 | -3.8 | 9.1 | 6.8 |
| 5 | -9.0 | -1.8 | 11.9 | 3.2 | 1.0 | 25.1 |
| 7 | -3.8 | -1.6 | 4.3 | -1.7 | 16.0 | 55.6 |
| 9 | -3.4 | -8.8 | 3.5 | -12.4 | 59.8 | 24.1 |
| 11 | -14.7 | -10.4 | 9.1 | -3.8 | 72.0 | 15.4 |
| 13 | -11.3 | -18.5 | 17.3 | 14.9 | 67.7 | 32.8 |
| 15 | -11.3 | -3.3 | 15.0 | 19.8 | 93.2 | 38.4 |
| 17 | -14.2 | -5.9 | 14.4 | 15.0 | 96.3 | 44.0 |
| 19 | -9.4 | -15.4 | 20.6 | 20.6 | 82.6 | 60.7 |
| 21 | -14.7 | -8.6 | 7.4 | -1.6 | 118.5 | 60.8 |
| 23 | -14.6 | -7.7 | 9.5 | -1.8 | 119.4 | 57.1 |
| 25 | -22.8 | -0.5 | 14.0 | 6.3 | 123.9 | 35.5 |
| 27 | -18.1 | -3.7 | 10.0 | 12.4 | 98.1 | 27.7 |
| 29 | -20.2 | -13.9 | 2.8 | 26.3 | 89.8 | 31.5 |
| 31 | -8.4 | -2.6 | 22.6 | 15.8 | 90.0 | 20.7 |
| 33 | -3.5 | -9.2 | 18.6 | 11.1 | 108.2 | 36.9 |
| 35 | -13.9 | -10.5 | 17.7 | 3.4 | 113.2 | 62.9 |
| 37 | -14.9 | -7.0 | -3.0 | 6.9 | 108.9 | 54.3 |
| 39 | -9.7 | -19.0 | 7.2 | 9.7 | 95.0 | 52.1 |

The mean of the last three values, over the heat of melting of 209 meV per atom, is the run's rise, which is about the share of the box that melted between those times. It misses what melted sooner, so it can be small in a hot run whose slab has gone. Its error is from the scatter between successive values, taken 1.6 times since they are correlated. The table also gives the share of each element's atoms in the slab that ended within 1.5 Å of where they began, and the share of the melt's atoms within 0.7 Å of the crystal's lattice, carried on beyond its faces, at the start and at the end. A run melts if its rise is over 6% and over twice its error. If instead no element kept 30% of its places, its slab counts as gone, by melting while it settled, provided that a colder run melted. Otherwise it has only left its places, as sliding would do too. It grows if half the melt ends on the lattice, or if the enthalpy fell by 6% and the share on the lattice rose by 10 points, since a cold melt also gives out heat by relaxing.

| T (K) | Rise (%) | O kept (%) | Al kept (%) | Sc kept (%) | Ce kept (%) | Melt on the lattice (%) | Verdict |
| --- | --- | --- | --- | --- | --- | --- | --- |
| 1810 | -6 ± 3 | 97 | 98 | 98 | 98 | 10 to 16 | steady |
| 2040 | -6 ± 4 | 92 | 93 | 99 | 96 | 11 to 10 | steady |
| 2270 | 3 ± 4 | 83 | 93 | 91 | 94 | 6 to 10 | steady |
| 2490 | 3 ± 4 | 72 | 80 | 82 | 88 | 9 to 9 | steady |
| 2720 | 51 ± 8 | 1 | 2 | 2 | 0 | 8 to 4 | melts |
| 2950 | 27 ± 8 | 1 | 1 | 0 | 2 | 6 to 6 | melts |

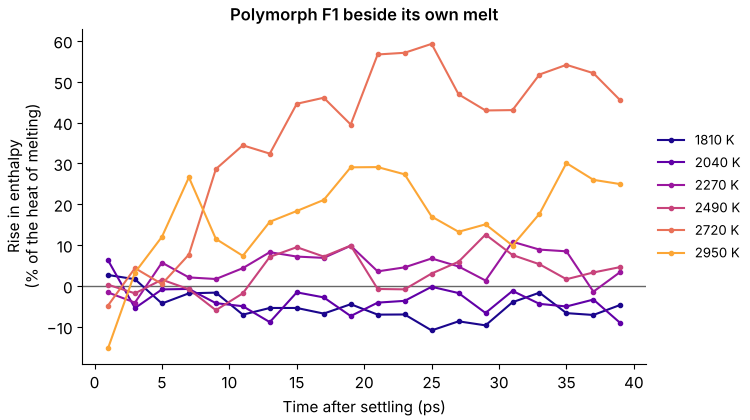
The enthalpy of a box of polymorph F1 and its melt against time, at 6 temperatures, from each run's start and as a share of the heat of melting. A rising line is melting, and a falling one is growth or a relaxing melt. A level line is a slab that neither melts nor grows, or one that has already gone.

Beside its own melt it melted from 2720 K, and at 2490 K did not clearly melt in 40 ps. It was never seen to grow, so the melting point may be well below 2720 K, and below runs in which the slab stood. A complex crystal grows far more slowly than it melts, and a slab this thin can melt a little below the bulk. This is melting to a liquid of the same composition, and a real sample may first split into other compounds, which takes longer than any of these runs.

### Runs at fixed temperatures

Independent runs began from the crystal at rest. Each settled for 10 ps and was measured for 20 ps at zero pressure, and then ran for 20 ps in its mean cell with a weak thermostat, so that the vibrations are undisturbed. The temperatures were chosen from the runs above. The enthalpy is measured from the crystal at rest, and errors are from five blocks.

| T set (K) | T found (K) | Enthalpy (meV/atom) | V (Å³/atom) | a (Å) | b (Å) | c (Å) | α (°) | β (°) | γ (°) |
| --- | --- | --- | --- | --- | --- | --- | --- | --- | --- |
| 300 | 304 | 79.5 ± 1.1 | 11.999 ± 0.006 | 6.733 ± 0.001 | 7.867 ± 0.002 | 9.448 ± 0.005 | 101.80 ± 0.03 | 100.62 ± 0.05 | 92.17 ± 0.03 |
| 850 | 849 | 224.4 ± 1.2 | 12.147 ± 0.005 | 6.766 ± 0.003 | 7.890 ± 0.003 | 9.491 ± 0.006 | 101.76 ± 0.07 | 100.65 ± 0.08 | 92.28 ± 0.06 |
| 1400 | 1416 | 380.6 ± 2.6 | 12.343 ± 0.009 | 6.792 ± 0.005 | 7.917 ± 0.008 | 9.575 ± 0.007 | 101.50 ± 0.15 | 100.78 ± 0.11 | 92.67 ± 0.15 |
| 1950 | 1962 | 538.3 ± 4.9 | 12.570 ± 0.020 | 6.843 ± 0.009 | 7.944 ± 0.008 | 9.650 ± 0.018 | 101.66 ± 0.12 | 100.41 ± 0.19 | 93.26 ± 0.08 |
| 2500 | 2486 | 697.7 ± 8.1 | 12.755 ± 0.020 | 6.877 ± 0.011 | 7.983 ± 0.010 | 9.694 ± 0.009 | 101.52 ± 0.09 | 100.39 ± 0.09 | 93.46 ± 0.23 |

A run that is still changing shows a drift. These are successive tenths of each measured stretch, as the enthalpy in meV per atom and V in Å³ per atom.

| Tenth | 300 K | 850 K | 1400 K | 1950 K | 2500 K |
| --- | --- | --- | --- | --- | --- |
| 1 | 82.2, 12.013 | 226.9, 12.162 | 385.5, 12.340 | 515.9, 12.554 | 721.9, 12.809 |
| 2 | 83.1, 12.026 | 219.4, 12.131 | 364.4, 12.290 | 540.6, 12.563 | 706.9, 12.783 |
| 3 | 83.2, 11.974 | 224.8, 12.189 | 372.1, 12.331 | 528.8, 12.570 | 700.6, 12.793 |
| 4 | 79.9, 12.000 | 228.0, 12.127 | 377.4, 12.332 | 529.2, 12.494 | 677.5, 12.746 |
| 5 | 77.9, 11.991 | 223.6, 12.156 | 380.9, 12.370 | 554.7, 12.607 | 710.7, 12.775 |
| 6 | 74.7, 11.994 | 222.7, 12.136 | 387.6, 12.371 | 553.3, 12.677 | 717.1, 12.764 |
| 7 | 77.7, 12.002 | 227.3, 12.161 | 389.6, 12.355 | 559.6, 12.588 | 714.6, 12.816 |
| 8 | 78.9, 11.990 | 228.5, 12.148 | 385.9, 12.346 | 530.1, 12.579 | 684.3, 12.707 |
| 9 | 78.6, 11.992 | 218.6, 12.120 | 377.9, 12.364 | 537.9, 12.550 | 667.1, 12.669 |
| 10 | 79.3, 12.012 | 224.1, 12.137 | 384.5, 12.328 | 533.1, 12.517 | 675.7, 12.685 |

Straight lines were put through the runs at 300, 850, 1400, 1950 and 2500 K. They take the two coldest runs, and further ones for as long as the framework stands, no element diffuses and the relaxed frame stays within 3 meV per atom of the coldest's (below). A line's slope is Σ (T − T̄) y / Σ (T − T̄)², where T is the temperature found and Σ (T − T̄)² = 3000255 K². With y = ln V, the volume's expansion is 85.593/3000255 = 29 ± 1 × 10⁻⁶/K. The same for a, b and c gives 10 ± 1, 7 ± 1 and 12 ± 1 × 10⁻⁶/K. With y the enthalpy in meV, the heat capacity is 848924/3000255 = 0.2830 meV/K per atom, or 3.28 ± 0.05 k. The errors are from the blocks' errors, or from the points' scatter about the line where that is larger. These are means over that range with classical nuclei, and a classical harmonic crystal has exactly 3 k.

### Whether it survives

The last frame of each run was relaxed at 0 K, cell and all. A crystal that only vibrated returns to its starting energy, one that gathered defects ends above it, and an end below it is a lower structure or distortion that this box can hold. The framework counts as standing if the order's mean over the atoms is over 0.2 and some element's is over 0.3.

| T (K) | O order | Al order | Sc order | Ce order | Mean order | Relaxed energy (meV/atom) | Relaxed V (Å³/atom) | Atoms off their sites |
| --- | --- | --- | --- | --- | --- | --- | --- | --- |
| 300 | 0.97 | 0.99 | 0.99 | 0.99 | 0.98 | 0.0 | 11.917 | 0 |
| 850 | 0.92 | 0.97 | 0.97 | 0.98 | 0.94 | 0.0 | 11.916 | 0 |
| 1400 | 0.85 | 0.94 | 0.94 | 0.95 | 0.89 | 0.0 | 11.916 | 0 |
| 1950 | 0.80 | 0.92 | 0.91 | 0.93 | 0.85 | 0.0 | 11.917 | 0 |
| 2500 | 0.70 | 0.87 | 0.87 | 0.88 | 0.77 | 0.0 | 11.917 | 0 |

The framework stood for 50 ps at 300, 850, 1400, 1950 and 2500 K. Relaxed at 0 K, the last frame from 300, 850, 1400, 1950 and 2500 K returned to the starting structure. No element's own diffusion was resolved while the framework stood.

### Thermal motion

The atoms' paths were followed over the last 40 ps of each run.

The mean squared displacement of O, in Å²:

| Time (ps) | 300 K | 850 K | 1400 K | 1950 K | 2500 K |
| --- | --- | --- | --- | --- | --- |
| 0.05 | 0.034 | 0.100 | 0.169 | 0.243 | 0.324 |
| 0.10 | 0.033 | 0.102 | 0.181 | 0.273 | 0.392 |
| 0.15 | 0.036 | 0.106 | 0.186 | 0.279 | 0.404 |
| 0.25 | 0.031 | 0.094 | 0.172 | 0.268 | 0.400 |
| 0.45 | 0.029 | 0.088 | 0.160 | 0.248 | 0.380 |
| 0.75 | 0.030 | 0.091 | 0.165 | 0.257 | 0.386 |
| 1.35 | 0.030 | 0.093 | 0.167 | 0.256 | 0.388 |
| 2.30 | 0.030 | 0.090 | 0.165 | 0.255 | 0.390 |
| 4.00 | 0.030 | 0.087 | 0.164 | 0.262 | 0.393 |
| 6.00 | 0.030 | 0.094 | 0.163 | 0.259 | 0.389 |
| 8.00 | 0.030 | 0.091 | 0.168 | 0.262 | 0.394 |
| 10.00 | 0.030 | 0.090 | 0.163 | 0.257 | 0.382 |
| 12.00 | 0.030 | 0.093 | 0.167 | 0.254 | 0.392 |
| 14.00 | 0.030 | 0.094 | 0.167 | 0.253 | 0.389 |
| 16.00 | 0.030 | 0.088 | 0.168 | 0.252 | 0.395 |

The mean squared displacement of Al, in Å²:

| Time (ps) | 300 K | 850 K | 1400 K | 1950 K | 2500 K |
| --- | --- | --- | --- | --- | --- |
| 0.05 | 0.019 | 0.056 | 0.095 | 0.136 | 0.185 |
| 0.10 | 0.023 | 0.068 | 0.119 | 0.177 | 0.254 |
| 0.15 | 0.022 | 0.065 | 0.117 | 0.176 | 0.266 |
| 0.25 | 0.021 | 0.063 | 0.114 | 0.175 | 0.278 |
| 0.45 | 0.018 | 0.054 | 0.097 | 0.151 | 0.259 |
| 0.75 | 0.019 | 0.058 | 0.104 | 0.161 | 0.267 |
| 1.35 | 0.019 | 0.059 | 0.106 | 0.161 | 0.269 |
| 2.30 | 0.019 | 0.057 | 0.101 | 0.159 | 0.270 |
| 4.00 | 0.019 | 0.055 | 0.101 | 0.161 | 0.271 |
| 6.00 | 0.019 | 0.061 | 0.100 | 0.161 | 0.269 |
| 8.00 | 0.019 | 0.059 | 0.103 | 0.165 | 0.270 |
| 10.00 | 0.019 | 0.058 | 0.099 | 0.162 | 0.265 |
| 12.00 | 0.019 | 0.060 | 0.104 | 0.158 | 0.285 |
| 14.00 | 0.019 | 0.060 | 0.108 | 0.149 | 0.265 |
| 16.00 | 0.019 | 0.058 | 0.101 | 0.159 | 0.285 |

The mean squared displacement of Sc, in Å²:

| Time (ps) | 300 K | 850 K | 1400 K | 1950 K | 2500 K |
| --- | --- | --- | --- | --- | --- |
| 0.05 | 0.023 | 0.067 | 0.110 | 0.154 | 0.202 |
| 0.10 | 0.033 | 0.100 | 0.171 | 0.246 | 0.336 |
| 0.15 | 0.033 | 0.097 | 0.176 | 0.256 | 0.357 |
| 0.25 | 0.024 | 0.076 | 0.143 | 0.224 | 0.336 |
| 0.45 | 0.025 | 0.075 | 0.134 | 0.206 | 0.310 |
| 0.75 | 0.026 | 0.077 | 0.139 | 0.213 | 0.319 |
| 1.35 | 0.025 | 0.079 | 0.142 | 0.216 | 0.326 |
| 2.30 | 0.025 | 0.075 | 0.138 | 0.211 | 0.330 |
| 4.00 | 0.024 | 0.074 | 0.137 | 0.216 | 0.331 |
| 6.00 | 0.026 | 0.078 | 0.142 | 0.218 | 0.318 |
| 8.00 | 0.025 | 0.074 | 0.144 | 0.212 | 0.329 |
| 10.00 | 0.026 | 0.075 | 0.138 | 0.220 | 0.309 |
| 12.00 | 0.026 | 0.078 | 0.149 | 0.222 | 0.315 |
| 14.00 | 0.025 | 0.077 | 0.140 | 0.215 | 0.309 |
| 16.00 | 0.024 | 0.076 | 0.144 | 0.226 | 0.311 |

The mean squared displacement of Ce, in Å²:

| Time (ps) | 300 K | 850 K | 1400 K | 1950 K | 2500 K |
| --- | --- | --- | --- | --- | --- |
| 0.05 | 0.011 | 0.032 | 0.054 | 0.075 | 0.097 |
| 0.10 | 0.030 | 0.085 | 0.149 | 0.212 | 0.279 |
| 0.15 | 0.038 | 0.110 | 0.203 | 0.303 | 0.415 |
| 0.25 | 0.023 | 0.075 | 0.159 | 0.274 | 0.428 |
| 0.45 | 0.023 | 0.064 | 0.119 | 0.183 | 0.305 |
| 0.75 | 0.024 | 0.072 | 0.137 | 0.224 | 0.329 |
| 1.35 | 0.023 | 0.072 | 0.142 | 0.218 | 0.328 |
| 2.30 | 0.023 | 0.068 | 0.130 | 0.212 | 0.326 |
| 4.00 | 0.022 | 0.063 | 0.130 | 0.210 | 0.342 |
| 6.00 | 0.022 | 0.074 | 0.128 | 0.206 | 0.330 |
| 8.00 | 0.023 | 0.069 | 0.125 | 0.219 | 0.340 |
| 10.00 | 0.021 | 0.067 | 0.124 | 0.211 | 0.326 |
| 12.00 | 0.021 | 0.068 | 0.130 | 0.202 | 0.333 |
| 14.00 | 0.022 | 0.078 | 0.127 | 0.203 | 0.324 |
| 16.00 | 0.020 | 0.067 | 0.123 | 0.208 | 0.328 |

U is the variance of an atom's position along one direction, for the atoms that kept to one site, with their mean position over each picosecond within 1 Å of it, and B = 8π²U is the thermal factor that diffraction would measure. Their errors are from the scatter among copies of one site, and from how far the run was off its temperature, and are doubled, since the copies don't move independently. The counts and the furthest move compare an atom's mean position in the last picosecond with that in the first, so they leave out vibration and fast turning. D is a sixth of the slope of the mean squared displacement, between a tenth and four tenths of the run. It is resolved if it's over three times its error, from resampling the atoms, and ten atoms went beyond 2 Å, or if it's over twice its error and five went beyond 6 Å. The element then diffuses if two went beyond 6 Å, and otherwise D is an upper limit. Short of that, it changes place if any atom went beyond 2 Å, and strays if over a quarter of its atoms didn't keep to one site. Otherwise it vibrates, off its site if half its atoms ended over 0.5 Å from any.

| T (K) | Element | Atoms | Kept one site | Median from a site (Å) | U (Å²) | B (Å²) | Over 2 Å | Over 6 Å | Furthest (Å) | D (cm²/s) | Verdict |
| --- | --- | --- | --- | --- | --- | --- | --- | --- | --- | --- | --- |
| 300 | O | 192 | 192 | 0.01 | 0.0050 ± 0.0001 | 0.39 ± 0.01 | 0 | 0 | 0.0 | not resolved | vibrates |
| 300 | Al | 64 | 64 | 0.01 | 0.0031 ± 0.0001 | 0.25 ± 0.01 | 0 | 0 | 0.0 | not resolved | vibrates |
| 300 | Sc | 40 | 40 | 0.01 | 0.0042 ± 0.0001 | 0.33 ± 0.01 | 0 | 0 | 0.0 | not resolved | vibrates |
| 300 | Ce | 24 | 24 | 0.01 | 0.0038 ± 0.0001 | 0.30 ± 0.01 | 0 | 0 | 0.0 | not resolved | vibrates |
| 850 | O | 192 | 192 | 0.02 | 0.0151 ± 0.0001 | 1.20 ± 0.01 | 0 | 0 | 0.1 | not resolved | vibrates |
| 850 | Al | 64 | 64 | 0.02 | 0.0095 ± 0.0001 | 0.75 ± 0.01 | 0 | 0 | 0.1 | not resolved | vibrates |
| 850 | Sc | 40 | 40 | 0.02 | 0.0127 ± 0.0001 | 1.00 ± 0.01 | 0 | 0 | 0.1 | not resolved | vibrates |
| 850 | Ce | 24 | 24 | 0.02 | 0.0113 ± 0.0003 | 0.89 ± 0.02 | 0 | 0 | 0.1 | not resolved | vibrates |
| 1400 | O | 192 | 192 | 0.04 | 0.0274 ± 0.0007 | 2.16 ± 0.05 | 0 | 0 | 0.2 | not resolved | vibrates |
| 1400 | Al | 64 | 64 | 0.03 | 0.0171 ± 0.0004 | 1.35 ± 0.03 | 0 | 0 | 0.1 | not resolved | vibrates |
| 1400 | Sc | 40 | 40 | 0.03 | 0.0232 ± 0.0007 | 1.83 ± 0.06 | 0 | 0 | 0.2 | not resolved | vibrates |
| 1400 | Ce | 24 | 24 | 0.04 | 0.0219 ± 0.0007 | 1.73 ± 0.06 | 0 | 0 | 0.1 | not resolved | vibrates |
| 1950 | O | 192 | 192 | 0.07 | 0.0427 ± 0.0006 | 3.37 ± 0.05 | 0 | 0 | 0.2 | not resolved | vibrates |
| 1950 | Al | 64 | 64 | 0.04 | 0.0266 ± 0.0006 | 2.10 ± 0.04 | 0 | 0 | 0.2 | not resolved | vibrates |
| 1950 | Sc | 40 | 40 | 0.04 | 0.0356 ± 0.0007 | 2.81 ± 0.06 | 0 | 0 | 0.3 | not resolved | vibrates |
| 1950 | Ce | 24 | 24 | 0.05 | 0.0352 ± 0.0010 | 2.78 ± 0.08 | 0 | 0 | 0.1 | not resolved | vibrates |
| 2500 | O | 192 | 189 | 0.11 | 0.0642 ± 0.0009 | 5.07 ± 0.07 | 0 | 0 | 1.1 | not resolved | vibrates |
| 2500 | Al | 64 | 61 | 0.06 | 0.0444 ± 0.0013 | 3.50 ± 0.10 | 0 | 0 | 0.6 | not resolved | vibrates |
| 2500 | Sc | 40 | 37 | 0.07 | 0.0494 ± 0.0012 | 3.90 ± 0.09 | 0 | 0 | 0.3 | not resolved | vibrates |
| 2500 | Ce | 24 | 24 | 0.08 | 0.0551 ± 0.0020 | 4.35 ± 0.16 | 0 | 0 | 0.4 | not resolved | vibrates |

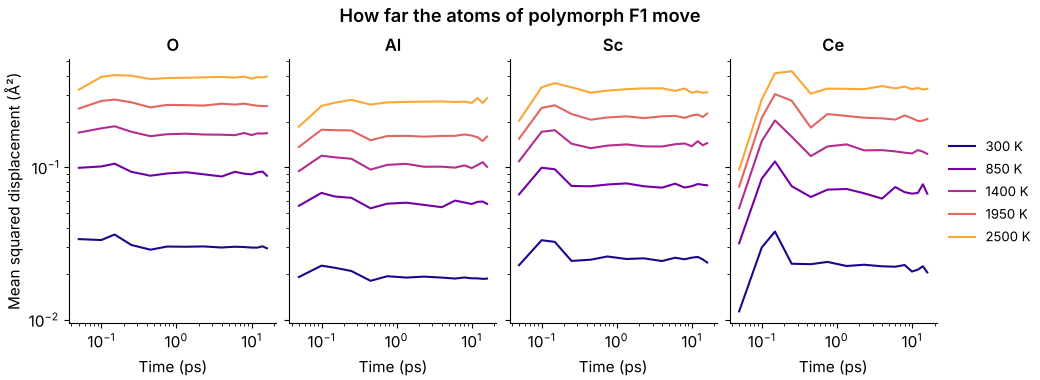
Each element's mean squared displacement against time in polymorph F1, with no defects put in. A level line is bounded motion, such as vibration or a group's turning, and one that keeps rising is hopping, diffusion or the sliding of layers or chains.

### Radial distributions

g(r) is the density of one element's atoms at a distance r from another's, over their mean density. It was gathered in the mean cell in steps of 0.05 Å, and is printed in steps of 0.1 Å from the first that isn't empty.

At 300 K:

| r (Å) | O–O | O–Al | O–Sc | O–Ce | Al–Al | Al–Sc | Al–Ce | Sc–Sc | Sc–Ce | Ce–Ce |
| --- | --- | --- | --- | --- | --- | --- | --- | --- | --- | --- |
| 1.65 | 0 | 1.14 | 0 | 0 | 0 | 0 | 0 | 0 | 0 | 0 |
| 1.75 | 0 | 15.48 | 0 | 0 | 0 | 0 | 0 | 0 | 0 | 0 |
| 1.85 | 0 | 3.81 | 0.02 | 0 | 0 | 0 | 0 | 0 | 0 | 0 |
| 1.95 | 0 | 0.04 | 1.70 | 0 | 0 | 0 | 0 | 0 | 0 | 0 |
| 2.05 | 0 | 0 | 6.85 | 0 | 0 | 0 | 0 | 0 | 0 | 0 |
| 2.15 | 0 | 0 | 7.56 | 0 | 0 | 0 | 0 | 0 | 0 | 0 |
| 2.25 | 0 | 0 | 3.15 | 0.59 | 0 | 0 | 0 | 0 | 0 | 0 |
| 2.35 | 0 | 0 | 0.72 | 3.90 | 0 | 0 | 0 | 0 | 0 | 0 |
| 2.45 | 0 | 0 | 0.34 | 6.53 | 0 | 0 | 0 | 0 | 0 | 0 |
| 2.55 | 0.10 | 0 | 0.31 | 5.14 | 0 | 0 | 0 | 0 | 0 | 0 |
| 2.65 | 0.85 | 0 | 0.24 | 2.60 | 0 | 0 | 0 | 0 | 0 | 0 |
| 2.75 | 2.36 | 0 | 0.20 | 1.13 | 0 | 0 | 0 | 0 | 0 | 0 |
| 2.85 | 4.06 | 0 | 0.21 | 0.35 | 0 | 0 | 0 | 0 | 0 | 0 |
| 2.95 | 4.13 | 0 | 0.16 | 0.05 | 0.01 | 0.01 | 0 | 0.01 | 0 | 0 |
| 3.05 | 2.83 | 0 | 0.10 | 0.01 | 0.36 | 0.12 | 0.24 | 0.49 | 0 | 0 |
| 3.15 | 1.92 | 0.08 | 0.04 | 0 | 2.84 | 0.65 | 4.85 | 5.74 | 0 | 0 |
| 3.25 | 1.37 | 0.46 | 0.07 | 0 | 3.97 | 2.56 | 9.93 | 8.43 | 0.17 | 0 |
| 3.35 | 0.92 | 1.25 | 0.33 | 0.04 | 1.80 | 7.98 | 3.12 | 3.19 | 3.79 | 0 |
| 3.45 | 0.70 | 1.71 | 0.75 | 0.19 | 0.29 | 8.93 | 1.35 | 1.47 | 7.47 | 0 |
| 3.55 | 0.55 | 2.02 | 0.89 | 0.50 | 0.79 | 4.00 | 3.48 | 0.72 | 1.81 | 0 |
| 3.65 | 0.48 | 2.48 | 1.23 | 0.78 | 1.33 | 0.60 | 2.67 | 0.07 | 2.34 | 0 |
| 3.75 | 0.36 | 2.03 | 2.10 | 0.87 | 0.98 | 0.41 | 2.75 | 0 | 2.51 | 0 |
| 3.85 | 0.25 | 1.21 | 1.97 | 0.93 | 0.29 | 0.44 | 2.97 | 0 | 0.45 | 0 |
| 3.95 | 0.27 | 0.92 | 0.91 | 0.73 | 0.11 | 0.20 | 0.80 | 0 | 0 | 0 |
| 4.05 | 0.35 | 0.99 | 0.30 | 0.49 | 0.82 | 0.07 | 0.06 | 0 | 0 | 0.14 |
| 4.15 | 0.62 | 0.89 | 0.19 | 0.83 | 1.47 | 0.01 | 0 | 0 | 0.01 | 1.72 |
| 4.25 | 0.72 | 1.12 | 0.41 | 1.53 | 1.17 | 0 | 0 | 0 | 0.19 | 4.59 |
| 4.35 | 0.57 | 1.67 | 0.88 | 1.76 | 1.10 | 0.04 | 0 | 0 | 0.72 | 2.51 |
| 4.45 | 0.72 | 1.71 | 1.42 | 1.60 | 1.21 | 0.54 | 0 | 0 | 1.04 | 0.38 |
| 4.55 | 0.95 | 1.49 | 1.57 | 1.75 | 1.89 | 1.47 | 0 | 0 | 0.54 | 0 |
| 4.65 | 1.00 | 1.30 | 1.61 | 1.32 | 1.71 | 1.29 | 0 | 0 | 0.09 | 0 |
| 4.75 | 0.78 | 0.78 | 2.18 | 0.78 | 1.06 | 0.43 | 0.01 | 0 | 0.03 | 0 |
| 4.85 | 0.62 | 0.38 | 2.07 | 1.23 | 0.79 | 0.33 | 0.18 | 0.03 | 0.27 | 0.01 |
| 4.95 | 0.96 | 0.28 | 1.93 | 1.81 | 0.48 | 0.25 | 1.12 | 0.27 | 1.29 | 0.06 |
| 5.05 | 1.61 | 0.32 | 1.58 | 1.33 | 0.09 | 0.06 | 1.68 | 0.62 | 2.65 | 0.61 |
| 5.15 | 1.97 | 0.30 | 0.70 | 1.08 | 0.01 | 0.02 | 0.71 | 0.77 | 2.56 | 1.73 |
| 5.25 | 1.83 | 0.52 | 0.29 | 1.32 | 0.08 | 0.11 | 0.07 | 0.50 | 2.21 | 2.38 |
| 5.35 | 1.60 | 0.94 | 0.26 | 1.22 | 0.46 | 0.93 | 0 | 0.67 | 1.48 | 1.80 |
| 5.45 | 1.39 | 0.83 | 0.37 | 0.50 | 1.25 | 2.08 | 0 | 1.97 | 1.17 | 2.63 |
| 5.55 | 1.19 | 0.83 | 0.43 | 0.36 | 1.45 | 2.12 | 0.07 | 2.15 | 1.94 | 2.07 |
| 5.65 | 1.20 | 1.18 | 0.52 | 0.64 | 1.38 | 2.01 | 0.54 | 1.28 | 2.16 | 0.51 |
| 5.75 | 1.15 | 1.29 | 0.62 | 0.63 | 1.68 | 2.27 | 1.40 | 1.94 | 1.09 | 0.03 |
| 5.85 | 0.87 | 1.37 | 0.55 | 0.45 | 1.84 | 2.34 | 2.07 | 1.92 | 0.19 | 0 |
| 5.95 | 0.56 | 1.09 | 0.46 | 0.64 | 1.44 | 1.15 | 2.05 | 0.65 | 0.05 | 0 |

At 850 K:

| r (Å) | O–O | O–Al | O–Sc | O–Ce | Al–Al | Al–Sc | Al–Ce | Sc–Sc | Sc–Ce | Ce–Ce |
| --- | --- | --- | --- | --- | --- | --- | --- | --- | --- | --- |
| 1.55 | 0 | 0.04 | 0 | 0 | 0 | 0 | 0 | 0 | 0 | 0 |
| 1.65 | 0 | 3.17 | 0 | 0 | 0 | 0 | 0 | 0 | 0 | 0 |
| 1.75 | 0 | 11.15 | 0.01 | 0 | 0 | 0 | 0 | 0 | 0 | 0 |
| 1.85 | 0 | 5.39 | 0.31 | 0 | 0 | 0 | 0 | 0 | 0 | 0 |
| 1.95 | 0 | 0.77 | 2.74 | 0 | 0 | 0 | 0 | 0 | 0 | 0 |
| 2.05 | 0 | 0.05 | 5.96 | 0.01 | 0 | 0 | 0 | 0 | 0 | 0 |
| 2.15 | 0 | 0 | 5.63 | 0.17 | 0 | 0 | 0 | 0 | 0 | 0 |
| 2.25 | 0 | 0 | 3.49 | 1.44 | 0 | 0 | 0 | 0 | 0 | 0 |
| 2.35 | 0.01 | 0 | 1.52 | 3.78 | 0 | 0 | 0 | 0 | 0 | 0 |
| 2.45 | 0.06 | 0 | 0.67 | 5.01 | 0 | 0 | 0 | 0 | 0 | 0 |
| 2.55 | 0.31 | 0 | 0.37 | 4.42 | 0 | 0 | 0 | 0 | 0 | 0 |
| 2.65 | 1.15 | 0 | 0.24 | 2.91 | 0 | 0 | 0 | 0 | 0 | 0 |
| 2.75 | 2.39 | 0 | 0.18 | 1.52 | 0 | 0 | 0 | 0 | 0 | 0 |
| 2.85 | 3.47 | 0 | 0.17 | 0.65 | 0.01 | 0.01 | 0.01 | 0 | 0 | 0 |
| 2.95 | 3.64 | 0.03 | 0.15 | 0.31 | 0.11 | 0.09 | 0.10 | 0.23 | 0 | 0 |
| 3.05 | 2.86 | 0.10 | 0.12 | 0.09 | 0.81 | 0.42 | 1.21 | 1.48 | 0.01 | 0 |
| 3.15 | 1.96 | 0.29 | 0.15 | 0.06 | 2.30 | 1.27 | 4.60 | 4.40 | 0.09 | 0 |
| 3.25 | 1.40 | 0.62 | 0.21 | 0.06 | 2.95 | 3.34 | 6.39 | 5.81 | 1.14 | 0 |
| 3.35 | 1.05 | 1.05 | 0.37 | 0.16 | 2.24 | 6.08 | 4.76 | 4.54 | 3.36 | 0 |
| 3.45 | 0.81 | 1.43 | 0.62 | 0.31 | 0.99 | 6.92 | 2.96 | 2.02 | 4.69 | 0 |
| 3.55 | 0.60 | 1.84 | 0.88 | 0.44 | 0.81 | 4.48 | 2.69 | 0.93 | 3.66 | 0 |
| 3.65 | 0.51 | 2.09 | 1.28 | 0.61 | 0.96 | 2.02 | 2.74 | 0.37 | 2.28 | 0 |
| 3.75 | 0.38 | 1.89 | 1.57 | 0.77 | 0.80 | 0.70 | 2.58 | 0.20 | 1.92 | 0 |
| 3.85 | 0.32 | 1.45 | 1.58 | 0.79 | 0.55 | 0.37 | 2.20 | 0.06 | 1.04 | 0.01 |
| 3.95 | 0.30 | 1.11 | 1.17 | 0.73 | 0.44 | 0.20 | 1.38 | 0.02 | 0.38 | 0.08 |
| 4.05 | 0.39 | 1.00 | 0.68 | 0.76 | 0.71 | 0.13 | 0.53 | 0 | 0.09 | 0.44 |
| 4.15 | 0.57 | 1.07 | 0.45 | 0.98 | 1.15 | 0.08 | 0.15 | 0 | 0.14 | 1.87 |
| 4.25 | 0.67 | 1.30 | 0.60 | 1.26 | 1.26 | 0.09 | 0.03 | 0 | 0.35 | 2.62 |
| 4.35 | 0.68 | 1.59 | 0.92 | 1.56 | 1.30 | 0.21 | 0 | 0 | 0.53 | 2.63 |
| 4.45 | 0.72 | 1.62 | 1.21 | 1.70 | 1.27 | 0.58 | 0 | 0 | 0.71 | 1.22 |
| 4.55 | 0.82 | 1.44 | 1.42 | 1.58 | 1.48 | 0.98 | 0 | 0 | 0.47 | 0.38 |
| 4.65 | 0.87 | 1.17 | 1.67 | 1.37 | 1.50 | 1.02 | 0.02 | 0.01 | 0.30 | 0.11 |
| 4.75 | 0.87 | 0.83 | 1.92 | 1.20 | 1.21 | 0.74 | 0.10 | 0.06 | 0.34 | 0 |
| 4.85 | 0.89 | 0.54 | 1.94 | 1.11 | 0.90 | 0.40 | 0.42 | 0.19 | 0.65 | 0.13 |
| 4.95 | 1.07 | 0.39 | 1.79 | 1.40 | 0.55 | 0.24 | 0.88 | 0.28 | 1.24 | 0.31 |
| 5.05 | 1.40 | 0.31 | 1.38 | 1.42 | 0.26 | 0.16 | 1.07 | 0.44 | 1.84 | 0.76 |
| 5.15 | 1.66 | 0.37 | 0.95 | 1.23 | 0.13 | 0.13 | 0.85 | 0.53 | 2.20 | 1.52 |
| 5.25 | 1.74 | 0.54 | 0.58 | 1.21 | 0.20 | 0.37 | 0.36 | 0.63 | 2.02 | 1.70 |
| 5.35 | 1.64 | 0.76 | 0.41 | 1.07 | 0.53 | 0.85 | 0.10 | 1.02 | 1.91 | 1.88 |
| 5.45 | 1.43 | 0.86 | 0.37 | 0.79 | 0.92 | 1.62 | 0.08 | 1.58 | 1.51 | 2.21 |
| 5.55 | 1.26 | 0.91 | 0.45 | 0.59 | 1.20 | 1.94 | 0.24 | 1.73 | 1.80 | 1.86 |
| 5.65 | 1.17 | 1.06 | 0.53 | 0.53 | 1.42 | 2.08 | 0.59 | 1.87 | 1.54 | 0.98 |
| 5.75 | 1.10 | 1.20 | 0.56 | 0.58 | 1.66 | 2.05 | 1.19 | 1.63 | 1.32 | 0.48 |
| 5.85 | 0.93 | 1.26 | 0.55 | 0.59 | 1.83 | 1.95 | 1.62 | 1.42 | 0.61 | 0.06 |
| 5.95 | 0.73 | 1.19 | 0.50 | 0.63 | 1.46 | 1.52 | 1.79 | 0.97 | 0.30 | 0.01 |

At 1400 K:

| r (Å) | O–O | O–Al | O–Sc | O–Ce | Al–Al | Al–Sc | Al–Ce | Sc–Sc | Sc–Ce | Ce–Ce |
| --- | --- | --- | --- | --- | --- | --- | --- | --- | --- | --- |
| 1.55 | 0 | 0.18 | 0 | 0 | 0 | 0 | 0 | 0 | 0 | 0 |
| 1.65 | 0 | 3.90 | 0 | 0 | 0 | 0 | 0 | 0 | 0 | 0 |
| 1.75 | 0 | 9.31 | 0.04 | 0 | 0 | 0 | 0 | 0 | 0 | 0 |
| 1.85 | 0 | 5.53 | 0.75 | 0 | 0 | 0 | 0 | 0 | 0 | 0 |
| 1.95 | 0 | 1.49 | 3.05 | 0 | 0 | 0 | 0 | 0 | 0 | 0 |
| 2.05 | 0 | 0.28 | 5.31 | 0.03 | 0 | 0 | 0 | 0 | 0 | 0 |
| 2.15 | 0 | 0.03 | 4.83 | 0.46 | 0 | 0 | 0 | 0 | 0 | 0 |
| 2.25 | 0 | 0.01 | 3.25 | 1.89 | 0 | 0 | 0 | 0 | 0 | 0 |
| 2.35 | 0.02 | 0 | 1.89 | 3.41 | 0 | 0 | 0 | 0 | 0 | 0 |
| 2.45 | 0.15 | 0 | 0.94 | 4.26 | 0 | 0 | 0 | 0 | 0 | 0 |
| 2.55 | 0.54 | 0 | 0.53 | 3.80 | 0 | 0 | 0 | 0 | 0 | 0 |
| 2.65 | 1.27 | 0 | 0.33 | 2.89 | 0 | 0 | 0 | 0 | 0 | 0 |
| 2.75 | 2.32 | 0.01 | 0.23 | 1.73 | 0.01 | 0.02 | 0.01 | 0.01 | 0 | 0 |
| 2.85 | 3.11 | 0.03 | 0.18 | 0.89 | 0.01 | 0.07 | 0.06 | 0.05 | 0 | 0 |
| 2.95 | 3.20 | 0.09 | 0.20 | 0.56 | 0.19 | 0.24 | 0.41 | 0.41 | 0.01 | 0 |
| 3.05 | 2.72 | 0.18 | 0.16 | 0.30 | 0.91 | 0.70 | 1.69 | 1.54 | 0.07 | 0 |
| 3.15 | 2.07 | 0.36 | 0.22 | 0.25 | 1.88 | 1.73 | 4.00 | 3.52 | 0.20 | 0 |
| 3.25 | 1.53 | 0.65 | 0.30 | 0.19 | 2.52 | 3.33 | 5.18 | 4.74 | 1.17 | 0 |
| 3.35 | 1.09 | 0.95 | 0.39 | 0.23 | 2.22 | 4.97 | 4.82 | 4.31 | 2.94 | 0 |
| 3.45 | 0.91 | 1.33 | 0.60 | 0.30 | 1.41 | 5.76 | 3.70 | 2.68 | 3.90 | 0 |
| 3.55 | 0.68 | 1.61 | 0.81 | 0.45 | 0.90 | 4.44 | 2.63 | 1.47 | 3.75 | 0 |
| 3.65 | 0.54 | 1.73 | 1.06 | 0.51 | 0.81 | 2.62 | 2.62 | 0.75 | 2.86 | 0 |
| 3.75 | 0.43 | 1.70 | 1.31 | 0.55 | 0.80 | 1.22 | 2.23 | 0.34 | 1.78 | 0 |
| 3.85 | 0.36 | 1.48 | 1.32 | 0.73 | 0.66 | 0.55 | 2.07 | 0.15 | 1.07 | 0.01 |
| 3.95 | 0.35 | 1.27 | 1.19 | 0.76 | 0.62 | 0.27 | 1.52 | 0.05 | 0.65 | 0.18 |
| 4.05 | 0.43 | 1.17 | 0.96 | 0.81 | 0.81 | 0.17 | 0.84 | 0.01 | 0.30 | 0.46 |
| 4.15 | 0.54 | 1.23 | 0.75 | 1.01 | 1.15 | 0.12 | 0.44 | 0.01 | 0.22 | 1.37 |
| 4.25 | 0.63 | 1.38 | 0.80 | 1.32 | 1.16 | 0.17 | 0.19 | 0 | 0.29 | 1.97 |
| 4.35 | 0.70 | 1.56 | 0.95 | 1.50 | 1.19 | 0.29 | 0.08 | 0 | 0.41 | 2.15 |
| 4.45 | 0.72 | 1.60 | 1.17 | 1.61 | 1.34 | 0.52 | 0.03 | 0.02 | 0.61 | 1.70 |
| 4.55 | 0.79 | 1.41 | 1.39 | 1.60 | 1.36 | 0.74 | 0.02 | 0.03 | 0.52 | 0.95 |
| 4.65 | 0.82 | 1.16 | 1.56 | 1.37 | 1.39 | 0.85 | 0.09 | 0.07 | 0.53 | 0.44 |
| 4.75 | 0.92 | 0.87 | 1.70 | 1.17 | 1.21 | 0.78 | 0.20 | 0.12 | 0.68 | 0.22 |
| 4.85 | 0.98 | 0.62 | 1.74 | 1.17 | 0.95 | 0.56 | 0.48 | 0.18 | 0.80 | 0.31 |
| 4.95 | 1.12 | 0.46 | 1.59 | 1.18 | 0.69 | 0.35 | 0.71 | 0.26 | 1.22 | 0.55 |
| 5.05 | 1.30 | 0.40 | 1.38 | 1.29 | 0.35 | 0.25 | 0.82 | 0.34 | 1.46 | 0.93 |
| 5.15 | 1.49 | 0.40 | 1.07 | 1.35 | 0.21 | 0.27 | 0.68 | 0.42 | 1.66 | 1.25 |
| 5.25 | 1.59 | 0.50 | 0.77 | 1.22 | 0.22 | 0.51 | 0.48 | 0.64 | 1.91 | 1.28 |
| 5.35 | 1.56 | 0.65 | 0.55 | 1.08 | 0.40 | 0.88 | 0.29 | 0.88 | 1.79 | 1.56 |
| 5.45 | 1.46 | 0.82 | 0.49 | 0.84 | 0.73 | 1.25 | 0.18 | 1.31 | 1.92 | 1.59 |
| 5.55 | 1.35 | 0.91 | 0.48 | 0.72 | 1.15 | 1.66 | 0.32 | 1.73 | 1.67 | 1.68 |
| 5.65 | 1.23 | 1.02 | 0.51 | 0.65 | 1.48 | 1.87 | 0.58 | 1.98 | 1.53 | 1.24 |
| 5.75 | 1.11 | 1.10 | 0.56 | 0.60 | 1.71 | 1.91 | 1.00 | 1.63 | 1.14 | 0.81 |
| 5.85 | 0.97 | 1.16 | 0.58 | 0.61 | 1.62 | 1.83 | 1.35 | 1.35 | 0.88 | 0.49 |
| 5.95 | 0.84 | 1.23 | 0.58 | 0.62 | 1.46 | 1.64 | 1.55 | 1.02 | 0.57 | 0.19 |

At 1950 K:

| r (Å) | O–O | O–Al | O–Sc | O–Ce | Al–Al | Al–Sc | Al–Ce | Sc–Sc | Sc–Ce | Ce–Ce |
| --- | --- | --- | --- | --- | --- | --- | --- | --- | --- | --- |
| 1.45 | 0 | 0.01 | 0 | 0 | 0 | 0 | 0 | 0 | 0 | 0 |
| 1.55 | 0 | 0.46 | 0 | 0 | 0 | 0 | 0 | 0 | 0 | 0 |
| 1.65 | 0 | 4.30 | 0 | 0 | 0 | 0 | 0 | 0 | 0 | 0 |
| 1.75 | 0 | 7.95 | 0.14 | 0 | 0 | 0 | 0 | 0 | 0 | 0 |
| 1.85 | 0 | 5.49 | 1.12 | 0 | 0 | 0 | 0 | 0 | 0 | 0 |
| 1.95 | 0 | 1.99 | 3.29 | 0.01 | 0 | 0 | 0 | 0 | 0 | 0 |
| 2.05 | 0 | 0.53 | 4.71 | 0.16 | 0 | 0 | 0 | 0 | 0 | 0 |
| 2.15 | 0 | 0.15 | 4.17 | 0.79 | 0 | 0 | 0 | 0 | 0 | 0 |
| 2.25 | 0.01 | 0.04 | 3.18 | 1.99 | 0 | 0 | 0 | 0 | 0 | 0 |
| 2.35 | 0.06 | 0.01 | 1.97 | 3.20 | 0 | 0 | 0 | 0 | 0 | 0 |
| 2.45 | 0.25 | 0.01 | 1.16 | 3.71 | 0 | 0 | 0 | 0 | 0 | 0 |
| 2.55 | 0.69 | 0.01 | 0.66 | 3.26 | 0 | 0 | 0 | 0 | 0 | 0 |
| 2.65 | 1.37 | 0.03 | 0.42 | 2.57 | 0 | 0.01 | 0 | 0 | 0 | 0 |
| 2.75 | 2.20 | 0.04 | 0.30 | 1.82 | 0.02 | 0.06 | 0.01 | 0 | 0 | 0 |
| 2.85 | 2.75 | 0.07 | 0.24 | 1.27 | 0.08 | 0.17 | 0.13 | 0.15 | 0 | 0 |
| 2.95 | 3.00 | 0.13 | 0.21 | 0.78 | 0.32 | 0.49 | 0.67 | 0.59 | 0.02 | 0 |
| 3.05 | 2.59 | 0.25 | 0.22 | 0.58 | 0.86 | 1.04 | 1.86 | 1.71 | 0.12 | 0 |
| 3.15 | 2.01 | 0.41 | 0.26 | 0.40 | 1.68 | 1.98 | 3.86 | 2.87 | 0.41 | 0 |
| 3.25 | 1.58 | 0.62 | 0.32 | 0.33 | 2.23 | 3.04 | 4.39 | 3.82 | 1.31 | 0 |
| 3.35 | 1.23 | 0.85 | 0.42 | 0.31 | 2.11 | 4.24 | 4.38 | 3.89 | 2.49 | 0 |
| 3.45 | 0.93 | 1.15 | 0.54 | 0.34 | 1.58 | 4.69 | 3.68 | 2.59 | 3.41 | 0 |
| 3.55 | 0.76 | 1.44 | 0.77 | 0.39 | 1.00 | 4.32 | 3.06 | 2.02 | 3.24 | 0 |
| 3.65 | 0.60 | 1.54 | 0.94 | 0.51 | 0.79 | 2.83 | 2.62 | 0.97 | 2.67 | 0 |
| 3.75 | 0.50 | 1.56 | 1.11 | 0.55 | 0.81 | 1.78 | 2.30 | 0.70 | 2.10 | 0 |
| 3.85 | 0.41 | 1.49 | 1.18 | 0.63 | 0.69 | 0.87 | 1.94 | 0.27 | 1.42 | 0.12 |
| 3.95 | 0.41 | 1.33 | 1.18 | 0.71 | 0.76 | 0.40 | 1.37 | 0.22 | 0.81 | 0.23 |
| 4.05 | 0.46 | 1.29 | 1.08 | 0.84 | 0.84 | 0.29 | 1.12 | 0.11 | 0.64 | 0.42 |
| 4.15 | 0.53 | 1.34 | 0.99 | 1.03 | 0.99 | 0.23 | 0.69 | 0.06 | 0.37 | 1.09 |
| 4.25 | 0.60 | 1.47 | 0.98 | 1.22 | 1.09 | 0.28 | 0.36 | 0.02 | 0.39 | 1.33 |
| 4.35 | 0.65 | 1.58 | 1.04 | 1.43 | 1.17 | 0.30 | 0.17 | 0.01 | 0.40 | 1.84 |
| 4.45 | 0.73 | 1.50 | 1.19 | 1.52 | 1.20 | 0.53 | 0.12 | 0.04 | 0.45 | 1.57 |
| 4.55 | 0.78 | 1.35 | 1.32 | 1.55 | 1.27 | 0.59 | 0.08 | 0.10 | 0.54 | 1.34 |
| 4.65 | 0.84 | 1.14 | 1.46 | 1.44 | 1.33 | 0.67 | 0.14 | 0.07 | 0.66 | 0.92 |
| 4.75 | 0.93 | 0.94 | 1.58 | 1.26 | 1.22 | 0.73 | 0.23 | 0.13 | 0.74 | 0.61 |
| 4.85 | 0.99 | 0.73 | 1.62 | 1.19 | 1.04 | 0.57 | 0.41 | 0.17 | 0.91 | 0.53 |
| 4.95 | 1.11 | 0.57 | 1.50 | 1.12 | 0.83 | 0.46 | 0.58 | 0.26 | 1.22 | 0.64 |
| 5.05 | 1.26 | 0.47 | 1.31 | 1.22 | 0.54 | 0.33 | 0.68 | 0.36 | 1.27 | 0.91 |
| 5.15 | 1.39 | 0.46 | 1.08 | 1.24 | 0.35 | 0.36 | 0.70 | 0.37 | 1.49 | 1.12 |
| 5.25 | 1.49 | 0.51 | 0.87 | 1.16 | 0.33 | 0.48 | 0.51 | 0.70 | 1.66 | 1.30 |
| 5.35 | 1.51 | 0.64 | 0.67 | 1.09 | 0.45 | 0.78 | 0.39 | 0.89 | 1.65 | 1.39 |
| 5.45 | 1.46 | 0.74 | 0.59 | 0.97 | 0.72 | 1.16 | 0.33 | 1.24 | 1.83 | 1.44 |
| 5.55 | 1.37 | 0.87 | 0.53 | 0.82 | 1.04 | 1.52 | 0.41 | 1.52 | 1.74 | 1.21 |
| 5.65 | 1.24 | 0.96 | 0.53 | 0.70 | 1.34 | 1.66 | 0.62 | 1.73 | 1.51 | 1.14 |
| 5.75 | 1.16 | 1.07 | 0.54 | 0.66 | 1.55 | 1.82 | 0.89 | 1.73 | 1.29 | 1.04 |
| 5.85 | 1.00 | 1.14 | 0.55 | 0.65 | 1.64 | 1.69 | 1.15 | 1.31 | 0.94 | 0.68 |
| 5.95 | 0.89 | 1.18 | 0.63 | 0.68 | 1.49 | 1.63 | 1.33 | 1.08 | 0.76 | 0.53 |

At 2500 K:

| r (Å) | O–O | O–Al | O–Sc | O–Ce | Al–Al | Al–Sc | Al–Ce | Sc–Sc | Sc–Ce | Ce–Ce |
| --- | --- | --- | --- | --- | --- | --- | --- | --- | --- | --- |
| 1.45 | 0 | 0.03 | 0 | 0 | 0 | 0 | 0 | 0 | 0 | 0 |
| 1.55 | 0 | 0.80 | 0 | 0 | 0 | 0 | 0 | 0 | 0 | 0 |
| 1.65 | 0 | 4.30 | 0.02 | 0 | 0 | 0 | 0 | 0 | 0 | 0 |
| 1.75 | 0 | 7.09 | 0.28 | 0 | 0 | 0 | 0 | 0 | 0 | 0 |
| 1.85 | 0 | 5.03 | 1.47 | 0.01 | 0 | 0 | 0 | 0 | 0 | 0 |
| 1.95 | 0 | 2.42 | 3.16 | 0.05 | 0 | 0 | 0 | 0 | 0 | 0 |
| 2.05 | 0 | 0.89 | 4.36 | 0.35 | 0 | 0 | 0 | 0 | 0 | 0 |
| 2.15 | 0 | 0.29 | 4.03 | 1.06 | 0 | 0 | 0 | 0 | 0 | 0 |
| 2.25 | 0.05 | 0.12 | 2.88 | 2.18 | 0 | 0 | 0 | 0 | 0 | 0 |
| 2.35 | 0.15 | 0.06 | 2.02 | 2.98 | 0 | 0 | 0 | 0 | 0 | 0 |
| 2.45 | 0.38 | 0.04 | 1.14 | 3.14 | 0.01 | 0 | 0 | 0 | 0 | 0 |
| 2.55 | 0.86 | 0.04 | 0.78 | 2.79 | 0.02 | 0 | 0.01 | 0 | 0 | 0 |
| 2.65 | 1.45 | 0.07 | 0.57 | 2.39 | 0.02 | 0.05 | 0.02 | 0 | 0 | 0 |
| 2.75 | 2.13 | 0.08 | 0.38 | 1.80 | 0.08 | 0.17 | 0.04 | 0.04 | 0.01 | 0 |
| 2.85 | 2.52 | 0.13 | 0.27 | 1.31 | 0.21 | 0.30 | 0.31 | 0.21 | 0.01 | 0 |
| 2.95 | 2.61 | 0.20 | 0.25 | 1.09 | 0.47 | 0.72 | 0.87 | 0.60 | 0.01 | 0 |
| 3.05 | 2.38 | 0.32 | 0.25 | 0.72 | 1.04 | 1.31 | 1.83 | 1.50 | 0.20 | 0 |
| 3.15 | 2.07 | 0.45 | 0.29 | 0.55 | 1.60 | 1.96 | 3.25 | 2.46 | 0.66 | 0 |
| 3.25 | 1.59 | 0.64 | 0.35 | 0.48 | 1.87 | 3.03 | 4.09 | 3.29 | 1.29 | 0 |
| 3.35 | 1.25 | 0.82 | 0.46 | 0.45 | 1.90 | 3.88 | 4.18 | 3.59 | 2.15 | 0 |
| 3.45 | 0.98 | 1.04 | 0.55 | 0.41 | 1.47 | 4.10 | 3.64 | 2.92 | 2.94 | 0 |
| 3.55 | 0.80 | 1.23 | 0.70 | 0.44 | 1.07 | 3.60 | 3.21 | 1.86 | 3.15 | 0.02 |
| 3.65 | 0.67 | 1.34 | 0.85 | 0.46 | 0.88 | 2.75 | 2.80 | 1.35 | 2.52 | 0.02 |
| 3.75 | 0.54 | 1.40 | 1.01 | 0.48 | 0.81 | 2.02 | 2.26 | 0.83 | 2.17 | 0.05 |
| 3.85 | 0.50 | 1.37 | 1.11 | 0.59 | 0.73 | 1.24 | 1.73 | 0.55 | 1.50 | 0.11 |
| 3.95 | 0.48 | 1.37 | 1.16 | 0.69 | 0.85 | 0.69 | 1.45 | 0.29 | 1.15 | 0.32 |
| 4.05 | 0.51 | 1.38 | 1.08 | 0.83 | 0.86 | 0.44 | 1.01 | 0.21 | 0.87 | 0.53 |
| 4.15 | 0.55 | 1.41 | 1.14 | 0.98 | 0.99 | 0.33 | 0.72 | 0.09 | 0.56 | 0.77 |
| 4.25 | 0.59 | 1.50 | 1.13 | 1.21 | 1.11 | 0.31 | 0.53 | 0.09 | 0.48 | 1.16 |
| 4.35 | 0.67 | 1.56 | 1.13 | 1.34 | 1.12 | 0.37 | 0.37 | 0.09 | 0.47 | 1.30 |
| 4.45 | 0.74 | 1.51 | 1.21 | 1.52 | 1.15 | 0.44 | 0.26 | 0.07 | 0.51 | 1.56 |
| 4.55 | 0.77 | 1.37 | 1.30 | 1.46 | 1.22 | 0.56 | 0.23 | 0.08 | 0.62 | 1.59 |
| 4.65 | 0.84 | 1.17 | 1.41 | 1.42 | 1.20 | 0.65 | 0.22 | 0.11 | 0.66 | 1.19 |
| 4.75 | 0.92 | 0.95 | 1.42 | 1.32 | 1.09 | 0.60 | 0.28 | 0.15 | 0.88 | 1.04 |
| 4.85 | 1.00 | 0.75 | 1.45 | 1.21 | 1.00 | 0.56 | 0.42 | 0.22 | 0.90 | 0.75 |
| 4.95 | 1.12 | 0.63 | 1.41 | 1.20 | 0.85 | 0.55 | 0.52 | 0.28 | 1.05 | 0.79 |
| 5.05 | 1.24 | 0.55 | 1.27 | 1.19 | 0.65 | 0.46 | 0.53 | 0.27 | 1.10 | 0.80 |
| 5.15 | 1.31 | 0.54 | 1.09 | 1.14 | 0.54 | 0.51 | 0.64 | 0.50 | 1.30 | 0.83 |
| 5.25 | 1.38 | 0.57 | 0.92 | 1.14 | 0.51 | 0.62 | 0.54 | 0.65 | 1.40 | 0.93 |
| 5.35 | 1.43 | 0.67 | 0.81 | 1.07 | 0.52 | 0.80 | 0.49 | 0.86 | 1.54 | 1.39 |
| 5.45 | 1.41 | 0.74 | 0.66 | 0.97 | 0.70 | 1.03 | 0.44 | 1.12 | 1.65 | 1.19 |
| 5.55 | 1.33 | 0.82 | 0.60 | 0.90 | 0.98 | 1.32 | 0.46 | 1.34 | 1.65 | 1.32 |
| 5.65 | 1.27 | 0.93 | 0.59 | 0.79 | 1.22 | 1.48 | 0.64 | 1.49 | 1.50 | 1.16 |
| 5.75 | 1.18 | 1.00 | 0.58 | 0.73 | 1.39 | 1.64 | 0.86 | 1.55 | 1.30 | 0.87 |
| 5.85 | 1.07 | 1.10 | 0.57 | 0.68 | 1.53 | 1.64 | 1.02 | 1.40 | 1.12 | 0.82 |
| 5.95 | 0.94 | 1.14 | 0.65 | 0.64 | 1.41 | 1.56 | 1.14 | 1.22 | 0.95 | 0.70 |

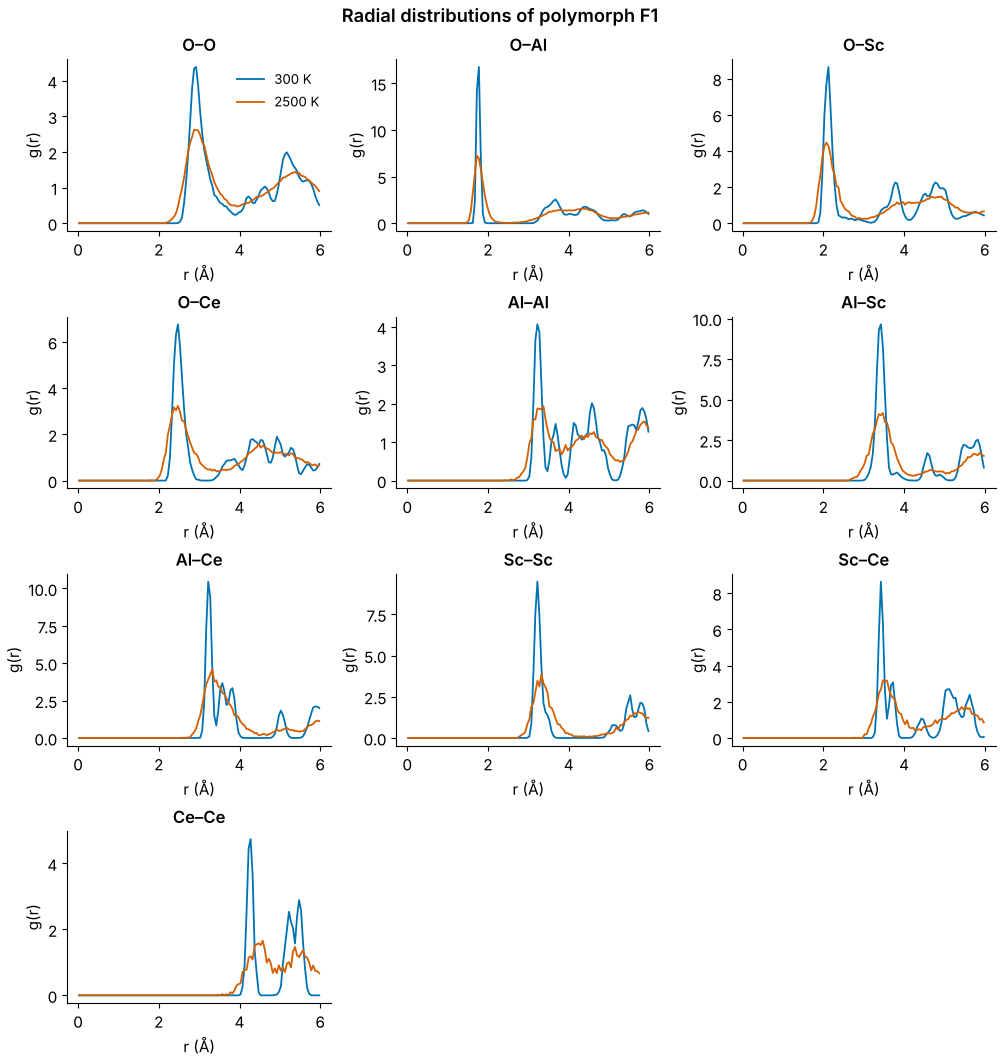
The radial distribution of each pair of elements in polymorph F1, at 300 and 2500 K.

The number of neighbours is the integral of 4πr²ρ g(r) out to the minimum after the first peak, on the finer steps. A peak under 0.8 doesn't count, and a pair is left out unless g(r), smoothed, then falls to under 1 and under 0.6 of the peak within the range gathered.

| T (K) | Pair | Peak (Å) | Height | Minimum (Å) | Of the second round the first | Of the first round the second |
| --- | --- | --- | --- | --- | --- | --- |
| 300 | O–O | 2.93 | 4.4 | 3.90 | 12.19 | 12.19 |
| 850 | O–O | 2.93 | 3.8 | 3.95 | 12.26 | 12.26 |
| 1400 | O–O | 2.93 | 3.3 | 3.95 | 12.15 | 12.15 |
| 1950 | O–O | 2.93 | 3.1 | 3.95 | 12.04 | 12.04 |
| 2500 | O–O | 2.88 | 2.6 | 3.95 | 11.90 | 11.90 |
| 300 | O–Al | 1.78 | 16.8 | 2.15 | 1.33 | 4.00 |
| 850 | O–Al | 1.78 | 11.6 | 2.30 | 1.33 | 4.00 |
| 1400 | O–Al | 1.73 | 9.4 | 2.45 | 1.33 | 4.00 |
| 1950 | O–Al | 1.73 | 8.0 | 2.45 | 1.33 | 4.00 |
| 2500 | O–Al | 1.73 | 7.2 | 2.50 | 1.34 | 4.02 |
| 300 | O–Sc | 2.12 | 8.6 | 3.20 | 1.33 | 6.39 |
| 850 | O–Sc | 2.08 | 6.4 | 3.05 | 1.31 | 6.29 |
| 1400 | O–Sc | 2.08 | 5.5 | 3.05 | 1.31 | 6.28 |
| 1950 | O–Sc | 2.08 | 4.9 | 3.00 | 1.29 | 6.18 |
| 2500 | O–Sc | 2.08 | 4.5 | 3.05 | 1.29 | 6.21 |
| 300 | O–Ce | 2.48 | 6.8 | 3.20 | 1.00 | 8.00 |
| 850 | O–Ce | 2.48 | 5.1 | 3.20 | 1.00 | 8.02 |
| 1400 | O–Ce | 2.43 | 4.3 | 3.30 | 1.02 | 8.17 |
| 1950 | O–Ce | 2.48 | 4.0 | 3.40 | 1.06 | 8.45 |
| 2500 | O–Ce | 2.48 | 3.2 | 3.50 | 1.10 | 8.79 |
| 300 | Al–Al | 3.23 | 4.1 | 3.50 | 2.04 | 2.04 |
| 850 | Al–Al | 3.23 | 3.0 | 3.95 | 3.00 | 3.00 |
| 1400 | Al–Al | 3.28 | 2.5 | 3.95 | 2.95 | 2.95 |
| 1950 | Al–Al | 3.28 | 2.4 | 3.90 | 2.78 | 2.78 |
| 2500 | Al–Al | 3.38 | 1.9 | 3.80 | 2.51 | 2.51 |
| 300 | Al–Sc | 3.43 | 9.6 | 4.25 | 4.00 | 6.40 |
| 850 | Al–Sc | 3.43 | 7.2 | 4.20 | 3.99 | 6.39 |
| 1400 | Al–Sc | 3.43 | 5.9 | 4.15 | 3.95 | 6.31 |
| 1950 | Al–Sc | 3.43 | 4.8 | 4.20 | 3.95 | 6.32 |
| 2500 | Al–Sc | 3.48 | 4.2 | 4.25 | 3.96 | 6.33 |
| 850 | Al–Ce | 3.23 | 6.4 | 4.50 | 3.00 | 8.00 |
| 1400 | Al–Ce | 3.28 | 5.2 | 4.55 | 3.00 | 8.01 |
| 1950 | Al–Ce | 3.28 | 4.4 | 4.55 | 3.00 | 8.01 |
| 2500 | Al–Ce | 3.33 | 4.6 | 4.60 | 3.00 | 8.01 |
| 300 | Sc–Sc | 3.23 | 9.5 | 3.85 | 2.80 | 2.80 |
| 850 | Sc–Sc | 3.23 | 6.2 | 4.15 | 2.80 | 2.80 |
| 1400 | Sc–Sc | 3.23 | 4.9 | 4.35 | 2.80 | 2.80 |
| 1950 | Sc–Sc | 3.33 | 4.2 | 4.35 | 2.81 | 2.81 |
| 2500 | Sc–Sc | 3.33 | 3.9 | 4.50 | 2.85 | 2.85 |
| 300 | Sc–Ce | 3.43 | 8.6 | 4.05 | 1.80 | 3.00 |
| 850 | Sc–Ce | 3.43 | 4.8 | 4.10 | 1.81 | 3.01 |
| 1400 | Sc–Ce | 3.48 | 4.2 | 4.20 | 1.83 | 3.05 |
| 1950 | Sc–Ce | 3.48 | 3.5 | 4.25 | 1.85 | 3.09 |
| 2500 | Sc–Ce | 3.48 | 3.2 | 4.35 | 1.94 | 3.23 |
| 300 | Ce–Ce | 4.28 | 4.7 | 4.65 | 1.33 | 1.33 |
| 850 | Ce–Ce | 4.33 | 2.9 | 4.75 | 1.34 | 1.34 |
| 1400 | Ce–Ce | 4.28 | 2.3 | 4.80 | 1.36 | 1.36 |
| 1950 | Ce–Ce | 4.38 | 2.0 | 4.90 | 1.46 | 1.46 |
| 2500 | Ce–Ce | 4.58 | 1.7 | 4.95 | 1.58 | 1.58 |

### Vibrational spectra

Each element's spectrum is the power of the Fourier transform of its velocities, in overlapping windows of 4 ps, with the frequencies corrected for the time step. For comparison the 960 harmonic modes of the same box were found at 0 K by finite displacements, up to 27.4 THz, and none is imaginary beyond 0.3i THz. The difference between the two is from expansion and anharmonic motion.

The spectrum of O in 1/THz, smoothed by a Gaussian of σ = 0.30 THz, up to 31.2 THz and without the empty rows:

| THz | Harmonic | 300 K | 850 K | 1400 K | 1950 K | 2500 K |
| --- | --- | --- | --- | --- | --- | --- |
| 0.25 | 0.002 | 0.000 | 0.000 | 0.000 | 0.000 | 0.000 |
| 0.75 | 0.000 | 0.000 | 0.000 | 0.000 | 0.001 | 0.001 |
| 1.25 | 0.000 | 0.000 | 0.001 | 0.002 | 0.002 | 0.004 |
| 1.75 | 0.003 | 0.003 | 0.004 | 0.005 | 0.007 | 0.009 |
| 2.25 | 0.009 | 0.009 | 0.009 | 0.010 | 0.012 | 0.014 |
| 2.75 | 0.014 | 0.015 | 0.014 | 0.016 | 0.017 | 0.019 |
| 3.25 | 0.017 | 0.018 | 0.017 | 0.019 | 0.021 | 0.025 |
| 3.75 | 0.019 | 0.018 | 0.020 | 0.022 | 0.025 | 0.030 |
| 4.25 | 0.019 | 0.022 | 0.024 | 0.025 | 0.031 | 0.035 |
| 4.75 | 0.026 | 0.028 | 0.030 | 0.033 | 0.036 | 0.041 |
| 5.25 | 0.030 | 0.033 | 0.035 | 0.038 | 0.040 | 0.046 |
| 5.75 | 0.033 | 0.031 | 0.035 | 0.039 | 0.044 | 0.049 |
| 6.25 | 0.030 | 0.030 | 0.039 | 0.044 | 0.051 | 0.054 |
| 6.75 | 0.039 | 0.040 | 0.046 | 0.051 | 0.056 | 0.058 |
| 7.25 | 0.042 | 0.047 | 0.051 | 0.059 | 0.061 | 0.063 |
| 7.75 | 0.048 | 0.057 | 0.060 | 0.067 | 0.067 | 0.066 |
| 8.25 | 0.062 | 0.069 | 0.071 | 0.072 | 0.071 | 0.068 |
| 8.75 | 0.077 | 0.081 | 0.077 | 0.075 | 0.073 | 0.069 |
| 9.25 | 0.079 | 0.083 | 0.075 | 0.074 | 0.073 | 0.068 |
| 9.75 | 0.070 | 0.076 | 0.078 | 0.074 | 0.072 | 0.065 |
| 10.25 | 0.082 | 0.085 | 0.080 | 0.072 | 0.069 | 0.064 |
| 10.75 | 0.085 | 0.082 | 0.076 | 0.068 | 0.064 | 0.061 |
| 11.25 | 0.076 | 0.068 | 0.063 | 0.063 | 0.061 | 0.058 |
| 11.75 | 0.062 | 0.058 | 0.057 | 0.061 | 0.061 | 0.057 |
| 12.25 | 0.059 | 0.059 | 0.062 | 0.061 | 0.058 | 0.055 |
| 12.75 | 0.066 | 0.066 | 0.063 | 0.057 | 0.053 | 0.052 |
| 13.25 | 0.066 | 0.059 | 0.054 | 0.054 | 0.050 | 0.049 |
| 13.75 | 0.053 | 0.049 | 0.052 | 0.051 | 0.048 | 0.047 |
| 14.25 | 0.050 | 0.048 | 0.049 | 0.045 | 0.046 | 0.043 |
| 14.75 | 0.044 | 0.043 | 0.044 | 0.042 | 0.042 | 0.040 |
| 15.25 | 0.038 | 0.041 | 0.038 | 0.039 | 0.038 | 0.037 |
| 15.75 | 0.037 | 0.037 | 0.034 | 0.034 | 0.034 | 0.034 |
| 16.25 | 0.034 | 0.032 | 0.030 | 0.030 | 0.031 | 0.032 |
| 16.75 | 0.028 | 0.025 | 0.028 | 0.028 | 0.029 | 0.031 |
| 17.25 | 0.023 | 0.025 | 0.028 | 0.026 | 0.026 | 0.028 |
| 17.75 | 0.029 | 0.028 | 0.026 | 0.022 | 0.023 | 0.026 |
| 18.25 | 0.024 | 0.023 | 0.021 | 0.018 | 0.021 | 0.025 |
| 18.75 | 0.017 | 0.018 | 0.015 | 0.016 | 0.021 | 0.027 |
| 19.25 | 0.013 | 0.010 | 0.011 | 0.016 | 0.023 | 0.029 |
| 19.75 | 0.004 | 0.005 | 0.011 | 0.020 | 0.028 | 0.031 |
| 20.25 | 0.000 | 0.005 | 0.017 | 0.029 | 0.033 | 0.032 |
| 20.75 | 0.005 | 0.013 | 0.029 | 0.036 | 0.036 | 0.033 |
| 21.25 | 0.022 | 0.029 | 0.039 | 0.039 | 0.037 | 0.034 |
| 21.75 | 0.046 | 0.041 | 0.044 | 0.041 | 0.038 | 0.033 |
| 22.25 | 0.049 | 0.048 | 0.047 | 0.041 | 0.037 | 0.033 |
| 22.75 | 0.054 | 0.053 | 0.046 | 0.042 | 0.035 | 0.031 |
| 23.25 | 0.053 | 0.051 | 0.047 | 0.041 | 0.032 | 0.028 |
| 23.75 | 0.051 | 0.051 | 0.047 | 0.035 | 0.030 | 0.025 |
| 24.25 | 0.053 | 0.053 | 0.040 | 0.031 | 0.026 | 0.021 |
| 24.75 | 0.052 | 0.039 | 0.028 | 0.026 | 0.021 | 0.018 |
| 25.25 | 0.029 | 0.022 | 0.023 | 0.020 | 0.016 | 0.014 |
| 25.75 | 0.015 | 0.020 | 0.020 | 0.015 | 0.012 | 0.011 |
| 26.25 | 0.021 | 0.024 | 0.013 | 0.010 | 0.009 | 0.009 |
| 26.75 | 0.026 | 0.014 | 0.007 | 0.006 | 0.007 | 0.007 |
| 27.25 | 0.009 | 0.005 | 0.004 | 0.005 | 0.005 | 0.006 |
| 27.75 | 0.001 | 0.002 | 0.003 | 0.003 | 0.004 | 0.005 |
| 28.25 | 0.000 | 0.001 | 0.002 | 0.003 | 0.004 | 0.004 |
| 28.75 | 0.000 | 0.001 | 0.002 | 0.002 | 0.003 | 0.004 |
| 29.25 | 0.000 | 0.001 | 0.001 | 0.002 | 0.003 | 0.003 |
| 29.75 | 0.000 | 0.000 | 0.001 | 0.002 | 0.002 | 0.003 |
| 30.25 | 0.000 | 0.000 | 0.001 | 0.002 | 0.002 | 0.003 |
| 30.75 | 0.000 | 0.000 | 0.001 | 0.001 | 0.002 | 0.002 |
| 31.25 | 0.000 | 0.000 | 0.001 | 0.001 | 0.002 | 0.002 |

The spectrum of Al in 1/THz, smoothed by a Gaussian of σ = 0.30 THz, up to 31.2 THz and without the empty rows:

| THz | Harmonic | 300 K | 850 K | 1400 K | 1950 K | 2500 K |
| --- | --- | --- | --- | --- | --- | --- |
| 0.25 | 0.003 | 0.000 | 0.000 | 0.000 | 0.000 | 0.001 |
| 0.75 | 0.000 | 0.000 | 0.000 | 0.000 | 0.001 | 0.002 |
| 1.25 | 0.000 | 0.001 | 0.001 | 0.002 | 0.003 | 0.006 |
| 1.75 | 0.004 | 0.005 | 0.005 | 0.007 | 0.009 | 0.013 |
| 2.25 | 0.012 | 0.011 | 0.012 | 0.014 | 0.016 | 0.018 |
| 2.75 | 0.017 | 0.018 | 0.017 | 0.019 | 0.020 | 0.021 |
| 3.25 | 0.019 | 0.020 | 0.019 | 0.021 | 0.022 | 0.026 |
| 3.75 | 0.018 | 0.018 | 0.021 | 0.023 | 0.026 | 0.031 |
| 4.25 | 0.020 | 0.023 | 0.025 | 0.028 | 0.034 | 0.038 |
| 4.75 | 0.028 | 0.032 | 0.034 | 0.038 | 0.041 | 0.045 |
| 5.25 | 0.037 | 0.041 | 0.043 | 0.046 | 0.046 | 0.050 |
| 5.75 | 0.048 | 0.046 | 0.049 | 0.050 | 0.049 | 0.052 |
| 6.25 | 0.052 | 0.047 | 0.054 | 0.055 | 0.053 | 0.052 |
| 6.75 | 0.056 | 0.053 | 0.053 | 0.053 | 0.053 | 0.050 |
| 7.25 | 0.049 | 0.051 | 0.050 | 0.052 | 0.053 | 0.053 |
| 7.75 | 0.048 | 0.053 | 0.052 | 0.056 | 0.054 | 0.055 |
| 8.25 | 0.057 | 0.060 | 0.057 | 0.059 | 0.055 | 0.054 |
| 8.75 | 0.064 | 0.064 | 0.058 | 0.057 | 0.054 | 0.053 |
| 9.25 | 0.057 | 0.060 | 0.054 | 0.052 | 0.052 | 0.054 |
| 9.75 | 0.050 | 0.054 | 0.051 | 0.049 | 0.052 | 0.054 |
| 10.25 | 0.050 | 0.054 | 0.050 | 0.048 | 0.054 | 0.054 |
| 10.75 | 0.050 | 0.051 | 0.049 | 0.048 | 0.052 | 0.053 |
| 11.25 | 0.044 | 0.044 | 0.045 | 0.048 | 0.051 | 0.052 |
| 11.75 | 0.039 | 0.041 | 0.044 | 0.050 | 0.051 | 0.051 |
| 12.25 | 0.042 | 0.044 | 0.049 | 0.050 | 0.051 | 0.051 |
| 12.75 | 0.048 | 0.050 | 0.050 | 0.049 | 0.049 | 0.051 |
| 13.25 | 0.049 | 0.047 | 0.046 | 0.050 | 0.049 | 0.050 |
| 13.75 | 0.044 | 0.044 | 0.049 | 0.051 | 0.051 | 0.049 |
| 14.25 | 0.051 | 0.050 | 0.048 | 0.047 | 0.048 | 0.049 |
| 14.75 | 0.046 | 0.042 | 0.042 | 0.045 | 0.047 | 0.048 |
| 15.25 | 0.032 | 0.033 | 0.038 | 0.044 | 0.049 | 0.047 |
| 15.75 | 0.028 | 0.032 | 0.040 | 0.045 | 0.048 | 0.046 |
| 16.25 | 0.032 | 0.037 | 0.045 | 0.048 | 0.049 | 0.044 |
| 16.75 | 0.040 | 0.043 | 0.050 | 0.050 | 0.048 | 0.041 |
| 17.25 | 0.050 | 0.053 | 0.055 | 0.049 | 0.042 | 0.038 |
| 17.75 | 0.065 | 0.055 | 0.051 | 0.039 | 0.036 | 0.035 |
| 18.25 | 0.049 | 0.047 | 0.041 | 0.030 | 0.030 | 0.032 |
| 18.75 | 0.039 | 0.040 | 0.027 | 0.024 | 0.027 | 0.032 |
| 19.25 | 0.029 | 0.020 | 0.017 | 0.021 | 0.028 | 0.033 |
| 19.75 | 0.009 | 0.008 | 0.015 | 0.025 | 0.032 | 0.034 |
| 20.25 | 0.001 | 0.006 | 0.021 | 0.034 | 0.037 | 0.035 |
| 20.75 | 0.005 | 0.014 | 0.034 | 0.041 | 0.039 | 0.035 |
| 21.25 | 0.022 | 0.031 | 0.045 | 0.045 | 0.040 | 0.034 |
| 21.75 | 0.050 | 0.048 | 0.051 | 0.045 | 0.039 | 0.032 |
| 22.25 | 0.059 | 0.058 | 0.054 | 0.043 | 0.036 | 0.030 |
| 22.75 | 0.065 | 0.065 | 0.051 | 0.040 | 0.032 | 0.028 |
| 23.25 | 0.066 | 0.061 | 0.047 | 0.036 | 0.028 | 0.025 |
| 23.75 | 0.059 | 0.052 | 0.042 | 0.030 | 0.026 | 0.023 |
| 24.25 | 0.051 | 0.046 | 0.034 | 0.026 | 0.023 | 0.019 |
| 24.75 | 0.043 | 0.033 | 0.025 | 0.023 | 0.019 | 0.017 |
| 25.25 | 0.026 | 0.021 | 0.020 | 0.019 | 0.015 | 0.013 |
| 25.75 | 0.016 | 0.018 | 0.019 | 0.014 | 0.011 | 0.011 |
| 26.25 | 0.020 | 0.022 | 0.014 | 0.010 | 0.009 | 0.009 |
| 26.75 | 0.026 | 0.015 | 0.008 | 0.006 | 0.007 | 0.007 |
| 27.25 | 0.011 | 0.006 | 0.004 | 0.005 | 0.005 | 0.006 |
| 27.75 | 0.002 | 0.002 | 0.003 | 0.004 | 0.004 | 0.005 |
| 28.25 | 0.000 | 0.001 | 0.002 | 0.003 | 0.004 | 0.004 |
| 28.75 | 0.000 | 0.001 | 0.002 | 0.002 | 0.003 | 0.004 |
| 29.25 | 0.000 | 0.001 | 0.001 | 0.002 | 0.003 | 0.003 |
| 29.75 | 0.000 | 0.000 | 0.001 | 0.002 | 0.002 | 0.003 |
| 30.25 | 0.000 | 0.000 | 0.001 | 0.002 | 0.002 | 0.003 |
| 30.75 | 0.000 | 0.000 | 0.001 | 0.001 | 0.002 | 0.002 |
| 31.25 | 0.000 | 0.000 | 0.001 | 0.001 | 0.002 | 0.002 |

The spectrum of Sc in 1/THz, smoothed by a Gaussian of σ = 0.30 THz, up to 31.2 THz and without the empty rows:

| THz | Harmonic | 300 K | 850 K | 1400 K | 1950 K | 2500 K |
| --- | --- | --- | --- | --- | --- | --- |
| 0.25 | 0.004 | 0.000 | 0.000 | 0.000 | 0.000 | 0.001 |
| 0.75 | 0.000 | 0.000 | 0.000 | 0.001 | 0.002 | 0.004 |
| 1.25 | 0.001 | 0.001 | 0.002 | 0.005 | 0.008 | 0.012 |
| 1.75 | 0.008 | 0.009 | 0.011 | 0.016 | 0.021 | 0.028 |
| 2.25 | 0.027 | 0.025 | 0.028 | 0.037 | 0.040 | 0.046 |
| 2.75 | 0.047 | 0.046 | 0.052 | 0.064 | 0.060 | 0.063 |
| 3.25 | 0.070 | 0.069 | 0.073 | 0.079 | 0.074 | 0.078 |
| 3.75 | 0.081 | 0.077 | 0.082 | 0.088 | 0.087 | 0.091 |
| 4.25 | 0.080 | 0.093 | 0.092 | 0.095 | 0.102 | 0.102 |
| 4.75 | 0.104 | 0.113 | 0.116 | 0.108 | 0.104 | 0.103 |
| 5.25 | 0.109 | 0.112 | 0.111 | 0.105 | 0.100 | 0.107 |
| 5.75 | 0.099 | 0.087 | 0.091 | 0.095 | 0.096 | 0.105 |
| 6.25 | 0.069 | 0.072 | 0.091 | 0.101 | 0.104 | 0.109 |
| 6.75 | 0.096 | 0.107 | 0.107 | 0.104 | 0.109 | 0.104 |
| 7.25 | 0.106 | 0.112 | 0.100 | 0.093 | 0.100 | 0.098 |
| 7.75 | 0.088 | 0.092 | 0.087 | 0.089 | 0.095 | 0.093 |
| 8.25 | 0.077 | 0.082 | 0.086 | 0.093 | 0.090 | 0.087 |
| 8.75 | 0.078 | 0.085 | 0.086 | 0.090 | 0.088 | 0.084 |
| 9.25 | 0.084 | 0.091 | 0.086 | 0.084 | 0.085 | 0.078 |
| 9.75 | 0.087 | 0.089 | 0.090 | 0.077 | 0.077 | 0.070 |
| 10.25 | 0.088 | 0.090 | 0.086 | 0.071 | 0.066 | 0.060 |
| 10.75 | 0.086 | 0.080 | 0.071 | 0.060 | 0.055 | 0.053 |
| 11.25 | 0.072 | 0.059 | 0.049 | 0.048 | 0.049 | 0.045 |
| 11.75 | 0.045 | 0.041 | 0.038 | 0.045 | 0.046 | 0.043 |
| 12.25 | 0.034 | 0.039 | 0.045 | 0.048 | 0.043 | 0.038 |
| 12.75 | 0.052 | 0.052 | 0.050 | 0.044 | 0.037 | 0.033 |
| 13.25 | 0.059 | 0.050 | 0.040 | 0.035 | 0.031 | 0.029 |
| 13.75 | 0.042 | 0.037 | 0.034 | 0.029 | 0.028 | 0.027 |
| 14.25 | 0.038 | 0.033 | 0.029 | 0.025 | 0.025 | 0.025 |
| 14.75 | 0.029 | 0.025 | 0.023 | 0.022 | 0.023 | 0.022 |
| 15.25 | 0.019 | 0.020 | 0.020 | 0.020 | 0.021 | 0.020 |
| 15.75 | 0.020 | 0.020 | 0.019 | 0.018 | 0.018 | 0.018 |
| 16.25 | 0.020 | 0.017 | 0.016 | 0.015 | 0.016 | 0.015 |
| 16.75 | 0.016 | 0.012 | 0.013 | 0.013 | 0.014 | 0.013 |
| 17.25 | 0.010 | 0.010 | 0.012 | 0.011 | 0.011 | 0.011 |
| 17.75 | 0.011 | 0.010 | 0.010 | 0.009 | 0.009 | 0.009 |
| 18.25 | 0.009 | 0.008 | 0.007 | 0.007 | 0.007 | 0.007 |
| 18.75 | 0.005 | 0.006 | 0.005 | 0.005 | 0.005 | 0.006 |
| 19.25 | 0.003 | 0.003 | 0.004 | 0.004 | 0.005 | 0.006 |
| 19.75 | 0.001 | 0.001 | 0.002 | 0.003 | 0.004 | 0.005 |
| 20.25 | 0.000 | 0.001 | 0.002 | 0.003 | 0.004 | 0.005 |
| 20.75 | 0.000 | 0.001 | 0.002 | 0.003 | 0.004 | 0.004 |
| 21.25 | 0.001 | 0.002 | 0.002 | 0.003 | 0.003 | 0.004 |
| 21.75 | 0.002 | 0.002 | 0.002 | 0.003 | 0.003 | 0.004 |
| 22.25 | 0.002 | 0.002 | 0.002 | 0.003 | 0.003 | 0.004 |
| 22.75 | 0.001 | 0.002 | 0.002 | 0.003 | 0.003 | 0.004 |
| 23.25 | 0.001 | 0.002 | 0.003 | 0.003 | 0.003 | 0.003 |
| 23.75 | 0.002 | 0.002 | 0.003 | 0.003 | 0.003 | 0.003 |
| 24.25 | 0.002 | 0.003 | 0.003 | 0.003 | 0.003 | 0.003 |
| 24.75 | 0.003 | 0.003 | 0.003 | 0.003 | 0.002 | 0.002 |
| 25.25 | 0.003 | 0.002 | 0.002 | 0.002 | 0.002 | 0.002 |
| 25.75 | 0.001 | 0.001 | 0.002 | 0.002 | 0.001 | 0.002 |
| 26.25 | 0.001 | 0.002 | 0.001 | 0.001 | 0.001 | 0.001 |
| 26.75 | 0.001 | 0.001 | 0.001 | 0.001 | 0.001 | 0.001 |
| 27.25 | 0.001 | 0.000 | 0.001 | 0.001 | 0.001 | 0.001 |
| 27.75 | 0.000 | 0.000 | 0.000 | 0.001 | 0.001 | 0.001 |
| 28.25 | 0.000 | 0.000 | 0.000 | 0.000 | 0.001 | 0.001 |
| 28.75 | 0.000 | 0.000 | 0.000 | 0.000 | 0.001 | 0.001 |
| 29.25 | 0.000 | 0.000 | 0.000 | 0.000 | 0.000 | 0.001 |
| 29.75 | 0.000 | 0.000 | 0.000 | 0.000 | 0.000 | 0.001 |
| 30.25 | 0.000 | 0.000 | 0.000 | 0.000 | 0.000 | 0.001 |

The spectrum of Ce in 1/THz, smoothed by a Gaussian of σ = 0.30 THz, up to 31.2 THz and without the empty rows:

| THz | Harmonic | 300 K | 850 K | 1400 K | 1950 K | 2500 K |
| --- | --- | --- | --- | --- | --- | --- |
| 0.25 | 0.013 | 0.000 | 0.000 | 0.000 | 0.001 | 0.003 |
| 0.75 | 0.001 | 0.000 | 0.001 | 0.003 | 0.007 | 0.017 |
| 1.25 | 0.003 | 0.007 | 0.010 | 0.023 | 0.042 | 0.073 |
| 1.75 | 0.044 | 0.055 | 0.067 | 0.102 | 0.141 | 0.178 |
| 2.25 | 0.148 | 0.152 | 0.182 | 0.221 | 0.264 | 0.280 |
| 2.75 | 0.267 | 0.299 | 0.292 | 0.318 | 0.314 | 0.310 |
| 3.25 | 0.341 | 0.363 | 0.342 | 0.339 | 0.325 | 0.285 |
| 3.75 | 0.306 | 0.285 | 0.295 | 0.276 | 0.262 | 0.217 |
| 4.25 | 0.223 | 0.225 | 0.200 | 0.176 | 0.159 | 0.150 |
| 4.75 | 0.156 | 0.157 | 0.137 | 0.115 | 0.101 | 0.102 |
| 5.25 | 0.096 | 0.093 | 0.100 | 0.086 | 0.071 | 0.071 |
| 5.75 | 0.080 | 0.067 | 0.075 | 0.061 | 0.051 | 0.053 |
| 6.25 | 0.052 | 0.044 | 0.052 | 0.044 | 0.040 | 0.040 |
| 6.75 | 0.038 | 0.036 | 0.037 | 0.035 | 0.033 | 0.031 |
| 7.25 | 0.029 | 0.028 | 0.028 | 0.029 | 0.026 | 0.026 |
| 7.75 | 0.024 | 0.026 | 0.026 | 0.028 | 0.023 | 0.023 |
| 8.25 | 0.028 | 0.029 | 0.027 | 0.024 | 0.020 | 0.019 |
| 8.75 | 0.029 | 0.027 | 0.023 | 0.019 | 0.017 | 0.016 |
| 9.25 | 0.022 | 0.021 | 0.018 | 0.015 | 0.014 | 0.013 |
| 9.75 | 0.015 | 0.015 | 0.015 | 0.012 | 0.012 | 0.011 |
| 10.25 | 0.013 | 0.013 | 0.011 | 0.010 | 0.010 | 0.009 |
| 10.75 | 0.011 | 0.010 | 0.008 | 0.008 | 0.008 | 0.008 |
| 11.25 | 0.007 | 0.006 | 0.006 | 0.006 | 0.007 | 0.007 |
| 11.75 | 0.004 | 0.004 | 0.005 | 0.005 | 0.006 | 0.006 |
| 12.25 | 0.003 | 0.004 | 0.005 | 0.005 | 0.006 | 0.006 |
| 12.75 | 0.004 | 0.004 | 0.005 | 0.004 | 0.005 | 0.005 |
| 13.25 | 0.004 | 0.003 | 0.004 | 0.004 | 0.004 | 0.004 |
| 13.75 | 0.003 | 0.003 | 0.003 | 0.003 | 0.004 | 0.004 |
| 14.25 | 0.003 | 0.003 | 0.003 | 0.003 | 0.003 | 0.004 |
| 14.75 | 0.002 | 0.003 | 0.003 | 0.003 | 0.003 | 0.003 |
| 15.25 | 0.002 | 0.002 | 0.002 | 0.003 | 0.003 | 0.003 |
| 15.75 | 0.002 | 0.002 | 0.002 | 0.002 | 0.003 | 0.003 |
| 16.25 | 0.001 | 0.002 | 0.002 | 0.002 | 0.002 | 0.002 |
| 16.75 | 0.001 | 0.001 | 0.002 | 0.002 | 0.002 | 0.002 |
| 17.25 | 0.001 | 0.002 | 0.002 | 0.002 | 0.002 | 0.002 |
| 17.75 | 0.002 | 0.002 | 0.002 | 0.001 | 0.001 | 0.001 |
| 18.25 | 0.001 | 0.001 | 0.001 | 0.001 | 0.001 | 0.001 |
| 18.75 | 0.001 | 0.001 | 0.001 | 0.001 | 0.001 | 0.001 |
| 19.25 | 0.000 | 0.000 | 0.000 | 0.001 | 0.001 | 0.001 |
| 19.75 | 0.000 | 0.000 | 0.000 | 0.000 | 0.001 | 0.001 |
| 20.25 | 0.000 | 0.000 | 0.000 | 0.001 | 0.001 | 0.001 |
| 20.75 | 0.000 | 0.000 | 0.000 | 0.001 | 0.001 | 0.001 |
| 21.25 | 0.000 | 0.000 | 0.000 | 0.001 | 0.001 | 0.001 |
| 21.75 | 0.000 | 0.000 | 0.000 | 0.001 | 0.001 | 0.001 |
| 22.25 | 0.000 | 0.000 | 0.001 | 0.001 | 0.001 | 0.001 |
| 22.75 | 0.000 | 0.000 | 0.001 | 0.001 | 0.001 | 0.001 |
| 23.25 | 0.000 | 0.000 | 0.001 | 0.001 | 0.001 | 0.001 |
| 23.75 | 0.001 | 0.001 | 0.001 | 0.001 | 0.001 | 0.001 |
| 24.25 | 0.001 | 0.001 | 0.001 | 0.001 | 0.001 | 0.000 |
| 24.75 | 0.001 | 0.001 | 0.000 | 0.000 | 0.000 | 0.000 |

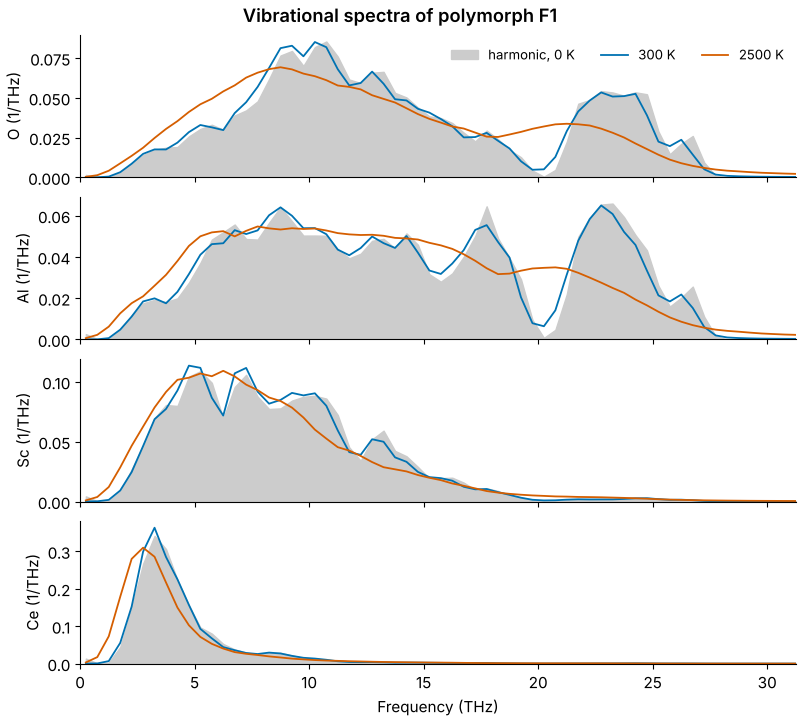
Each element's vibrational spectrum in polymorph F1, from its velocities at 300 and 2500 K, over the harmonic spectrum of the same box at 0 K (grey). Each curve has an area of 1.

Each element's mean frequency is the first moment of its spectrum before smoothing, from 0.2 THz to a quarter above the highest harmonic mode. Broad tails count in it, so it can rise while the peaks fall. The table has it in THz, with the error from the scatter between parts of the run, and its change from the harmonic one.

| Element | Harmonic | 300 K | 850 K | 1400 K | 1950 K | 2500 K |
| --- | --- | --- | --- | --- | --- | --- |
| O | 14.07 | 13.86 ± 0.08 (−1.5%) | 13.69 ± 0.02 (−2.7%) | 13.41 ± 0.03 (−4.7%) | 13.18 ± 0.01 (−6.3%) | 12.97 ± 0.02 (−7.8%) |
| Al | 14.50 | 14.31 ± 0.11 (−1.3%) | 14.11 ± 0.06 (−2.7%) | 13.73 ± 0.04 (−5.3%) | 13.49 ± 0.03 (−7.0%) | 13.17 ± 0.03 (−9.1%) |
| Sc | 8.59 | 8.52 ± 0.06 (−0.9%) | 8.43 ± 0.02 (−1.9%) | 8.28 ± 0.02 (−3.7%) | 8.26 ± 0.04 (−3.9%) | 8.13 ± 0.05 (−5.4%) |
| Ce | 4.41 | 4.40 ± 0.06 (−0.3%) | 4.38 ± 0.04 (−0.8%) | 4.20 ± 0.02 (−4.6%) | 4.06 ± 0.03 (−8.0%) | 3.97 ± 0.02 (−9.9%) |

In the heating the potential warned, for 2% of the configurations, that its answers are less reliable.

In the runs beside the melt the potential warned, for 8% of the configurations, that its answers are less reliable.

## Valence photoemission of Ce3Sc5Al8O24, polymorph F1

An X-ray ejects a valence electron from close to a nucleus, where its orbital is much as in the free atom. So the spectrum is the density of filled states, with each element's s, p, d and f parts weighted by that atomic shell's cross-section: I(E) = Σ (σ/s) × D(E), with s the share that is explained below. The weights fall at different rates as the photons harden, so two photon energies tell the orbitals apart.

The states are from r²SCAN+U, at a cutoff of 500 eV, on the structure that r²SCAN+rVV10 relaxed, and are repeated in LAK, a meta-GGA of another design, for an error bar. Their energies are Kohn–Sham levels, which put localised bands at too small a binding energy. Spin–orbit splitting, satellites, lifetimes and the angle of emission are left out. Spectra are broadened to 0.6 eV at half height.

A cross-section is for a whole electron, while D(E) counts only the part of each state that lies inside the atoms' spheres. So each cross-section is divided by the share of the free atom's orbital that lies inside the same sphere. That is rough where the share is small, as for a cation's empty outer shells.

Nothing bound by more than 34 eV is shown.

Ordering of polymorph F1: S1, P1, 40 atoms, standing for orderings with 100% of the polymorph's weight at 300 K.

The atoms of S1 stay where they were relaxed with parallel spins, and ± leaves out relaxing them again. U − J is 4.3 eV on Ce (set by HSE06's gap), in r²SCAN and LAK alike. The orbitals' filling isn't controlled, so a shell that can be filled in several ways need not be in the lowest, or in the same one in every run.

They made up the lowest mixture of competing phases at 0 K in the learned potential of the structure search. DFT may favour another mixture, so a sample that split could hold other phases, with other spectra.

The cross-sections are calculated for free atoms in their ground configurations, in the Hartree–Fock–Slater model, without relativity. For each electron of a shell l they are σ = (4π²αω/3)[l R(l − 1)² + (l + 1) R(l + 1)²]/(2l + 1), with R the radial dipole integral to the continuum. Each orbital is given the cross-section of the element's outermost shell of that kind. Where the filled s or p shell beneath is in the valence too, states within 6 eV of that deep band's peak are given the deep shell's cross-section instead. A d or f part with no such shell in the valence is mostly the neighbours' tails, and gets no weight.

| Shell | Level in the free atom (eV) | Barns per electron at 1.5 keV | Barns per electron at 6 keV | Radius set for the sphere (Å) | Share inside it |
| --- | --- | --- | --- | --- | --- |
| O 2s | -29.2 | 934 | 18.3 | 0.85 | 0.85 |
| O 2p | -14.2 | 63.5 | 0.31 | 0.85 | 0.778 |
| Al 3s | -10.1 | 357 | 10.2 | 1.21 | 0.498 |
| Al 3p | -4.9 | 43.9 | 0.338 | 1.21 | 0.254 |
| Sc 4s | -5.9 | 209 | 8.92 | 1.45 | 0.264 |
| Sc 4p | -3.3 | 49.7 | 0.668 | 1.45 | 0.0837 |
| Sc 3p | -39.2 | 1440 | 19 | 1.45 | 0.995 |
| Sc 3d | -7.2 | 56.9 | 0.169 | 1.45 | 0.907 |
| Ce 6s | -4.9 | 177 | 12.4 | 1.45 | 0.105 |
| Ce 5s | -41.8 | 1730 | 121 | 1.45 | 0.977 |
| Ce 6p | -2.9 | 85.3 | 4.38 | 1.45 | 0.032 |
| Ce 5p | -27.1 | 1630 | 83.6 | 1.45 | 0.942 |
| Ce 5d | -6.2 | 756 | 13.9 | 1.45 | 0.654 |
| Ce 4f | -16.9 | 1170 | 4.2 | 1.45 | 0.994 |

### Ce3Sc5Al8O24, polymorph F1, ordering S1

In r²SCAN+U, on a 4×4×3 mesh, the highest filled level is at 5.8265 eV. The settings and the last cycles are below, and then, as a sample of VASP's projections, those of the highest filled band of spin up at the first k-point. The atoms are 24 O, 8 Al, 5 Sc, 3 Ce, in that order.

```
ENCUT = 500
ISMEAR = 0
SIGMA = 0.03
ISPIN = 2
LDAU = True
LDAUL = -1 -1 -1 3
LDAUU = 0.0 0.0 0.0 4.3
METAGGA = R2SCAN
LORBIT = 1
RWIGS = 0.85 1.21 1.45 1.45

       N       E                     dE             d eps       ncg     rms          rms(c)
DAV:   4    -0.501138025573E+03   -0.63208E-06   -0.44074E-06 16190   0.187E-02    0.768E-03
DAV:   5    -0.501138025742E+03   -0.16823E-06   -0.30425E-06 16090   0.163E-02
   1 F= -.50113803E+03 E0= -.50113803E+03  d E =-.321558E-36  mag=     1.0000

band   130 # energy    5.82490226 # occ.  1.00000000
ion      s     py     pz     px    dxy    dyz    dz2    dxz  x2-y2  fy3x2   fxyz   fyz2    fz3   fxz2   fzx2    fx3    tot
    1  0.000  0.000  0.000  0.000  0.000  0.000  0.000  0.000  0.000  0.000  0.000  0.000  0.000  0.000  0.000  0.000  0.000
    2  0.000  0.000  0.000  0.001  0.000  0.000  0.000  0.000  0.000  0.000  0.000  0.000  0.000  0.000  0.000  0.000  0.001
    3  0.000  0.000  0.000  0.000  0.000  0.000  0.000  0.000  0.000  0.000  0.000  0.000  0.000  0.000  0.000  0.000  0.001
    4  0.000  0.000  0.000  0.000  0.000  0.000  0.000  0.000  0.000  0.000  0.000  0.000  0.000  0.000  0.000  0.000  0.001
    5  0.000  0.002  0.000  0.000  0.000  0.000  0.000  0.000  0.000  0.000  0.000  0.000  0.000  0.000  0.000  0.000  0.002
    6  0.000  0.000  0.000  0.000  0.000  0.000  0.000  0.000  0.000  0.000  0.000  0.000  0.000  0.000  0.000  0.000  0.000
    7  0.000  0.000  0.000  0.000  0.000  0.000  0.000  0.000  0.000  0.000  0.000  0.000  0.000  0.000  0.000  0.000  0.000
    8  0.000  0.000  0.000  0.001  0.000  0.000  0.000  0.000  0.000  0.000  0.000  0.000  0.000  0.000  0.000  0.000  0.001
    9  0.000  0.000  0.000  0.000  0.000  0.000  0.000  0.000  0.000  0.000  0.000  0.000  0.000  0.000  0.000  0.000  0.000
   10  0.000  0.002  0.002  0.001  0.000  0.000  0.000  0.000  0.000  0.000  0.000  0.000  0.000  0.000  0.000  0.000  0.005
   11  0.000  0.005  0.001  0.000  0.000  0.000  0.000  0.000  0.000  0.000  0.000  0.000  0.000  0.000  0.000  0.000  0.006
   12  0.000  0.002  0.000  0.000  0.000  0.000  0.000  0.000  0.000  0.000  0.000  0.000  0.000  0.000  0.000  0.000  0.002
   13  0.000  0.002  0.000  0.004  0.000  0.000  0.000  0.000  0.000  0.000  0.000  0.000  0.000  0.000  0.000  0.000  0.006
   14  0.000  0.000  0.000  0.000  0.000  0.000  0.000  0.000  0.000  0.000  0.000  0.000  0.000  0.000  0.000  0.000  0.000
   15  0.000  0.000  0.000  0.000  0.000  0.000  0.000  0.000  0.000  0.000  0.000  0.000  0.000  0.000  0.000  0.000  0.000
   16  0.000  0.000  0.000  0.000  0.000  0.000  0.000  0.000  0.000  0.000  0.000  0.000  0.000  0.000  0.000  0.000  0.000
   17  0.000  0.000  0.000  0.000  0.000  0.000  0.000  0.000  0.000  0.000  0.000  0.000  0.000  0.000  0.000  0.000  0.000
   18  0.000  0.000  0.000  0.000  0.000  0.000  0.000  0.000  0.000  0.000  0.000  0.000  0.000  0.000  0.000  0.000  0.000
   19  0.000  0.000  0.000  0.000  0.000  0.000  0.000  0.000  0.000  0.000  0.000  0.000  0.000  0.000  0.000  0.000  0.000
   20  0.000  0.000  0.000  0.000  0.000  0.000  0.000  0.000  0.000  0.000  0.000  0.000  0.000  0.000  0.000  0.000  0.000
   21  0.000  0.000  0.000  0.000  0.000  0.000  0.000  0.000  0.000  0.000  0.000  0.000  0.000  0.000  0.000  0.000  0.000
   22  0.000  0.000  0.000  0.000  0.000  0.000  0.000  0.000  0.000  0.000  0.000  0.000  0.000  0.000  0.000  0.000  0.000
   23  0.000  0.000  0.000  0.000  0.000  0.000  0.000  0.000  0.000  0.000  0.000  0.000  0.000  0.000  0.000  0.000  0.000
   24  0.000  0.000  0.000  0.000  0.000  0.000  0.000  0.000  0.000  0.000  0.000  0.000  0.000  0.000  0.000  0.000  0.000
   25  0.000  0.000  0.000  0.000  0.000  0.000  0.000  0.000  0.000  0.000  0.000  0.000  0.000  0.000  0.000  0.000  0.000
   26  0.000  0.000  0.000  0.000  0.000  0.000  0.000  0.000  0.000  0.000  0.000  0.000  0.000  0.000  0.000  0.000  0.000
   27  0.000  0.000  0.000  0.000  0.000  0.000  0.000  0.000  0.000  0.000  0.000  0.000  0.000  0.000  0.000  0.000  0.001
   28  0.000  0.000  0.000  0.000  0.000  0.000  0.000  0.000  0.000  0.000  0.000  0.000  0.000  0.000  0.000  0.000  0.001
   29  0.000  0.000  0.000  0.000  0.000  0.000  0.000  0.000  0.000  0.000  0.000  0.000  0.000  0.000  0.000  0.000  0.000
   30  0.000  0.000  0.000  0.000  0.000  0.000  0.000  0.000  0.000  0.000  0.000  0.000  0.000  0.000  0.000  0.000  0.001
   31  0.000  0.000  0.000  0.000  0.000  0.000  0.000  0.000  0.000  0.000  0.000  0.000  0.000  0.000  0.000  0.000  0.000
   32  0.000  0.000  0.000  0.000  0.000  0.000  0.000  0.000  0.000  0.000  0.000  0.000  0.000  0.000  0.000  0.000  0.000
   33  0.000  0.000  0.000  0.000  0.000  0.000  0.000  0.000  0.000  0.000  0.000  0.000  0.000  0.000  0.000  0.000  0.000
   34  0.000  0.000  0.000  0.000  0.000  0.000  0.000  0.000  0.000  0.000  0.000  0.000  0.000  0.000  0.000  0.000  0.000
   35  0.000  0.000  0.000  0.000  0.000  0.000  0.000  0.000  0.000  0.000  0.000  0.000  0.000  0.000  0.000  0.000  0.000
   36  0.000  0.000  0.000  0.000  0.000  0.000  0.000  0.000  0.000  0.000  0.000  0.000  0.000  0.000  0.000  0.000  0.000
   37  0.000  0.000  0.000  0.000  0.000  0.000  0.000  0.000  0.000  0.000  0.000  0.000  0.000  0.000  0.000  0.000  0.000
   38  0.000  0.001  0.000  0.000  0.000  0.000  0.000  0.000  0.000  0.108  0.040  0.040  0.096  0.385  0.027  0.240  0.938
   39  0.000  0.000  0.000  0.000  0.000  0.000  0.000  0.000  0.000  0.000  0.000  0.000  0.000  0.000  0.000  0.000  0.000
   40  0.000  0.000  0.000  0.000  0.000  0.000  0.000  0.000  0.000  0.000  0.000  0.000  0.000  0.000  0.000  0.000  0.000
tot    0.001  0.014  0.004  0.008  0.001  0.001  0.000  0.000  0.000  0.108  0.041  0.040  0.096  0.386  0.027  0.240  0.968
```

In LAK+U, on a 4×4×3 mesh, the highest filled level is at 6.0623 eV. The settings and the last cycles are below, and then, as a sample of VASP's projections, those of the highest filled band of spin up at the first k-point. The atoms are 24 O, 8 Al, 5 Sc, 3 Ce, in that order.

```
ENCUT = 500
ISMEAR = 0
SIGMA = 0.03
ISPIN = 2
LDAU = True
LDAUL = -1 -1 -1 3
LDAUU = 0.0 0.0 0.0 4.3
METAGGA = LAK
LORBIT = 1
RWIGS = 0.85 1.21 1.45 1.45

       N       E                     dE             d eps       ncg     rms          rms(c)
DAV: 179    -0.186119596960E+03   -0.19927E-03   -0.61275E-05 15912   0.407E-02    0.682E-01
DAV: 180    -0.186119581556E+03    0.15405E-04   -0.26090E-05 15880   0.322E-02
   1 F= -.18611958E+03 E0= -.18611958E+03  d E =-.281740E-31  mag=    -0.9937

band   129 # energy    6.06234816 # occ.  1.00000000
ion      s     py     pz     px    dxy    dyz    dz2    dxz  x2-y2  fy3x2   fxyz   fyz2    fz3   fxz2   fzx2    fx3    tot
    1  0.000  0.000  0.000  0.000  0.000  0.000  0.000  0.000  0.000  0.000  0.000  0.000  0.000  0.000  0.000  0.000  0.000
    2  0.000  0.003  0.000  0.002  0.000  0.000  0.000  0.000  0.000  0.000  0.000  0.000  0.000  0.000  0.000  0.000  0.006
    3  0.000  0.000  0.000  0.000  0.000  0.000  0.000  0.000  0.000  0.000  0.000  0.000  0.000  0.000  0.000  0.000  0.000
    4  0.000  0.001  0.001  0.001  0.000  0.000  0.000  0.000  0.000  0.000  0.000  0.000  0.000  0.000  0.000  0.000  0.003
    5  0.000  0.005  0.000  0.001  0.000  0.000  0.000  0.000  0.000  0.000  0.000  0.000  0.000  0.000  0.000  0.000  0.006
    6  0.000  0.000  0.000  0.000  0.000  0.000  0.000  0.000  0.000  0.000  0.000  0.000  0.000  0.000  0.000  0.000  0.000
    7  0.000  0.000  0.000  0.000  0.000  0.000  0.000  0.000  0.000  0.000  0.000  0.000  0.000  0.000  0.000  0.000  0.000
    8  0.000  0.000  0.000  0.000  0.000  0.000  0.000  0.000  0.000  0.000  0.000  0.000  0.000  0.000  0.000  0.000  0.000
    9  0.000  0.000  0.000  0.000  0.000  0.000  0.000  0.000  0.000  0.000  0.000  0.000  0.000  0.000  0.000  0.000  0.000
   10  0.000  0.001  0.001  0.002  0.000  0.000  0.000  0.000  0.000  0.000  0.000  0.000  0.000  0.000  0.000  0.000  0.003
   11  0.000  0.000  0.001  0.000  0.000  0.000  0.000  0.000  0.000  0.000  0.000  0.000  0.000  0.000  0.000  0.000  0.001
   12  0.000  0.002  0.000  0.000  0.000  0.000  0.000  0.000  0.000  0.000  0.000  0.000  0.000  0.000  0.000  0.000  0.002
   13  0.000  0.000  0.000  0.000  0.000  0.000  0.000  0.000  0.000  0.000  0.000  0.000  0.000  0.000  0.000  0.000  0.001
   14  0.000  0.000  0.000  0.000  0.000  0.000  0.000  0.000  0.000  0.000  0.000  0.000  0.000  0.000  0.000  0.000  0.000
   15  0.000  0.000  0.000  0.000  0.000  0.000  0.000  0.000  0.000  0.000  0.000  0.000  0.000  0.000  0.000  0.000  0.000
   16  0.000  0.000  0.000  0.000  0.000  0.000  0.000  0.000  0.000  0.000  0.000  0.000  0.000  0.000  0.000  0.000  0.000
   17  0.000  0.000  0.000  0.000  0.000  0.000  0.000  0.000  0.000  0.000  0.000  0.000  0.000  0.000  0.000  0.000  0.000
   18  0.000  0.000  0.000  0.000  0.000  0.000  0.000  0.000  0.000  0.000  0.000  0.000  0.000  0.000  0.000  0.000  0.000
   19  0.000  0.000  0.005  0.000  0.000  0.000  0.000  0.000  0.000  0.000  0.000  0.000  0.000  0.000  0.000  0.000  0.005
   20  0.000  0.000  0.000  0.000  0.000  0.000  0.000  0.000  0.000  0.000  0.000  0.000  0.000  0.000  0.000  0.000  0.000
   21  0.000  0.000  0.000  0.000  0.000  0.000  0.000  0.000  0.000  0.000  0.000  0.000  0.000  0.000  0.000  0.000  0.000
   22  0.000  0.000  0.000  0.000  0.000  0.000  0.000  0.000  0.000  0.000  0.000  0.000  0.000  0.000  0.000  0.000  0.000
   23  0.000  0.000  0.000  0.000  0.000  0.000  0.000  0.000  0.000  0.000  0.000  0.000  0.000  0.000  0.000  0.000  0.000
   24  0.000  0.000  0.000  0.000  0.000  0.000  0.000  0.000  0.000  0.000  0.000  0.000  0.000  0.000  0.000  0.000  0.000
   25  0.000  0.000  0.000  0.000  0.000  0.000  0.000  0.000  0.000  0.000  0.000  0.000  0.000  0.000  0.000  0.000  0.001
   26  0.000  0.000  0.000  0.000  0.000  0.000  0.000  0.000  0.000  0.000  0.000  0.000  0.000  0.000  0.000  0.000  0.000
   27  0.000  0.000  0.000  0.000  0.000  0.000  0.000  0.000  0.000  0.000  0.000  0.000  0.000  0.000  0.000  0.000  0.000
   28  0.000  0.000  0.000  0.000  0.000  0.000  0.000  0.000  0.000  0.000  0.000  0.000  0.000  0.000  0.000  0.000  0.001
   29  0.000  0.000  0.000  0.000  0.000  0.000  0.000  0.000  0.000  0.000  0.000  0.000  0.000  0.000  0.000  0.000  0.000
   30  0.000  0.000  0.000  0.000  0.000  0.000  0.000  0.000  0.000  0.000  0.000  0.000  0.000  0.000  0.000  0.000  0.001
   31  0.000  0.000  0.000  0.000  0.000  0.000  0.000  0.000  0.000  0.000  0.000  0.000  0.000  0.000  0.000  0.000  0.000
   32  0.000  0.000  0.000  0.000  0.000  0.000  0.000  0.000  0.000  0.000  0.000  0.000  0.000  0.000  0.000  0.000  0.000
   33  0.000  0.000  0.000  0.000  0.000  0.000  0.000  0.000  0.000  0.000  0.000  0.000  0.000  0.000  0.000  0.000  0.000
   34  0.000  0.000  0.000  0.000  0.000  0.000  0.000  0.000  0.000  0.000  0.000  0.000  0.000  0.000  0.000  0.000  0.001
   35  0.000  0.000  0.000  0.000  0.000  0.000  0.000  0.000  0.000  0.000  0.000  0.000  0.000  0.000  0.000  0.000  0.000
   36  0.000  0.000  0.000  0.000  0.000  0.000  0.000  0.000  0.000  0.000  0.000  0.000  0.000  0.000  0.000  0.000  0.000
   37  0.000  0.000  0.000  0.000  0.000  0.000  0.000  0.000  0.000  0.000  0.000  0.000  0.000  0.000  0.000  0.000  0.001
   38  0.000  0.000  0.000  0.000  0.000  0.002  0.000  0.000  0.000  0.047  0.147  0.135  0.355  0.033  0.085  0.129  0.935
   39  0.000  0.000  0.000  0.000  0.000  0.000  0.000  0.000  0.000  0.000  0.000  0.000  0.000  0.000  0.000  0.000  0.000
   40  0.000  0.000  0.000  0.000  0.000  0.000  0.000  0.000  0.000  0.000  0.000  0.000  0.000  0.000  0.000  0.000  0.000
tot    0.001  0.013  0.009  0.008  0.001  0.003  0.001  0.001  0.001  0.047  0.147  0.135  0.355  0.033  0.086  0.130  0.970
```

The filled states of r²SCAN+U, per eV and atom, summed from VASP's projections with a Gaussian of standard deviation 0.15 eV, and the two spectra in barns per eV and atom, are below. Rows with next to no filled states are left out.

| Binding energy (eV) | O s | O p | Al s | Al p | Al d | Al f | Sc s | Sc p | Sc d | Sc f | Ce s | Ce p | Ce d | Ce f | At 1.5 keV | At 6 keV |
| --- | --- | --- | --- | --- | --- | --- | --- | --- | --- | --- | --- | --- | --- | --- | --- | --- |
| -0.4 | 0.000 | 0.000 | 0.000 | 0.000 | 0.000 | 0.000 | 0.000 | 0.000 | 0.000 | 0.000 | 0.000 | 0.000 | 0.000 | 0.002 | 19.6 | 0.0726 |
| -0.2 | 0.000 | 0.001 | 0.000 | 0.000 | 0.000 | 0.000 | 0.000 | 0.000 | 0.000 | 0.000 | 0.000 | 0.000 | 0.000 | 0.031 | 61.8 | 0.23 |
| 0.0 | 0.000 | 0.004 | 0.000 | 0.000 | 0.000 | 0.000 | 0.000 | 0.000 | 0.000 | 0.000 | 0.000 | 0.000 | 0.000 | 0.128 | 113 | 0.418 |
| 0.2 | 0.000 | 0.004 | 0.000 | 0.000 | 0.000 | 0.000 | 0.000 | 0.000 | 0.000 | 0.000 | 0.000 | 0.000 | 0.000 | 0.148 | 118 | 0.437 |
| 0.4 | 0.000 | 0.001 | 0.000 | 0.000 | 0.000 | 0.000 | 0.000 | 0.000 | 0.000 | 0.000 | 0.000 | 0.000 | 0.000 | 0.040 | 70.3 | 0.261 |
| 0.6 | 0.000 | 0.000 | 0.000 | 0.000 | 0.000 | 0.000 | 0.000 | 0.000 | 0.000 | 0.000 | 0.000 | 0.000 | 0.000 | 0.002 | 23.6 | 0.0875 |
| 1.2 | 0.000 | 0.011 | 0.000 | 0.000 | 0.000 | 0.000 | 0.000 | 0.000 | 0.000 | 0.000 | 0.000 | 0.000 | 0.000 | 0.000 | 8.84 | 0.159 |
| 1.4 | 0.000 | 0.118 | 0.000 | 0.001 | 0.002 | 0.001 | 0.000 | 0.001 | 0.002 | 0.001 | 0.000 | 0.002 | 0.001 | 0.001 | 27.1 | 0.503 |
| 1.6 | 0.001 | 0.365 | 0.000 | 0.002 | 0.007 | 0.003 | 0.001 | 0.003 | 0.007 | 0.005 | 0.000 | 0.006 | 0.003 | 0.004 | 54.8 | 1.04 |
| 1.8 | 0.001 | 0.542 | 0.001 | 0.004 | 0.011 | 0.005 | 0.001 | 0.006 | 0.012 | 0.008 | 0.000 | 0.009 | 0.006 | 0.006 | 80.4 | 1.52 |
| 2.0 | 0.002 | 0.620 | 0.001 | 0.006 | 0.014 | 0.007 | 0.002 | 0.009 | 0.018 | 0.008 | 0.001 | 0.009 | 0.006 | 0.006 | 95.1 | 1.76 |
| 2.2 | 0.002 | 0.637 | 0.002 | 0.008 | 0.016 | 0.007 | 0.002 | 0.010 | 0.020 | 0.007 | 0.001 | 0.008 | 0.006 | 0.006 | 100 | 1.81 |
| 2.4 | 0.002 | 0.594 | 0.002 | 0.009 | 0.018 | 0.007 | 0.002 | 0.011 | 0.019 | 0.006 | 0.001 | 0.008 | 0.007 | 0.006 | 102 | 1.82 |
| 2.6 | 0.002 | 0.588 | 0.002 | 0.013 | 0.021 | 0.006 | 0.002 | 0.012 | 0.019 | 0.006 | 0.000 | 0.008 | 0.009 | 0.006 | 104 | 1.85 |
| 2.8 | 0.002 | 0.601 | 0.003 | 0.017 | 0.024 | 0.005 | 0.003 | 0.014 | 0.022 | 0.007 | 0.001 | 0.007 | 0.011 | 0.005 | 106 | 1.88 |
| 3.0 | 0.003 | 0.599 | 0.003 | 0.019 | 0.026 | 0.005 | 0.003 | 0.015 | 0.028 | 0.006 | 0.001 | 0.006 | 0.013 | 0.004 | 106 | 1.86 |
| 3.2 | 0.003 | 0.576 | 0.003 | 0.020 | 0.026 | 0.004 | 0.004 | 0.015 | 0.036 | 0.005 | 0.001 | 0.005 | 0.012 | 0.003 | 104 | 1.79 |
| 3.4 | 0.003 | 0.550 | 0.003 | 0.022 | 0.025 | 0.004 | 0.004 | 0.013 | 0.045 | 0.005 | 0.001 | 0.005 | 0.012 | 0.002 | 101 | 1.73 |
| 3.6 | 0.003 | 0.567 | 0.003 | 0.025 | 0.025 | 0.003 | 0.004 | 0.011 | 0.056 | 0.004 | 0.002 | 0.005 | 0.012 | 0.002 | 97.8 | 1.71 |
| 3.8 | 0.003 | 0.513 | 0.003 | 0.027 | 0.022 | 0.003 | 0.005 | 0.009 | 0.053 | 0.003 | 0.003 | 0.004 | 0.010 | 0.002 | 90.5 | 1.63 |
| 4.0 | 0.003 | 0.395 | 0.003 | 0.029 | 0.016 | 0.002 | 0.006 | 0.007 | 0.037 | 0.002 | 0.002 | 0.003 | 0.007 | 0.001 | 81 | 1.49 |
| 4.2 | 0.003 | 0.357 | 0.004 | 0.035 | 0.013 | 0.002 | 0.008 | 0.007 | 0.030 | 0.002 | 0.001 | 0.003 | 0.006 | 0.001 | 76.8 | 1.45 |
| 4.4 | 0.004 | 0.372 | 0.006 | 0.042 | 0.013 | 0.001 | 0.009 | 0.008 | 0.029 | 0.002 | 0.001 | 0.003 | 0.006 | 0.001 | 79.9 | 1.54 |
| 4.6 | 0.004 | 0.396 | 0.008 | 0.049 | 0.012 | 0.001 | 0.010 | 0.010 | 0.028 | 0.002 | 0.001 | 0.004 | 0.006 | 0.001 | 85.4 | 1.68 |
| 4.8 | 0.004 | 0.408 | 0.009 | 0.057 | 0.011 | 0.001 | 0.010 | 0.010 | 0.027 | 0.002 | 0.001 | 0.004 | 0.007 | 0.001 | 86.1 | 1.68 |
| 5.0 | 0.004 | 0.366 | 0.009 | 0.056 | 0.009 | 0.001 | 0.009 | 0.009 | 0.024 | 0.001 | 0.001 | 0.003 | 0.007 | 0.001 | 77.1 | 1.48 |
| 5.2 | 0.003 | 0.245 | 0.010 | 0.038 | 0.005 | 0.001 | 0.006 | 0.006 | 0.016 | 0.001 | 0.000 | 0.002 | 0.005 | 0.000 | 61.5 | 1.18 |
| 5.4 | 0.003 | 0.141 | 0.016 | 0.017 | 0.003 | 0.001 | 0.003 | 0.003 | 0.009 | 0.001 | 0.000 | 0.001 | 0.003 | 0.000 | 50.4 | 1.01 |
| 5.6 | 0.004 | 0.138 | 0.028 | 0.012 | 0.003 | 0.001 | 0.003 | 0.003 | 0.009 | 0.001 | 0.000 | 0.001 | 0.002 | 0.000 | 48.8 | 1.05 |
| 5.8 | 0.005 | 0.149 | 0.035 | 0.011 | 0.003 | 0.002 | 0.004 | 0.003 | 0.010 | 0.001 | 0.000 | 0.001 | 0.002 | 0.000 | 49.8 | 1.12 |
| 6.0 | 0.004 | 0.119 | 0.032 | 0.009 | 0.002 | 0.001 | 0.004 | 0.002 | 0.007 | 0.000 | 0.000 | 0.001 | 0.001 | 0.000 | 47.4 | 1.08 |
| 6.2 | 0.003 | 0.104 | 0.034 | 0.007 | 0.002 | 0.002 | 0.002 | 0.001 | 0.004 | 0.000 | 0.000 | 0.000 | 0.001 | 0.000 | 44.4 | 1.02 |
| 6.4 | 0.003 | 0.095 | 0.034 | 0.006 | 0.002 | 0.002 | 0.001 | 0.001 | 0.003 | 0.000 | 0.000 | 0.000 | 0.001 | 0.000 | 43.6 | 1.01 |
| 6.6 | 0.003 | 0.106 | 0.042 | 0.007 | 0.002 | 0.002 | 0.001 | 0.001 | 0.003 | 0.000 | 0.000 | 0.001 | 0.002 | 0.000 | 42.2 | 0.983 |
| 6.8 | 0.003 | 0.089 | 0.036 | 0.006 | 0.001 | 0.002 | 0.001 | 0.001 | 0.002 | 0.000 | 0.000 | 0.000 | 0.001 | 0.000 | 33.9 | 0.793 |
| 7.0 | 0.001 | 0.033 | 0.013 | 0.002 | 0.000 | 0.001 | 0.000 | 0.000 | 0.001 | 0.000 | 0.000 | 0.000 | 0.000 | 0.000 | 19.3 | 0.452 |
| 7.2 | 0.000 | 0.004 | 0.002 | 0.000 | 0.000 | 0.000 | 0.000 | 0.000 | 0.000 | 0.000 | 0.000 | 0.000 | 0.000 | 0.000 | 7.13 | 0.167 |
| 14.6 | 0.000 | 0.000 | 0.000 | 0.000 | 0.000 | 0.000 | 0.000 | 0.000 | 0.000 | 0.000 | 0.000 | 0.001 | 0.000 | 0.000 | 26.9 | 1.28 |
| 14.8 | 0.005 | 0.000 | 0.000 | 0.000 | 0.000 | 0.000 | 0.000 | 0.000 | 0.000 | 0.000 | 0.000 | 0.022 | 0.000 | 0.000 | 103 | 4.87 |
| 15.0 | 0.023 | 0.002 | 0.001 | 0.001 | 0.001 | 0.000 | 0.000 | 0.000 | 0.000 | 0.000 | 0.000 | 0.110 | 0.000 | 0.000 | 260 | 12.4 |
| 15.2 | 0.049 | 0.005 | 0.002 | 0.002 | 0.001 | 0.000 | 0.000 | 0.001 | 0.001 | 0.000 | 0.000 | 0.249 | 0.000 | 0.000 | 467 | 22.3 |
| 15.4 | 0.067 | 0.007 | 0.002 | 0.003 | 0.002 | 0.001 | 0.000 | 0.001 | 0.001 | 0.000 | 0.000 | 0.385 | 0.000 | 0.000 | 619 | 29.7 |
| 15.6 | 0.055 | 0.006 | 0.002 | 0.002 | 0.002 | 0.000 | 0.000 | 0.001 | 0.001 | 0.000 | 0.000 | 0.357 | 0.000 | 0.000 | 630 | 30.5 |
| 15.8 | 0.038 | 0.005 | 0.001 | 0.002 | 0.001 | 0.000 | 0.000 | 0.001 | 0.000 | 0.000 | 0.000 | 0.296 | 0.000 | 0.000 | 520 | 25.3 |
| 16.0 | 0.023 | 0.003 | 0.001 | 0.001 | 0.001 | 0.000 | 0.000 | 0.000 | 0.000 | 0.000 | 0.000 | 0.195 | 0.000 | 0.000 | 340 | 16.6 |
| 16.2 | 0.005 | 0.001 | 0.000 | 0.000 | 0.000 | 0.000 | 0.000 | 0.000 | 0.000 | 0.000 | 0.000 | 0.042 | 0.000 | 0.000 | 157 | 7.65 |
| 16.4 | 0.000 | 0.000 | 0.000 | 0.000 | 0.000 | 0.000 | 0.000 | 0.000 | 0.000 | 0.000 | 0.000 | 0.002 | 0.000 | 0.000 | 45.4 | 2.22 |
| 17.8 | 0.022 | 0.000 | 0.000 | 0.001 | 0.000 | 0.000 | 0.000 | 0.001 | 0.000 | 0.000 | 0.000 | 0.000 | 0.000 | 0.000 | 100 | 2.03 |
| 18.0 | 0.207 | 0.001 | 0.002 | 0.007 | 0.004 | 0.001 | 0.001 | 0.007 | 0.003 | 0.001 | 0.001 | 0.002 | 0.001 | 0.000 | 249 | 5.11 |
| 18.2 | 0.422 | 0.002 | 0.004 | 0.015 | 0.008 | 0.002 | 0.002 | 0.014 | 0.007 | 0.003 | 0.001 | 0.007 | 0.002 | 0.000 | 398 | 8.37 |
| 18.4 | 0.358 | 0.001 | 0.003 | 0.013 | 0.007 | 0.001 | 0.002 | 0.010 | 0.006 | 0.002 | 0.000 | 0.020 | 0.001 | 0.000 | 495 | 10.8 |
| 18.6 | 0.461 | 0.002 | 0.003 | 0.018 | 0.010 | 0.002 | 0.002 | 0.013 | 0.005 | 0.002 | 0.000 | 0.040 | 0.001 | 0.000 | 582 | 13 |
| 18.8 | 0.580 | 0.001 | 0.005 | 0.023 | 0.013 | 0.002 | 0.002 | 0.014 | 0.008 | 0.002 | 0.001 | 0.033 | 0.001 | 0.000 | 642 | 14.4 |
| 19.0 | 0.534 | 0.001 | 0.008 | 0.020 | 0.011 | 0.002 | 0.003 | 0.011 | 0.008 | 0.002 | 0.001 | 0.030 | 0.001 | 0.000 | 619 | 13.9 |
| 19.2 | 0.417 | 0.001 | 0.010 | 0.014 | 0.008 | 0.002 | 0.004 | 0.007 | 0.005 | 0.001 | 0.001 | 0.031 | 0.001 | 0.000 | 523 | 12 |
| 19.4 | 0.285 | 0.001 | 0.011 | 0.009 | 0.005 | 0.002 | 0.003 | 0.003 | 0.002 | 0.000 | 0.000 | 0.028 | 0.000 | 0.000 | 419 | 9.88 |
| 19.6 | 0.239 | 0.001 | 0.015 | 0.007 | 0.003 | 0.002 | 0.002 | 0.002 | 0.001 | 0.000 | 0.000 | 0.027 | 0.000 | 0.000 | 354 | 8.58 |
| 19.8 | 0.263 | 0.001 | 0.021 | 0.006 | 0.003 | 0.003 | 0.001 | 0.002 | 0.001 | 0.000 | 0.000 | 0.030 | 0.000 | 0.000 | 309 | 7.58 |
| 20.0 | 0.188 | 0.001 | 0.016 | 0.003 | 0.002 | 0.002 | 0.001 | 0.001 | 0.000 | 0.000 | 0.001 | 0.021 | 0.000 | 0.000 | 224 | 5.5 |
| 20.2 | 0.045 | 0.000 | 0.004 | 0.001 | 0.000 | 0.001 | 0.000 | 0.000 | 0.000 | 0.000 | 0.000 | 0.005 | 0.000 | 0.000 | 111 | 2.73 |
| 20.4 | 0.003 | 0.000 | 0.000 | 0.000 | 0.000 | 0.000 | 0.000 | 0.000 | 0.000 | 0.000 | 0.000 | 0.000 | 0.000 | 0.000 | 33.8 | 0.834 |
| 27.4 | 0.000 | 0.000 | 0.000 | 0.000 | 0.000 | 0.000 | 0.000 | 0.003 | 0.000 | 0.000 | 0.000 | 0.000 | 0.000 | 0.000 | 108 | 1.43 |
| 27.6 | 0.001 | 0.000 | 0.000 | 0.000 | 0.000 | 0.000 | 0.000 | 0.099 | 0.000 | 0.000 | 0.000 | 0.000 | 0.000 | 0.000 | 419 | 5.56 |
| 27.8 | 0.006 | 0.002 | 0.000 | 0.000 | 0.000 | 0.000 | 0.000 | 0.717 | 0.000 | 0.000 | 0.000 | 0.000 | 0.000 | 0.000 | 930 | 12.3 |
| 28.0 | 0.013 | 0.003 | 0.000 | 0.000 | 0.000 | 0.000 | 0.000 | 1.226 | 0.000 | 0.000 | 0.000 | 0.000 | 0.000 | 0.000 | 1200 | 15.9 |
| 28.2 | 0.009 | 0.002 | 0.000 | 0.000 | 0.000 | 0.000 | 0.000 | 0.669 | 0.000 | 0.000 | 0.000 | 0.000 | 0.000 | 0.000 | 916 | 12.2 |
| 28.4 | 0.002 | 0.000 | 0.000 | 0.000 | 0.000 | 0.000 | 0.000 | 0.120 | 0.000 | 0.000 | 0.000 | 0.000 | 0.000 | 0.000 | 420 | 5.58 |
| 28.6 | 0.000 | 0.000 | 0.000 | 0.000 | 0.000 | 0.000 | 0.000 | 0.006 | 0.000 | 0.000 | 0.000 | 0.000 | 0.000 | 0.000 | 139 | 1.85 |
| 28.8 | 0.000 | 0.000 | 0.000 | 0.000 | 0.000 | 0.000 | 0.000 | 0.019 | 0.000 | 0.000 | 0.000 | 0.000 | 0.000 | 0.000 | 128 | 1.69 |
| 29.0 | 0.001 | 0.000 | 0.000 | 0.000 | 0.000 | 0.000 | 0.000 | 0.190 | 0.000 | 0.000 | 0.000 | 0.000 | 0.000 | 0.000 | 255 | 3.37 |
| 29.2 | 0.002 | 0.000 | 0.000 | 0.000 | 0.000 | 0.000 | 0.000 | 0.365 | 0.000 | 0.000 | 0.000 | 0.000 | 0.000 | 0.000 | 321 | 4.24 |
| 29.4 | 0.001 | 0.000 | 0.000 | 0.000 | 0.000 | 0.000 | 0.000 | 0.133 | 0.000 | 0.000 | 0.000 | 0.000 | 0.000 | 0.000 | 222 | 2.94 |
| 29.6 | 0.000 | 0.000 | 0.000 | 0.000 | 0.000 | 0.000 | 0.000 | 0.009 | 0.000 | 0.000 | 0.000 | 0.000 | 0.000 | 0.000 | 84.5 | 1.12 |
| 32.8 | 0.000 | 0.000 | 0.000 | 0.000 | 0.000 | 0.000 | 0.000 | 0.000 | 0.000 | 0.000 | 0.001 | 0.000 | 0.000 | 0.000 | 21.5 | 1.5 |
| 33.0 | 0.000 | 0.000 | 0.000 | 0.000 | 0.000 | 0.000 | 0.000 | 0.000 | 0.000 | 0.000 | 0.019 | 0.000 | 0.000 | 0.000 | 78.4 | 5.47 |
| 33.2 | 0.000 | 0.000 | 0.000 | 0.000 | 0.000 | 0.000 | 0.000 | 0.000 | 0.000 | 0.000 | 0.109 | 0.000 | 0.000 | 0.000 | 167 | 11.7 |
| 33.4 | 0.000 | 0.000 | 0.000 | 0.000 | 0.000 | 0.000 | 0.000 | 0.000 | 0.000 | 0.000 | 0.166 | 0.000 | 0.000 | 0.000 | 228 | 15.9 |
| 33.6 | 0.000 | 0.000 | 0.000 | 0.000 | 0.000 | 0.000 | 0.000 | 0.000 | 0.000 | 0.000 | 0.111 | 0.000 | 0.000 | 0.000 | 242 | 16.9 |
| 33.8 | 0.000 | 0.000 | 0.000 | 0.000 | 0.000 | 0.000 | 0.000 | 0.000 | 0.000 | 0.000 | 0.161 | 0.000 | 0.000 | 0.000 | 246 | 17.1 |
| 34.0 | 0.000 | 0.000 | 0.000 | 0.000 | 0.000 | 0.000 | 0.000 | 0.000 | 0.000 | 0.000 | 0.114 | 0.000 | 0.000 | 0.000 | 245 | 17.1 |

The peaks at 1.5 keV are below. A peak's place in LAK is the energy that has the same share of the electrons above it.

| Phase | Binding energy (eV) | In LAK (eV) | Height (b/eV per atom) | Made of |
| --- | --- | --- | --- | --- |
| S1 | 0.1 ± <0.1 | 0.1 | 124 | Ce f 99% |
| S1 | 2.9 ± 0.1 | 3.0 | 107 | O p 45%, Ce p 17%, Ce d 13% |
| S1 | 4.7 ± <0.1 | 4.7 | 86.8 | O p 37%, Ce p 12%, Al p 10% |
| S1 | 15.5 ± 0.2 | 15.7 | 643 | Ce p 90% |
| S1 | 18.9 ± 0.6 | 19.5 | 642 | O s 88% |
| S1 | 28.0 ± 0.4 | 28.4 | 1200 | Sc p 99% |
| S1 | 29.2 ± 0.4 | 29.6 | 321 | Sc p 100% |

### Al2O3, a competing phase

In r²SCAN, on a 8×7×6 mesh, the highest filled level is at 6.6350 eV. The settings and the last cycles are below, and then, as a sample of VASP's projections, those of the highest filled band at the first k-point. The atoms are 6 O, 4 Al, in that order.

```
ENCUT = 500
ISMEAR = 0
SIGMA = 0.03
METAGGA = R2SCAN
LORBIT = 1
RWIGS = 0.85 1.21

       N       E                     dE             d eps       ncg     rms          rms(c)
DAV:   5    -0.963256030706E+02    0.22458E-03   -0.32339E-03 18344   0.422E-01    0.256E-02
DAV:   6    -0.963256020122E+02    0.10584E-05   -0.65682E-05 13936   0.731E-02
   1 F= -.96325602E+02 E0= -.96325602E+02  d E =-.131246E-28

band    24 # energy    6.63500048 # occ.  2.00000000
ion      s     py     pz     px    dxy    dyz    dz2    dxz  x2-y2    tot
    1  0.000  0.000  0.124  0.000  0.000  0.000  0.000  0.000  0.000  0.124
    2  0.000  0.000  0.124  0.000  0.000  0.000  0.000  0.000  0.000  0.124
    3  0.000  0.000  0.124  0.000  0.000  0.000  0.000  0.000  0.000  0.124
    4  0.000  0.000  0.124  0.000  0.000  0.000  0.000  0.000  0.000  0.124
    5  0.000  0.000  0.124  0.000  0.000  0.000  0.000  0.000  0.000  0.124
    6  0.000  0.000  0.124  0.000  0.000  0.000  0.000  0.000  0.000  0.124
    7  0.003  0.000  0.007  0.000  0.000  0.000  0.002  0.000  0.000  0.012
    8  0.003  0.000  0.007  0.000  0.000  0.000  0.002  0.000  0.000  0.012
    9  0.003  0.000  0.007  0.000  0.000  0.000  0.002  0.000  0.000  0.012
   10  0.003  0.000  0.007  0.000  0.000  0.000  0.002  0.000  0.000  0.012
tot    0.012  0.001  0.770  0.001  0.000  0.000  0.009  0.000  0.000  0.793
```

In LAK, on a 8×7×6 mesh, the highest filled level is at 6.7394 eV. The settings and the last cycles are below, and then, as a sample of VASP's projections, those of the highest filled band at the first k-point. The atoms are 6 O, 4 Al, in that order.

```
ENCUT = 500
ISMEAR = 0
SIGMA = 0.03
METAGGA = LAK
LORBIT = 1
RWIGS = 0.85 1.21

       N       E                     dE             d eps       ncg     rms          rms(c)
DAV:   7    -0.727566080853E+02   -0.32474E-04   -0.38548E-05 12952   0.741E-02    0.768E-03
DAV:   8    -0.727566123543E+02   -0.42691E-05   -0.10487E-05 10200   0.249E-02
   1 F= -.72756612E+02 E0= -.72756612E+02  d E =-.250896E-13

band    24 # energy    6.73937947 # occ.  2.00000000
ion      s     py     pz     px    dxy    dyz    dz2    dxz  x2-y2    tot
    1  0.000  0.000  0.123  0.000  0.000  0.000  0.000  0.000  0.000  0.123
    2  0.000  0.000  0.123  0.000  0.000  0.000  0.000  0.000  0.000  0.123
    3  0.000  0.000  0.123  0.000  0.000  0.000  0.000  0.000  0.000  0.123
    4  0.000  0.000  0.124  0.000  0.000  0.000  0.000  0.000  0.000  0.124
    5  0.000  0.000  0.124  0.000  0.000  0.000  0.000  0.000  0.000  0.124
    6  0.000  0.000  0.123  0.000  0.000  0.000  0.000  0.000  0.000  0.123
    7  0.003  0.000  0.007  0.000  0.000  0.000  0.002  0.000  0.000  0.012
    8  0.003  0.000  0.007  0.000  0.000  0.000  0.002  0.000  0.000  0.012
    9  0.003  0.000  0.007  0.000  0.000  0.000  0.002  0.000  0.000  0.012
   10  0.003  0.000  0.007  0.000  0.000  0.000  0.002  0.000  0.000  0.012
tot    0.013  0.001  0.766  0.001  0.000  0.000  0.009  0.000  0.000  0.790
```

The filled states of r²SCAN, per eV and atom, summed from VASP's projections with a Gaussian of standard deviation 0.15 eV, and the two spectra in barns per eV and atom, are below. Rows with next to no filled states are left out.

| Binding energy (eV) | O s | O p | Al s | Al p | Al d | At 1.5 keV | At 6 keV |
| --- | --- | --- | --- | --- | --- | --- | --- |
| -0.2 | 0.000 | 0.016 | 0.000 | 0.000 | 0.000 | 6.09 | 0.0384 |
| 0.0 | 0.000 | 0.134 | 0.001 | 0.004 | 0.005 | 17.9 | 0.114 |
| 0.2 | 0.000 | 0.409 | 0.003 | 0.014 | 0.015 | 34.6 | 0.223 |
| 0.4 | 0.001 | 0.579 | 0.004 | 0.020 | 0.024 | 47.9 | 0.309 |
| 0.6 | 0.001 | 0.589 | 0.003 | 0.021 | 0.028 | 52.9 | 0.34 |
| 0.8 | 0.002 | 0.565 | 0.002 | 0.020 | 0.032 | 52.7 | 0.338 |
| 1.0 | 0.002 | 0.512 | 0.003 | 0.018 | 0.035 | 52.7 | 0.344 |
| 1.2 | 0.002 | 0.568 | 0.004 | 0.025 | 0.046 | 56.1 | 0.377 |
| 1.4 | 0.002 | 0.660 | 0.005 | 0.036 | 0.055 | 59.4 | 0.416 |
| 1.6 | 0.003 | 0.559 | 0.005 | 0.038 | 0.043 | 58.2 | 0.437 |
| 1.8 | 0.003 | 0.468 | 0.007 | 0.037 | 0.035 | 54.7 | 0.453 |
| 2.0 | 0.003 | 0.422 | 0.009 | 0.039 | 0.030 | 53.5 | 0.492 |
| 2.2 | 0.004 | 0.428 | 0.012 | 0.048 | 0.025 | 54.1 | 0.542 |
| 2.4 | 0.004 | 0.406 | 0.014 | 0.050 | 0.021 | 52.5 | 0.564 |
| 2.6 | 0.004 | 0.312 | 0.014 | 0.039 | 0.016 | 47.1 | 0.541 |
| 2.8 | 0.004 | 0.250 | 0.013 | 0.032 | 0.013 | 41 | 0.496 |
| 3.0 | 0.004 | 0.215 | 0.011 | 0.028 | 0.012 | 37 | 0.463 |
| 3.2 | 0.006 | 0.208 | 0.011 | 0.028 | 0.012 | 35.4 | 0.452 |
| 3.4 | 0.006 | 0.199 | 0.010 | 0.029 | 0.012 | 34.8 | 0.446 |
| 3.6 | 0.006 | 0.183 | 0.008 | 0.028 | 0.011 | 35.5 | 0.455 |
| 3.8 | 0.007 | 0.204 | 0.010 | 0.032 | 0.012 | 39.3 | 0.507 |
| 4.0 | 0.008 | 0.259 | 0.014 | 0.043 | 0.016 | 44.1 | 0.57 |
| 4.2 | 0.008 | 0.279 | 0.015 | 0.049 | 0.017 | 44.2 | 0.565 |
| 4.4 | 0.005 | 0.207 | 0.010 | 0.038 | 0.012 | 38.7 | 0.489 |
| 4.6 | 0.004 | 0.167 | 0.008 | 0.034 | 0.010 | 35.2 | 0.459 |
| 4.8 | 0.005 | 0.175 | 0.013 | 0.038 | 0.009 | 39 | 0.559 |
| 5.0 | 0.008 | 0.215 | 0.023 | 0.044 | 0.012 | 46.6 | 0.738 |
| 5.2 | 0.009 | 0.210 | 0.030 | 0.039 | 0.012 | 52 | 0.901 |
| 5.4 | 0.008 | 0.162 | 0.035 | 0.024 | 0.009 | 56.3 | 1.06 |
| 5.6 | 0.008 | 0.186 | 0.048 | 0.026 | 0.010 | 64.8 | 1.3 |
| 5.8 | 0.008 | 0.230 | 0.065 | 0.031 | 0.012 | 75.3 | 1.56 |
| 6.0 | 0.008 | 0.237 | 0.074 | 0.030 | 0.011 | 80 | 1.69 |
| 6.2 | 0.006 | 0.220 | 0.074 | 0.027 | 0.010 | 72.9 | 1.56 |
| 6.4 | 0.003 | 0.143 | 0.051 | 0.016 | 0.006 | 54.6 | 1.19 |
| 6.6 | 0.001 | 0.074 | 0.030 | 0.007 | 0.003 | 33.3 | 0.74 |
| 6.8 | 0.000 | 0.029 | 0.013 | 0.002 | 0.001 | 16.5 | 0.376 |
| 7.0 | 0.000 | 0.007 | 0.003 | 0.000 | 0.000 | 6.38 | 0.149 |
| 7.2 | 0.000 | 0.001 | 0.000 | 0.000 | 0.000 | 1.79 | 0.0424 |
| 16.8 | 0.001 | 0.000 | 0.000 | 0.000 | 0.000 | 31.3 | 0.611 |
| 17.0 | 0.032 | 0.000 | 0.000 | 0.001 | 0.002 | 135 | 2.64 |
| 17.2 | 0.280 | 0.000 | 0.002 | 0.008 | 0.015 | 350 | 6.84 |
| 17.4 | 0.641 | 0.000 | 0.006 | 0.021 | 0.030 | 580 | 11.3 |
| 17.6 | 0.687 | 0.001 | 0.008 | 0.030 | 0.026 | 680 | 13.3 |
| 17.8 | 0.588 | 0.001 | 0.008 | 0.035 | 0.015 | 632 | 12.3 |
| 18.0 | 0.463 | 0.001 | 0.008 | 0.032 | 0.008 | 510 | 9.97 |
| 18.2 | 0.311 | 0.001 | 0.009 | 0.022 | 0.004 | 376 | 7.35 |
| 18.4 | 0.207 | 0.001 | 0.008 | 0.014 | 0.003 | 272 | 5.35 |
| 18.6 | 0.171 | 0.001 | 0.010 | 0.011 | 0.002 | 221 | 4.35 |
| 18.8 | 0.177 | 0.001 | 0.013 | 0.010 | 0.002 | 205 | 4.07 |
| 19.0 | 0.177 | 0.001 | 0.016 | 0.009 | 0.002 | 195 | 3.88 |
| 19.2 | 0.149 | 0.001 | 0.016 | 0.007 | 0.001 | 172 | 3.44 |
| 19.4 | 0.115 | 0.001 | 0.014 | 0.004 | 0.001 | 141 | 2.83 |
| 19.6 | 0.090 | 0.000 | 0.012 | 0.003 | 0.000 | 110 | 2.22 |
| 19.8 | 0.067 | 0.000 | 0.010 | 0.002 | 0.000 | 82.1 | 1.67 |
| 20.0 | 0.046 | 0.000 | 0.008 | 0.001 | 0.000 | 55 | 1.12 |
| 20.2 | 0.020 | 0.000 | 0.004 | 0.000 | 0.000 | 29.7 | 0.607 |
| 20.4 | 0.004 | 0.000 | 0.001 | 0.000 | 0.000 | 11.6 | 0.237 |

The peaks at 1.5 keV are below. A peak's place in LAK is the energy that has the same share of the electrons above it.

| Phase | Binding energy (eV) | In LAK (eV) | Height (b/eV per atom) | Made of |
| --- | --- | --- | --- | --- |
| Al2O3 | 1.4 ± <0.1 | 1.4 | 59.4 | O p 81% |
| Al2O3 | 4.1 ± <0.1 | 4.1 | 45.1 | O p 45%, Al s 20%, O s 19%, Al p 16% |
| Al2O3 | 6.0 ± 0.1 | 5.9 | 80 | Al s 61%, O p 23%, O s 10% |
| Al2O3 | 17.6 ± 0.5 | 18.1 | 680 | O s 99% |

### Sc2O3, a competing phase

In r²SCAN, on a 4×4×4 mesh, the highest filled level is at 4.7235 eV. The settings and the last cycles are below, and then, as a sample of VASP's projections, those of the highest filled band at the first k-point. The atoms are 24 O, 16 Sc, in that order.

```
ENCUT = 500
ISMEAR = 0
SIGMA = 0.03
METAGGA = R2SCAN
LORBIT = 1
RWIGS = 0.85 1.45

       N       E                     dE             d eps       ncg     rms          rms(c)
DAV:   7    -0.520708822980E+03   -0.35302E-03   -0.39699E-03  5328   0.348E-01    0.662E-02
DAV:   8    -0.520708822161E+03    0.81901E-06   -0.36193E-04  3992   0.107E-01
   1 F= -.52070882E+03 E0= -.52070882E+03  d E =-.427949E-46

band   160 # energy    4.72353353 # occ.  2.00000000
ion      s     py     pz     px    dxy    dyz    dz2    dxz  x2-y2  fy3x2   fxyz   fyz2    fz3   fxz2   fzx2    fx3    tot
    1  0.000  0.015  0.028  0.018  0.000  0.000  0.000  0.000  0.000  0.000  0.000  0.000  0.000  0.000  0.000  0.000  0.061
    2  0.000  0.001  0.019  0.002  0.000  0.000  0.000  0.000  0.000  0.000  0.000  0.000  0.000  0.000  0.000  0.000  0.022
    3  0.000  0.012  0.014  0.005  0.000  0.000  0.000  0.000  0.000  0.000  0.000  0.000  0.000  0.000  0.000  0.000  0.031
    4  0.000  0.014  0.005  0.012  0.000  0.000  0.000  0.000  0.000  0.000  0.000  0.000  0.000  0.000  0.000  0.000  0.031
    5  0.000  0.000  0.002  0.003  0.000  0.000  0.000  0.000  0.000  0.000  0.000  0.000  0.000  0.000  0.000  0.000  0.006
    6  0.000  0.018  0.015  0.028  0.000  0.000  0.000  0.000  0.000  0.000  0.000  0.000  0.000  0.000  0.000  0.000  0.061
    7  0.000  0.028  0.018  0.015  0.000  0.000  0.000  0.000  0.000  0.000  0.000  0.000  0.000  0.000  0.000  0.000  0.061
    8  0.000  0.002  0.001  0.019  0.000  0.000  0.000  0.000  0.000  0.000  0.000  0.000  0.000  0.000  0.000  0.000  0.022
    9  0.000  0.002  0.003  0.000  0.000  0.000  0.000  0.000  0.000  0.000  0.000  0.000  0.000  0.000  0.000  0.000  0.006
   10  0.000  0.005  0.012  0.014  0.000  0.000  0.000  0.000  0.000  0.000  0.000  0.000  0.000  0.000  0.000  0.000  0.031
   11  0.000  0.003  0.000  0.002  0.000  0.000  0.000  0.000  0.000  0.000  0.000  0.000  0.000  0.000  0.000  0.000  0.006
   12  0.000  0.019  0.002  0.001  0.000  0.000  0.000  0.000  0.000  0.000  0.000  0.000  0.000  0.000  0.000  0.000  0.022
   13  0.000  0.015  0.028  0.018  0.000  0.000  0.000  0.000  0.000  0.000  0.000  0.000  0.000  0.000  0.000  0.000  0.061
   14  0.000  0.001  0.019  0.002  0.000  0.000  0.000  0.000  0.000  0.000  0.000  0.000  0.000  0.000  0.000  0.000  0.022
   15  0.000  0.012  0.014  0.005  0.000  0.000  0.000  0.000  0.000  0.000  0.000  0.000  0.000  0.000  0.000  0.000  0.031
   16  0.000  0.014  0.005  0.012  0.000  0.000  0.000  0.000  0.000  0.000  0.000  0.000  0.000  0.000  0.000  0.000  0.031
   17  0.000  0.000  0.002  0.003  0.000  0.000  0.000  0.000  0.000  0.000  0.000  0.000  0.000  0.000  0.000  0.000  0.006
   18  0.000  0.018  0.015  0.028  0.000  0.000  0.000  0.000  0.000  0.000  0.000  0.000  0.000  0.000  0.000  0.000  0.061
   19  0.000  0.028  0.018  0.015  0.000  0.000  0.000  0.000  0.000  0.000  0.000  0.000  0.000  0.000  0.000  0.000  0.061
   20  0.000  0.002  0.001  0.019  0.000  0.000  0.000  0.000  0.000  0.000  0.000  0.000  0.000  0.000  0.000  0.000  0.022
   21  0.000  0.002  0.003  0.000  0.000  0.000  0.000  0.000  0.000  0.000  0.000  0.000  0.000  0.000  0.000  0.000  0.006
   22  0.000  0.005  0.012  0.014  0.000  0.000  0.000  0.000  0.000  0.000  0.000  0.000  0.000  0.000  0.000  0.000  0.031
   23  0.000  0.003  0.000  0.002  0.000  0.000  0.000  0.000  0.000  0.000  0.000  0.000  0.000  0.000  0.000  0.000  0.006
   24  0.000  0.019  0.002  0.001  0.000  0.000  0.000  0.000  0.000  0.000  0.000  0.000  0.000  0.000  0.000  0.000  0.022
   25  0.000  0.000  0.001  0.000  0.000  0.000  0.000  0.000  0.000  0.001  0.000  0.000  0.000  0.001  0.000  0.000  0.004
   26  0.000  0.001  0.000  0.000  0.000  0.000  0.000  0.000  0.000  0.000  0.000  0.000  0.001  0.001  0.001  0.000  0.004
   27  0.000  0.000  0.000  0.000  0.000  0.000  0.000  0.000  0.000  0.000  0.002  0.000  0.000  0.000  0.000  0.000  0.003
   28  0.000  0.000  0.000  0.001  0.000  0.000  0.000  0.000  0.000  0.001  0.000  0.000  0.001  0.000  0.000  0.000  0.004
   29  0.000  0.000  0.000  0.000  0.002  0.000  0.000  0.000  0.000  0.000  0.001  0.000  0.000  0.000  0.000  0.000  0.004
   30  0.000  0.000  0.000  0.000  0.000  0.002  0.000  0.000  0.000  0.000  0.001  0.000  0.000  0.000  0.000  0.000  0.004
   31  0.000  0.001  0.000  0.002  0.000  0.000  0.000  0.000  0.000  0.001  0.001  0.001  0.000  0.000  0.000  0.000  0.008
   32  0.000  0.000  0.002  0.001  0.000  0.000  0.000  0.000  0.000  0.000  0.001  0.000  0.001  0.000  0.000  0.002  0.008
   33  0.000  0.000  0.000  0.000  0.000  0.000  0.000  0.002  0.000  0.000  0.001  0.000  0.000  0.000  0.000  0.000  0.004
   34  0.000  0.002  0.001  0.000  0.000  0.000  0.000  0.000  0.000  0.001  0.001  0.000  0.002  0.000  0.000  0.000  0.008
   35  0.000  0.000  0.000  0.000  0.002  0.000  0.000  0.000  0.000  0.000  0.001  0.000  0.000  0.000  0.000  0.000  0.004
   36  0.000  0.000  0.000  0.000  0.000  0.002  0.000  0.000  0.000  0.000  0.001  0.000  0.000  0.000  0.000  0.000  0.004
   37  0.000  0.001  0.000  0.002  0.000  0.000  0.000  0.000  0.000  0.001  0.001  0.001  0.000  0.000  0.000  0.000  0.008
   38  0.000  0.000  0.002  0.001  0.000  0.000  0.000  0.000  0.000  0.000  0.001  0.000  0.001  0.000  0.000  0.002  0.008
   39  0.000  0.000  0.000  0.000  0.000  0.000  0.000  0.002  0.000  0.000  0.001  0.000  0.000  0.000  0.000  0.000  0.004
   40  0.000  0.002  0.001  0.000  0.000  0.000  0.000  0.000  0.000  0.001  0.001  0.000  0.002  0.000  0.000  0.000  0.008
tot    0.001  0.246  0.246  0.246  0.005  0.005  0.001  0.005  0.001  0.005  0.017  0.004  0.008  0.004  0.002  0.006  0.802
```

In LAK, on a 4×4×4 mesh, the highest filled level is at 4.8929 eV. The settings and the last cycles are below, and then, as a sample of VASP's projections, those of the highest filled band at the first k-point. The atoms are 24 O, 16 Sc, in that order.

```
ENCUT = 500
ISMEAR = 0
SIGMA = 0.03
METAGGA = LAK
LORBIT = 1
RWIGS = 0.85 1.45

       N       E                     dE             d eps       ncg     rms          rms(c)
DAV:  10    -0.326047795467E+03   -0.84500E-04   -0.70890E-04  4352   0.130E-01    0.315E-02
DAV:  11    -0.326047785297E+03    0.10170E-04   -0.42115E-05  2448   0.928E-02
   1 F= -.32604779E+03 E0= -.32604779E+03  d E =-.182017E-46

band   160 # energy    4.89289715 # occ.  2.00000000
ion      s     py     pz     px    dxy    dyz    dz2    dxz  x2-y2  fy3x2   fxyz   fyz2    fz3   fxz2   fzx2    fx3    tot
    1  0.000  0.001  0.001  0.000  0.000  0.000  0.000  0.000  0.000  0.000  0.000  0.000  0.000  0.000  0.000  0.000  0.002
    2  0.000  0.002  0.010  0.001  0.000  0.000  0.000  0.000  0.000  0.000  0.000  0.000  0.000  0.000  0.000  0.000  0.013
    3  0.000  0.002  0.007  0.001  0.000  0.000  0.000  0.000  0.000  0.000  0.000  0.000  0.000  0.000  0.000  0.000  0.011
    4  0.000  0.012  0.022  0.020  0.000  0.000  0.000  0.000  0.000  0.000  0.000  0.000  0.000  0.000  0.000  0.000  0.054
    5  0.000  0.015  0.020  0.003  0.000  0.000  0.000  0.000  0.000  0.000  0.000  0.000  0.000  0.000  0.000  0.000  0.038
    6  0.000  0.007  0.013  0.004  0.000  0.000  0.000  0.000  0.000  0.000  0.000  0.000  0.000  0.000  0.000  0.000  0.024
    7  0.000  0.000  0.005  0.011  0.000  0.000  0.000  0.000  0.000  0.000  0.000  0.000  0.000  0.000  0.000  0.000  0.016
    8  0.000  0.027  0.023  0.007  0.000  0.000  0.000  0.000  0.000  0.000  0.000  0.000  0.000  0.000  0.000  0.000  0.058
    9  0.000  0.000  0.026  0.002  0.000  0.000  0.000  0.000  0.000  0.000  0.000  0.000  0.000  0.000  0.000  0.000  0.029
   10  0.000  0.016  0.007  0.000  0.000  0.000  0.000  0.000  0.000  0.000  0.000  0.000  0.000  0.000  0.000  0.000  0.023
   11  0.000  0.013  0.030  0.016  0.000  0.000  0.000  0.000  0.000  0.000  0.000  0.000  0.000  0.000  0.000  0.000  0.059
   12  0.000  0.001  0.016  0.013  0.000  0.000  0.000  0.000  0.000  0.000  0.000  0.000  0.000  0.000  0.000  0.000  0.030
   13  0.000  0.001  0.001  0.000  0.000  0.000  0.000  0.000  0.000  0.000  0.000  0.000  0.000  0.000  0.000  0.000  0.002
   14  0.000  0.002  0.010  0.001  0.000  0.000  0.000  0.000  0.000  0.000  0.000  0.000  0.000  0.000  0.000  0.000  0.013
   15  0.000  0.002  0.007  0.001  0.000  0.000  0.000  0.000  0.000  0.000  0.000  0.000  0.000  0.000  0.000  0.000  0.011
   16  0.000  0.012  0.022  0.020  0.000  0.000  0.000  0.000  0.000  0.000  0.000  0.000  0.000  0.000  0.000  0.000  0.054
   17  0.000  0.015  0.020  0.003  0.000  0.000  0.000  0.000  0.000  0.000  0.000  0.000  0.000  0.000  0.000  0.000  0.038
   18  0.000  0.007  0.013  0.004  0.000  0.000  0.000  0.000  0.000  0.000  0.000  0.000  0.000  0.000  0.000  0.000  0.024
   19  0.000  0.000  0.005  0.011  0.000  0.000  0.000  0.000  0.000  0.000  0.000  0.000  0.000  0.000  0.000  0.000  0.016
   20  0.000  0.027  0.023  0.007  0.000  0.000  0.000  0.000  0.000  0.000  0.000  0.000  0.000  0.000  0.000  0.000  0.058
   21  0.000  0.000  0.026  0.002  0.000  0.000  0.000  0.000  0.000  0.000  0.000  0.000  0.000  0.000  0.000  0.000  0.029
   22  0.000  0.016  0.007  0.000  0.000  0.000  0.000  0.000  0.000  0.000  0.000  0.000  0.000  0.000  0.000  0.000  0.023
   23  0.000  0.013  0.030  0.016  0.000  0.000  0.000  0.000  0.000  0.000  0.000  0.000  0.000  0.000  0.000  0.000  0.059
   24  0.000  0.001  0.016  0.013  0.000  0.000  0.000  0.000  0.000  0.000  0.000  0.000  0.000  0.000  0.000  0.000  0.030
   25  0.000  0.001  0.000  0.001  0.000  0.000  0.000  0.000  0.000  0.000  0.001  0.000  0.001  0.000  0.000  0.000  0.004
   26  0.000  0.000  0.001  0.000  0.000  0.000  0.000  0.000  0.000  0.001  0.000  0.000  0.000  0.001  0.000  0.000  0.004
   27  0.000  0.000  0.000  0.001  0.000  0.000  0.000  0.000  0.000  0.001  0.000  0.000  0.001  0.000  0.000  0.000  0.004
   28  0.000  0.000  0.000  0.000  0.000  0.000  0.000  0.000  0.000  0.000  0.002  0.000  0.000  0.000  0.000  0.000  0.003
   29  0.000  0.002  0.001  0.000  0.000  0.000  0.000  0.000  0.000  0.001  0.001  0.000  0.002  0.000  0.000  0.000  0.008
   30  0.000  0.000  0.002  0.001  0.000  0.001  0.000  0.000  0.000  0.000  0.001  0.000  0.001  0.000  0.000  0.001  0.007
   31  0.000  0.000  0.000  0.001  0.000  0.000  0.000  0.000  0.000  0.000  0.002  0.001  0.000  0.000  0.000  0.000  0.007
   32  0.000  0.000  0.000  0.000  0.000  0.002  0.000  0.000  0.000  0.000  0.001  0.000  0.000  0.000  0.000  0.000  0.004
   33  0.000  0.000  0.000  0.000  0.000  0.000  0.000  0.001  0.000  0.000  0.002  0.000  0.000  0.000  0.000  0.000  0.005
   34  0.000  0.000  0.000  0.000  0.002  0.000  0.000  0.000  0.000  0.000  0.001  0.000  0.001  0.000  0.000  0.000  0.004
   35  0.000  0.002  0.001  0.000  0.000  0.000  0.000  0.000  0.000  0.001  0.001  0.000  0.002  0.000  0.000  0.000  0.008
   36  0.000  0.000  0.002  0.001  0.000  0.001  0.000  0.000  0.000  0.000  0.001  0.000  0.001  0.000  0.000  0.001  0.007
   37  0.000  0.000  0.000  0.001  0.000  0.000  0.000  0.000  0.000  0.000  0.002  0.001  0.000  0.000  0.000  0.000  0.007
   38  0.000  0.000  0.000  0.000  0.000  0.002  0.000  0.000  0.000  0.000  0.001  0.000  0.000  0.000  0.000  0.000  0.004
   39  0.000  0.000  0.000  0.000  0.000  0.000  0.000  0.001  0.000  0.000  0.002  0.000  0.000  0.000  0.000  0.000  0.005
   40  0.000  0.000  0.000  0.000  0.002  0.000  0.000  0.000  0.000  0.000  0.001  0.000  0.001  0.000  0.000  0.000  0.004
tot    0.001  0.200  0.373  0.164  0.006  0.006  0.001  0.003  0.000  0.005  0.017  0.003  0.013  0.002  0.001  0.004  0.800
```

The filled states of r²SCAN, per eV and atom, summed from VASP's projections with a Gaussian of standard deviation 0.15 eV, and the two spectra in barns per eV and atom, are below. Rows with next to no filled states are left out.

| Binding energy (eV) | O s | O p | Sc s | Sc p | Sc d | Sc f | At 1.5 keV | At 6 keV |
| --- | --- | --- | --- | --- | --- | --- | --- | --- |
| -0.4 | 0.000 | 0.001 | 0.000 | 0.000 | 0.000 | 0.000 | 2.31 | 0.0175 |
| -0.2 | 0.000 | 0.031 | 0.000 | 0.001 | 0.001 | 0.002 | 9.11 | 0.0703 |
| 0.0 | 0.000 | 0.176 | 0.001 | 0.007 | 0.008 | 0.009 | 23.6 | 0.186 |
| 0.2 | 0.001 | 0.371 | 0.001 | 0.017 | 0.021 | 0.019 | 44.3 | 0.362 |
| 0.4 | 0.001 | 0.557 | 0.002 | 0.029 | 0.041 | 0.027 | 66.9 | 0.567 |
| 0.6 | 0.001 | 0.707 | 0.004 | 0.040 | 0.064 | 0.032 | 85.7 | 0.763 |
| 0.8 | 0.002 | 0.786 | 0.007 | 0.047 | 0.083 | 0.034 | 94.3 | 0.891 |
| 1.0 | 0.002 | 0.675 | 0.009 | 0.041 | 0.080 | 0.028 | 89.9 | 0.911 |
| 1.2 | 0.002 | 0.511 | 0.010 | 0.030 | 0.068 | 0.020 | 80.2 | 0.879 |
| 1.4 | 0.002 | 0.466 | 0.011 | 0.026 | 0.076 | 0.016 | 76.8 | 0.894 |
| 1.6 | 0.002 | 0.544 | 0.013 | 0.030 | 0.107 | 0.016 | 82.3 | 0.979 |
| 1.8 | 0.002 | 0.610 | 0.016 | 0.036 | 0.128 | 0.016 | 90.2 | 1.07 |
| 2.0 | 0.002 | 0.592 | 0.015 | 0.035 | 0.143 | 0.013 | 97.4 | 1.16 |
| 2.2 | 0.002 | 0.687 | 0.017 | 0.041 | 0.190 | 0.012 | 105 | 1.27 |
| 2.4 | 0.002 | 0.697 | 0.021 | 0.050 | 0.194 | 0.011 | 110 | 1.37 |
| 2.6 | 0.002 | 0.603 | 0.021 | 0.050 | 0.167 | 0.009 | 107 | 1.41 |
| 2.8 | 0.002 | 0.518 | 0.021 | 0.048 | 0.139 | 0.006 | 102 | 1.48 |
| 3.0 | 0.002 | 0.487 | 0.029 | 0.044 | 0.122 | 0.005 | 100 | 1.67 |
| 3.2 | 0.003 | 0.472 | 0.045 | 0.035 | 0.113 | 0.005 | 97.8 | 1.87 |
| 3.4 | 0.002 | 0.402 | 0.049 | 0.024 | 0.096 | 0.004 | 85 | 1.81 |
| 3.6 | 0.001 | 0.249 | 0.036 | 0.012 | 0.058 | 0.002 | 60.5 | 1.38 |
| 3.8 | 0.000 | 0.109 | 0.018 | 0.004 | 0.025 | 0.001 | 33.7 | 0.811 |
| 4.0 | 0.000 | 0.031 | 0.006 | 0.001 | 0.007 | 0.000 | 14.2 | 0.356 |
| 4.2 | 0.000 | 0.003 | 0.001 | 0.000 | 0.001 | 0.000 | 4.27 | 0.111 |
| 16.0 | 0.024 | 0.000 | 0.000 | 0.003 | 0.001 | 0.000 | 158 | 3.05 |
| 16.2 | 0.283 | 0.000 | 0.001 | 0.031 | 0.008 | 0.006 | 461 | 8.89 |
| 16.4 | 0.882 | 0.000 | 0.004 | 0.085 | 0.031 | 0.017 | 839 | 16.2 |
| 16.6 | 1.063 | 0.000 | 0.009 | 0.081 | 0.051 | 0.017 | 1030 | 20 |
| 16.8 | 0.873 | 0.000 | 0.015 | 0.051 | 0.049 | 0.010 | 941 | 18.4 |
| 17.0 | 0.605 | 0.000 | 0.020 | 0.031 | 0.031 | 0.005 | 692 | 13.7 |
| 17.2 | 0.311 | 0.000 | 0.017 | 0.016 | 0.011 | 0.002 | 424 | 8.48 |
| 17.4 | 0.143 | 0.000 | 0.011 | 0.006 | 0.002 | 0.001 | 222 | 4.52 |
| 17.6 | 0.067 | 0.000 | 0.007 | 0.002 | 0.000 | 0.000 | 104 | 2.15 |
| 17.8 | 0.021 | 0.000 | 0.002 | 0.000 | 0.000 | 0.000 | 42.1 | 0.879 |
| 18.0 | 0.002 | 0.000 | 0.000 | 0.000 | 0.000 | 0.000 | 13 | 0.274 |
| 25.8 | 0.000 | 0.000 | 0.000 | 0.001 | 0.000 | 0.000 | 131 | 1.74 |
| 26.0 | 0.000 | 0.000 | 0.000 | 0.062 | 0.000 | 0.000 | 682 | 9.02 |
| 26.2 | 0.001 | 0.002 | 0.000 | 0.957 | 0.000 | 0.000 | 2040 | 27 |
| 26.4 | 0.008 | 0.009 | 0.000 | 3.319 | 0.000 | 0.000 | 3660 | 48.5 |
| 26.6 | 0.027 | 0.009 | 0.000 | 3.566 | 0.000 | 0.000 | 4170 | 55.2 |
| 26.8 | 0.047 | 0.004 | 0.000 | 2.334 | 0.000 | 0.000 | 3240 | 43 |
| 27.0 | 0.028 | 0.001 | 0.000 | 0.993 | 0.000 | 0.000 | 1780 | 23.6 |
| 27.2 | 0.004 | 0.000 | 0.000 | 0.133 | 0.000 | 0.000 | 663 | 8.84 |
| 27.4 | 0.000 | 0.000 | 0.000 | 0.004 | 0.000 | 0.000 | 156 | 2.08 |

The peaks at 1.5 keV are below. A peak's place in LAK is the energy that has the same share of the electrons above it.

| Phase | Binding energy (eV) | In LAK (eV) | Height (b/eV per atom) | Made of |
| --- | --- | --- | --- | --- |
| Sc2O3 | 0.8 ± <0.1 | 0.8 | 94.3 | O p 61%, Sc p 26% |
| Sc2O3 | 2.4 ± <0.1 | 2.4 | 110 | O p 49%, Sc p 25%, Sc s 14%, Sc d 10% |
| Sc2O3 | 16.6 ± 0.5 | 17.1 | 1030 | O s 95% |
| Sc2O3 | 26.6 ± 0.4 | 27.0 | 4170 | Sc p 99% |

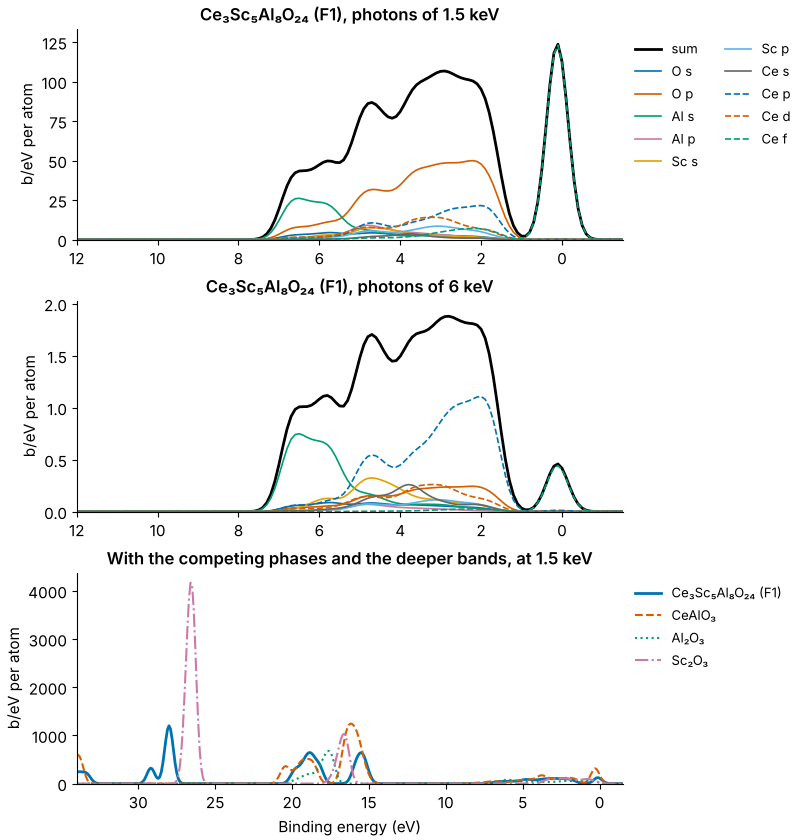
The valence photoemission of Ce3Sc5Al8O24 (F1) in r²SCAN+U without spin–orbit coupling, by orbital at two photon energies, and beside its competing phases. Each crystal's energies are counted from its own valence top, or Fermi level if it has no gap, and lines are drawn 0.6 eV wide. The first two panels are scaled to the upper band, so a deeper peak may run off them.

### Wall times

Each is the whole time from the start to the converged result. Like runs can differ several times over from one machine to another.

```
VASP, r²SCAN+U, valence states, Ce3Sc5Al8O24 (S1), 40 atoms, 500 eV, 4×4×3 k-points: 38.5 min on 60 virtual CPU cores (AMD EPYC)
VASP, LAK+U, valence states, Ce3Sc5Al8O24 (S1), 40 atoms, 500 eV, 4×4×3 k-points: 251.3 min on 16 virtual CPU cores (AMD EPYC)
VASP, r²SCAN, valence states, Al2O3, 10 atoms, 500 eV, 8×7×6 k-points: 1.2 min on 16 virtual CPU cores (AMD EPYC)
VASP, LAK, valence states, Al2O3, 10 atoms, 500 eV, 8×7×6 k-points: 1.4 min on 16 virtual CPU cores (Intel(R) Xeon(R) Processor)
VASP, r²SCAN, valence states, Sc2O3, 40 atoms, 500 eV, 4×4×4 k-points: 6.5 min on 16 virtual CPU cores (Intel(R) Xeon(R) Processor @ 2.80GHz)
VASP, LAK, valence states, Sc2O3, 40 atoms, 500 eV, 4×4×4 k-points: 5.7 min on 16 virtual CPU cores (AMD EPYC)
```

## Native point defects in polymorph F1 of Ce₃Sc₅Al₈O₂₄

### The set-up

The host is state F1-2, which belongs to polymorph F1. Its space group is P1, with 40 atoms in its smallest cell. Only one of the polymorph's orderings was used, and it stands for orderings with under 1% of the weight at 300 K.

Each defect is put in a supercell of 80 atoms, whose edges are 10.18, 10.63 and 10.66 Å and whose angles are 62.0°, 80.0° and 99.2°. A defect lies 10.18 Å from its nearest image. The supercell's vectors are the rows (−1, −1, 0), (−1, 1, 0) and (−1, 0, −1) in the small cell's. The cell is held at the perfect crystal's size and shape, as suits a dilute defect, and all the atoms move, with no symmetry imposed.

The energies are from VASP in r²SCAN+rVV10, with plane waves to 420 eV and lighter PAW datasets than the crystal's own relaxation had, as is usual for supercells. The supercell has one k-point, (0.230, −0.188, −0.333), chosen so that the waves of the shortest lattice vectors are small there, which is meant to average a defect level's dispersion. A second point, (0.230, 0.270, −0.083), is used to measure the error of that choice. VASP's output for the small cell, with these settings, ended as follows.

```
       N       E                     dE             d eps       ncg     rms          rms(c)
...
DAV:  37    -0.479454081673E+03   -0.12414E-03   -0.76070E-05 12180   0.310E-02    0.267E-02
DAV:  38    -0.479454176267E+03   -0.94594E-04   -0.45940E-05 10875   0.262E-02    0.261E-02
DAV:  39    -0.479454254624E+03   -0.78357E-04   -0.30975E-05 10065   0.223E-02    0.255E-02
DAV:  40    -0.479454347565E+03   -0.92941E-04   -0.31740E-05 10038   0.243E-02    0.242E-02
DAV:  41    -0.479454525972E+03   -0.17841E-03   -0.96561E-05 12801   0.383E-02    0.221E-02
DAV:  42    -0.479454707340E+03   -0.18137E-03   -0.14402E-04 13503   0.390E-02    0.231E-02
DAV:  43    -0.479454780320E+03   -0.72979E-04   -0.52473E-05 11370   0.245E-02    0.243E-02
DAV:  44    -0.479454790543E+03   -0.10224E-04   -0.12046E-05  8724   0.139E-02
   1 F= -.47945479E+03 E0= -.47945479E+03  d E =-.574114E-41  mag=     3.0001

  free  energy   TOTEN  =      -479.45479054 eV
  energy  without entropy=     -479.45479054  energy(sigma->0) =     -479.45479054
```

The perfect supercell's runs took 65 min of wall time on 16 CPU cores. VASP's last iterations for it, and its energy in eV, were these.

```
       N       E                     dE             d eps       ncg     rms          rms(c)
...
DAV:   6    -0.958966673484E+03    0.16522E-02   -0.17630E-02  1848   0.378E-01    0.500E-01
DAV:   7    -0.958963735452E+03    0.29380E-02   -0.16795E-02  1608   0.414E-01    0.251E-01
DAV:   8    -0.958963656479E+03    0.78973E-04   -0.79097E-03  1520   0.243E-01    0.145E-01
DAV:   9    -0.958963603930E+03    0.52550E-04   -0.19107E-03  1120   0.182E-01    0.111E-01
DAV:  10    -0.958964078032E+03   -0.47410E-03   -0.71836E-03  1400   0.271E-01    0.137E-01
DAV:  11    -0.958964106225E+03   -0.28193E-04   -0.13973E-03  1104   0.124E-01
   1 F= -.95896411E+03 E0= -.95896411E+03  d E =-.110733E-50  mag=     2.0000

  free  energy   TOTEN  =      -958.96410622 eV
  energy  without entropy=     -958.96410622  energy(sigma->0) =     -958.96410622
```

With the second sampling of k, which measures the error of the first, it gave this.

```
   1 F= -.95867966E+03 E0= -.95867966E+03  d E =-.424646E-40  mag=     2.0000
```

That is +0.284 eV from the first, where the median for the defects' cells is +0.024 eV. The run started afresh, and probably found another filling of the shell with U. So the error bars take −958.9641 + (0.0244) = −958.9397 eV in its place.

Its levels round the gap, in eV, were these.

```
 spin component 1
 k-point     1 :       0.2300   -0.1880   -0.3330
  band No.  band energies     occupation
    255       3.2253      1.00000
    256       3.2570      1.00000
    257       4.2916      1.00000
    258       4.2987      1.00000
    259       4.3678      1.00000
    260       4.3890      1.00000
    261       8.2358      0.00000
    262       8.2844      0.00000
    263       8.3392      0.00000
    264       8.3621      0.00000
    265       8.3997      0.00000
    266       8.4632      0.00000
 spin component 2
 k-point     1 :       0.2300   -0.1880   -0.3330
  band No.  band energies     occupation
    253       3.1352      1.00000
    254       3.1475      1.00000
    255       3.2166      1.00000
    256       3.2545      1.00000
    257       4.7964      1.00000
    258       4.8040      1.00000
    259       8.2192      0.00000
    260       8.2809      0.00000
    261       8.3382      0.00000
    262       8.3557      0.00000
    263       8.3917      0.00000
    264       8.4433      0.00000
```

It printed this electrostatic potential at each atom, as an electron's energy in eV. Its atoms are O 1 to 48, Al 49 to 64, Sc 65 to 74 and Ce 75 to 80.

```
       1 -73.2647       2 -73.7033       3 -72.7723       4 -73.2800       5 -72.8545
       6 -73.5558       7 -73.3138       8 -72.8373       9 -73.4383      10 -72.7840
      11 -73.6674      12 -73.3215      13 -73.6021      14 -73.3492      15 -73.1013
      16 -73.2268      17 -72.8194      18 -73.3860      19 -73.3039      20 -72.9314
      21 -73.4312      22 -72.9836      23 -73.2650      24 -73.6541      25 -73.2812
      26 -73.6774      27 -72.7646      28 -73.3269      29 -72.8504      30 -73.5271
      31 -73.3034      32 -72.8511      33 -73.4134      34 -72.7942      35 -73.6858
      36 -73.3660      37 -73.6171      38 -73.3561      39 -73.0926      40 -73.2327
      41 -72.8299      42 -73.3921      43 -73.3016      44 -72.9246      45 -73.4258
      46 -72.9627      47 -73.2726      48 -73.6265      49 -76.7251      50 -76.6696
      51 -76.7194      52 -76.7819      53 -76.4588      54 -76.5038      55 -76.6027
      56 -76.4492      57 -76.7414      58 -76.6774      59 -76.6977      60 -76.7695
      61 -76.4576      62 -76.5109      63 -76.6111      64 -76.4680      65 -49.2361
      66 -49.2784      67 -50.1795      68 -49.1696      69 -50.1279      70 -49.2131
      71 -49.2657      72 -50.1747      73 -49.1809      74 -50.1294      75 -82.6940
      76 -82.1422      77 -82.8072      78 -82.6820      79 -82.1509      80 -82.8163
```

With these settings the largest force in the small cell was 0.418 eV/Å, so its atoms were relaxed again, which left 0.037 eV/Å on a 4×3×3 mesh. All the work on the small cell took 32 min of wall time on 60 CPU cores. The perfect supercell's energy is −958.9641 eV, or −11.9871 eV per atom, against −479.4548/40 = −11.9864 from the small cell on that mesh. Defects are compared with the perfect supercell. With the median in place of its second sampling, the error bars miss any error of sampling that all the defects share. The ions' moments start with 2 Ce up and 1 Ce down in the cell of 40 atoms, an order taken from the study of its magnetism. A Hubbard term is added, with U − J = 4.3 eV on the f shell of Ce (fitted to give HSE06's gap), in the crystal and in every phase that holds that element.

A defect's formation energy is

E_f = E_defect − E_perfect + E_corr − Σ n_i μ_i + q (E_v + E_F),

where n_i atoms of element i are added from a reservoir at the chemical potential μ_i, q is the defect's charge, E_v is the top of the valence band, E_F is the Fermi level above it, and E_corr removes what the charge owes to the cell's finite size. The sections that follow find each term.

### The band edges and the screening

These are the small cell's levels, in eV, at the k-points that hold the valence band's top and the conduction band's bottom.

```
 spin component 1
 k-point    18 :       0.5000   -0.3333    0.3333
  band No.  band energies     occupation
    128       3.2977      1.00000
    129       4.2585      1.00000
    130       4.3761      1.00000
    131       4.8073      1.00000
    132       8.2493      0.00000
    133       8.3124      0.00000
    134       8.4622      0.00000

 spin component 1
 k-point    16 :       0.0000   -0.3333    0.3333
  band No.  band energies     occupation
    129       4.2720      1.00000
    130       4.3843      1.00000
    131       4.8059      1.00000
    132       8.2098      0.00000
    133       8.3078      0.00000
    134       8.3378      0.00000
    135       8.5318      0.00000
```

In the small cell the valence band's top is at 4.807 eV and the conduction band's bottom at 8.210 eV, from the cell's mean electrostatic potential. That is a gap of 3.40 eV with the Hubbard term, against 0.64 eV with the fuller PAW datasets and cutoff of the crystal's own relaxation and no such term, where the spins were also parallel.

The edges aren't shifted to a hybrid functional's here, so E_v = 4.807 eV and the gap of 3.40 eV are those of r²SCAN+rVV10+U. The calculation of the optical properties, which has its error bar, gave this polymorph an HSE06 gap of 3.47 eV, which is about the same, as is to be expected of a U that was fitted to such a gap.

In the supercell the valence top is a level on one or two Ce ions, presumably of their f shell. So the holes that are called free below sit on such ions and would hop between them, and a band's count of states is only a rough guide to their number.

A charged defect is screened by both the electrons and the relaxed ions, so its correction needs the static permittivity.

DFT gave this polymorph's dielectric response for other orderings, so its mean over directions stands in for the tensor, and its principal values are 13.3, 13.3 and 13.3.

| Static permittivity | x | y | z |
|---|---|---|---|
| x | 13.30 | 0.00 | 0.00 |
| y | 0.00 | 13.30 | 0.00 |
| z | 0.00 | 0.00 | 13.30 |

### The chemical potentials

The potentials must add up to the crystal's energy, and mustn't be so high that another phase would grow instead. From the competing phases that the structure search had relaxed in its learned potential, those that bound this region were picked, with the pure elements, and calculated with the supercells' settings. Each takes the form that that potential puts lowest at 0 K, or a nearly equal one, so molecular elements are solids or lone molecules with no thermal energy. A U suits ions and not metals, so the pure metals that have one, and their alloys, may be far too high, the more so if they ran without moments. That shifts their Δμ and every value against the pure elements, but cancels under any condition that those phases don't bound. A phase whose cell had already been relaxed in DFT, for the crystal's stability, keeps that cell, and only its atoms move.

VASP's last line for each phase is this, with the cell that it's for.

```
Ce2Al6          1 F= -.10154760E+03 E0= -.10152707E+03  d E =-.410487E-01  mag=     1.0311
Ce1O2           1 F= -.51890474E+02 E0= -.51890474E+02  d E =-.268214E-54
O6Al4           1 F= -.95180504E+02 E0= -.95180504E+02  d E =-.672310E-20
Sc1Al3          1 F= -.33057261E+02 E0= -.33054102E+02  d E =-.631635E-02
O24Sc16         1 F= -.47180539E+03 E0= -.47180539E+03  d E =-.352647E-14
Sc2             1 F= -.22176617E+02 E0= -.22167496E+02  d E =-.182422E-01
Al1             1 F= -.66687393E+01 E0= -.66677537E+01  d E =-.197128E-02
Ce2             1 F= -.57862561E+02 E0= -.57856238E+02  d E =-.126452E-01
O2              1 F= -.11352063E+02 E0= -.11352063E+02  d E =-.307837E-23  mag=     2.0000
```

A phase's energy is its E0 over its atoms, and its formation energy is that less the pure elements' in the same proportions. For the crystal that is −11.9864 − (0.0750 × (−28.9281) + 0.1250 × (−11.0837) + 0.2000 × (−6.6678) + 0.6000 × (−5.6760)) = −3.692 eV per atom.

| Phase | Space group | Energy (eV/atom) | Formation energy (eV/atom) | In the learned potential | Source |
|---|---|---|---|---|---|
| CeAl₃ | P6_3/mmc | −12.6909 | −0.458 | −0.490 | DFT |
| CeO₂ | Fm-3m | −17.2968 | −3.870 | −3.778 | DFT |
| Al₂O₃ | R-3c | −9.5181 | −3.445 | −3.459 | DFT |
| ScAl₃ | Pm-3m | −8.2635 | −0.492 | −0.457 | DFT |
| Sc₂O₃ | Ia-3 | −11.7951 | −3.956 | −3.936 | DFT |
| Sc | P6_3/mmc | −11.0837 | 0.000 | 0.000 | DFT |
| Al | Fm-3m | −6.6678 | 0.000 | 0.000 | DFT |
| Ce | C2/m | −28.9281 | 0.000 | 0.000 | DFT |
| O | a lone molecule | −5.6760 | 0.000 | 0.000 | DFT |
| Ce₃Sc₅Al₈O₂₄ | P1 | −11.9864 | −3.692 |  | DFT |

A choice has to be made, and the one made here is to raise every other phase by those 92 meV per atom. The crystal then just touches that mixture, and the potentials can move only as far as the mixture's own can. This describes a metastable crystal that is kept from splitting, and a potential can exceed its pure element's by that much.

Writing Δμ for a potential less the pure element's, the crystal requires 0.0750 Δμ(Ce) + 0.1250 Δμ(Sc) + 0.2000 Δμ(Al) + 0.6000 Δμ(O) = −3.692 eV. The region's corners are these, in eV.

| Δμ(Ce) | Δμ(Sc) | Δμ(Al) | Δμ(O) | Phases that it touches |
|---|---|---|---|---|

Two conditions are followed in full, each the mean of the corners at one extreme.

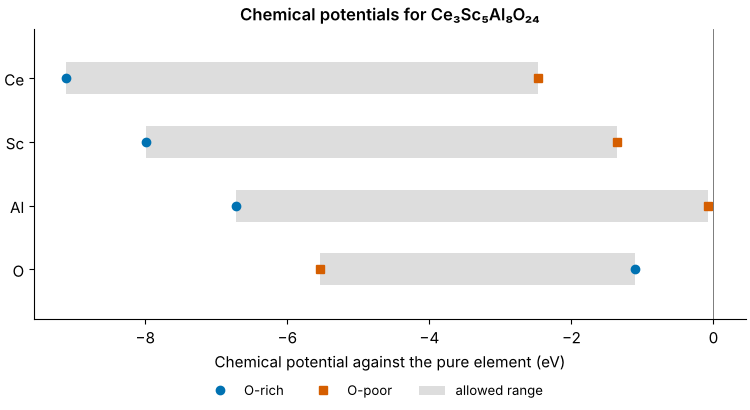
The range over which each element's chemical potential can vary, and its values under the two conditions that are used. The ranges aren't independent, since the potentials must add up to the crystal's own energy.

### Choosing each defect's site

The small cell has 40 distinct sites, and the widest corners of the atoms' Voronoi cells give 8 distinct voids. Its vectors are (6.744, 0.000, 0.006), (−0.343, 7.918, 0.002) and (−1.405, −1.944, 9.016) Å.

| Site | Fractional coordinates | In the small cell | Nearest atom (Å) |
|---|---|---|---|
| Ce1 | 0.811 0.208 0.018 | 1 |  |
| Ce2 | 0.602 0.583 0.182 | 1 |  |
| Ce3 | 0.180 0.777 0.970 | 1 |  |
| Sc1 | 0.401 0.415 0.818 | 1 |  |
| Sc2 | 0.405 0.935 0.335 | 1 |  |
| Sc3 | 0.814 0.742 0.534 | 1 |  |
| Sc4 | 0.591 0.073 0.666 | 1 |  |
| Sc5 | 0.211 0.274 0.481 | 1 |  |
| Al1 | 0.308 0.197 0.092 | 1 |  |
| Al2 | 0.117 0.038 0.740 | 1 |  |
| Al3 | 0.887 0.975 0.265 | 1 |  |
| Al4 | 0.692 0.794 0.901 | 1 |  |
| Al5 | 0.294 0.695 0.580 | 1 |  |
| Al6 | 0.118 0.542 0.254 | 1 |  |
| Al7 | 0.894 0.450 0.747 | 1 |  |
| Al8 | 0.719 0.307 0.428 | 1 |  |
| O1 | 0.188 0.824 0.720 | 1 |  |
| O2 | 0.117 0.106 0.935 | 1 |  |
| O3 | 0.125 0.478 0.864 | 1 |  |
| O4 | 0.478 0.319 0.022 | 1 |  |
| O5 | 0.609 0.982 0.853 | 1 |  |
| O6 | 0.290 0.172 0.681 | 1 |  |
| O7 | 0.724 0.849 0.339 | 1 |  |
| O8 | 0.391 0.008 0.140 | 1 |  |
| O9 | 0.505 0.660 0.941 | 1 |  |
| O10 | 0.901 0.501 0.124 | 1 |  |
| O11 | 0.868 0.880 0.071 | 1 |  |
| O12 | 0.803 0.185 0.272 | 1 |  |
| O13 | 0.224 0.337 0.247 | 1 |  |
| O14 | 0.080 0.640 0.436 | 1 |  |
| O15 | 0.131 0.019 0.368 | 1 |  |
| O16 | 0.485 0.828 0.536 | 1 |  |
| O17 | 0.663 0.516 0.413 | 1 |  |
| O18 | 0.283 0.694 0.207 | 1 |  |
| O19 | 0.700 0.322 0.792 | 1 |  |
| O20 | 0.357 0.495 0.619 | 1 |  |
| O21 | 0.518 0.178 0.467 | 1 |  |
| O22 | 0.872 0.000 0.642 | 1 |  |
| O23 | 0.936 0.346 0.568 | 1 |  |
| O24 | 0.816 0.669 0.763 | 1 |  |
| void 1 | 0.039 0.112 0.144 | 1 | 2.06 |
| void 2 | 0.243 0.457 0.072 | 1 | 2.02 |
| void 3 | 0.770 0.554 0.931 | 1 | 2.02 |
| void 4 | 0.083 0.893 0.528 | 1 | 2.01 |
| void 5 | 0.538 0.326 0.241 | 1 | 2.01 |
| void 6 | 0.921 0.641 0.969 | 1 | 2.01 |
| void 7 | 0.386 0.600 0.386 | 1 | 2.01 |
| void 8 | 0.029 0.597 0.632 | 1 | 2.01 |

Every vacancy, interstitial and antisite was first relaxed, shaken and neutral, in the potential PET-OMat, with the far atoms held, and the lowest site of each kind went on to DFT. Cations and anions were put on one another's sites only where their electronegativities are close. Such a potential knows no charge states, so a charged defect may prefer another site. The table gives the energy that it returned for each, in eV, with a star where the relaxation hadn't ended. The perfect supercell's was −651.833.

| Defect | Sites | Chosen |
|---|---|---|
| Ce vacancy | Ce1 −641.654; Ce2 −642.095; Ce3 −641.198 | Ce2 |
| Ce interstitial | void 1 −652.411; void 2 −651.427; void 3 −651.615; void 4 −652.072; void 5 −651.703; void 6 −651.533; void 7 −651.533*; void 8 −650.081 | void 1 |
| Ce-on-Sc antisite | Sc1 −649.720; Sc2 −649.677; Sc3 −651.031; Sc4 −649.473; Sc5 −650.957 | Sc3 |
| Ce-on-Al antisite | Al1 −652.862; Al2 −652.411; Al3 −652.454; Al4 −652.589; Al5 −652.183; Al6 −652.351; Al7 −652.549; Al8 −652.091 | Al1 |
| Sc vacancy | Sc1 −640.872; Sc2 −641.058; Sc3 −640.893; Sc4 −640.777; Sc5 −640.384 | Sc2 |
| Sc interstitial | void 1 −652.379; void 2 −654.089; void 3 −653.856; void 4 −654.339; void 5 −653.362; void 6 −653.863; void 7 −653.838; void 8 −652.984 | void 4 |
| Sc-on-Ce antisite | Ce1 −652.564; Ce2 −653.716; Ce3 −652.192 | Ce2 |
| Sc-on-Al antisite | Al1 −654.830; Al2 −654.647; Al3 −654.697; Al4 −654.749; Al5 −654.601; Al6 −654.586; Al7 −654.721; Al8 −654.549 | Al1 |
| Al vacancy | Al1 −645.261; Al2 −644.312; Al3 −644.704; Al4 −645.261; Al5 −643.586; Al6 −644.749; Al7 −644.298; Al8 −643.981 | Al4 |
| Al interstitial | void 1 −650.460*; void 2 −650.719; void 3 −650.884; void 4 −651.059; void 5 −649.418; void 6 −651.077; void 7 −651.167; void 8 −649.705 | void 7 |
| Al-on-Ce antisite | Ce1 −647.697; Ce2 −649.409; Ce3 −647.181 | Ce2 |
| Al-on-Sc antisite | Sc1 −647.741; Sc2 −647.823; Sc3 −647.058; Sc4 −647.874; Sc5 −647.192 | Sc4 |
| O vacancy | O1 −640.916; O2 −640.640; O3 −640.766; O4 −640.648; O5 −640.856; O6 −640.535; O7 −640.699; O8 −640.803; O9 −640.629; O10 −640.999; O11 −640.593; O12 −640.913; O13 −640.751; O14 −641.024; O15 −640.678; O16 −640.518; O17 −640.813; O18 −640.595; O19 −640.460; O20 −640.663; O21 −640.424; O22 −640.762; O23 −640.937; O24 −640.709 | O14 |
| O interstitial | void 1 −659.081; void 2 −658.308; void 3 −658.753; void 4 −658.830; void 5 −659.472; void 6 −658.717; void 7 −659.178; void 8 −658.265 | void 5 |

Together these 104 relaxations took 2 min of wall time on 60 CPU cores.

### How a charged supercell is read

A charged supercell has a neutralising background, and its charge meets its own images. The correction is that of Kumagai and Oba: the energy of a point charge's lattice in the permittivity above is taken away, and so is q times the constant by which the potential at the far atoms differs from that point charge's. The scatter about that constant, to which strain, shifted layers and any carrier held far from the defect also add, goes into the error bar. One thing is added to their method. A host atom whose potential misses the far atoms' median by over 1.5 V, and five times their median miss, has usually changed its charge or its bonds. So it and its nearest neighbours aren't counted among the far atoms.

Each defect's orbitals are measured from the perfect supercell's highest filled level, 4.804 eV, after aligning the two cells' mean potentials. Those well inside its gap, which ends at 3.41 eV on this scale, are listed, with the last filled and first empty ones. That highest level isn't E_v, since the supercell's one k-point misses the true band edges. In the same functional those lie at 0.00 and 3.41 eV on this scale. Atoms are numbered as in each supercell.

An orbital spans 1/Σw² atoms, where w are its shares in the atoms' spheres. The perfect supercell's highest filled and lowest empty orbitals span 1 and 12.6. A carrier counts as gone to a band if its orbital spans over 40% as many atoms as that band's, and lies no more than 0.35 eV into the gap from it. If the orbital closely resembles the band's own, twice that depth is allowed. An orbital that spans at most 12 atoms, and is centred within 3.2 Å of the defect, always counts as the defect's own. So does one that is mostly on a single ion, or whose band's edge is itself a level of single ions.

### The defects, one by one

Each energy's error bar adds these in quadrature, in this order: its change with the second sampling of k, the charge times the scatter of the far atoms' potentials, and the energy that the optimiser still expected to gain, or that of the last three steps where a large force was left. The sum goes up to the next 0.01 eV, unless it's within 0.003 eV of the one below, and is never under 0.01 eV. In VASP's lines F is the free energy and E0 the energy without smearing, which is the one used, and the count of steps starts again whenever the program did. Each defect's first charges were guessed from its ions' nominal charges or valence electrons, and go up to three steps towards neutral or just past it. The cheaper defects at least got a further charge where the last was stable and wouldn't repel another carrier, or lost a carrier to a band, and some a second start where two charges had relaxed to different structures. A transition level's error bar is found in the same way, from the difference of its two states' changes with k and from their other parts, over the change of charge.

The nominal charges, +3 for Ce, +3 for Sc, +3 for Al and −2 for O, balance the formula and choose the charges and dopants that are tried. They needn't be the ions' real ones.

#### The Ce vacancy, on site Ce2

##### Charge 0

VASP printed this energy after each step of the relaxation, in eV, and then these last iterations.

```
   1 F= -.91692363E+03 E0= -.91692363E+03  d E =-.296855E-11  mag=     1.9905
   1 F= -.91655310E+03 E0= -.91655310E+03  d E =-.916553E+03  mag=     1.9996
   2 F= -.91815165E+03 E0= -.91815165E+03  d E =-.918152E+03  mag=     2.0006
   3 F= -.91766175E+03 E0= -.91766175E+03  d E =-.917662E+03  mag=     1.9999
   4 F= -.91852837E+03 E0= -.91852837E+03  d E =-.918528E+03  mag=     2.0001
   5 F= -.91836016E+03 E0= -.91836016E+03  d E =-.918360E+03  mag=     2.0002
   6 F= -.91856767E+03 E0= -.91856767E+03  d E =-.918568E+03  mag=     2.0001
   7 F= -.91855455E+03 E0= -.91855455E+03  d E =-.918555E+03  mag=     2.0000
   8 F= -.91859436E+03 E0= -.91859436E+03  d E =-.918594E+03  mag=     2.0001
   9 F= -.91858180E+03 E0= -.91858180E+03  d E =-.918582E+03  mag=     1.9996
  10 F= -.91861113E+03 E0= -.91861113E+03  d E =-.918611E+03  mag=     1.9999
  11 F= -.91858794E+03 E0= -.91858794E+03  d E =-.918588E+03  mag=     2.0000
  12 F= -.91861599E+03 E0= -.91861599E+03  d E =-.918616E+03  mag=     2.0000
  13 F= -.91861287E+03 E0= -.91861287E+03  d E =-.918613E+03  mag=     2.0001
  14 F= -.91862063E+03 E0= -.91862063E+03  d E =-.918621E+03  mag=     2.0001
  15 F= -.91861460E+03 E0= -.91861460E+03  d E =-.918615E+03  mag=     2.0000
  16 F= -.91862251E+03 E0= -.91862251E+03  d E =-.918623E+03  mag=     2.0000
  17 F= -.91861869E+03 E0= -.91861869E+03  d E =-.918619E+03  mag=     2.0000
  18 F= -.91862404E+03 E0= -.91862404E+03  d E =-.918624E+03  mag=     2.0001
  19 F= -.91862044E+03 E0= -.91862044E+03  d E =-.918620E+03  mag=     2.0000
  20 F= -.91862410E+03 E0= -.91862410E+03  d E =-.918624E+03  mag=     2.0001
  21 F= -.91861888E+03 E0= -.91861888E+03  d E =-.918619E+03  mag=     2.0000
   1 F= -.91861928E+03 E0= -.91861928E+03  d E =-.970601E-33  mag=     2.0000

       N       E                     dE             d eps       ncg     rms          rms(c)
DAV:   1    -0.918619186119E+03   -0.91862E+03   -0.95154E-04   724   0.993E-02    0.432E-02
DAV:   2    -0.918619236222E+03   -0.50102E-04   -0.28979E-04   564   0.674E-02    0.347E-02
DAV:   3    -0.918619260219E+03   -0.23998E-04   -0.99720E-05   560   0.441E-02    0.288E-02
DAV:   4    -0.918619275978E+03   -0.15759E-04   -0.47272E-05   552   0.284E-02
   1 F= -.91861928E+03 E0= -.91861928E+03  d E =-.970601E-33  mag=     2.0000

  free  energy   TOTEN  =      -918.61927598 eV
  energy  without entropy=     -918.61927598  energy(sigma->0) =     -918.61927598
```

It has 3 holes more than the nominal charges would give. It started from PET-OMat's structure, with the bonds round one or two ions bent to hold the extra charge, slightly shaken. In 23 steps F fell by 1.70 eV, E0 ended at −918.6193 eV, and the largest force ended at 0.162 eV/Å. The cell's moment is 2.00 μB, against 2.00 without the defect. The relaxation and the second sampling of k took 69 min of wall time on 16 CPU cores.

Its atoms are O 1 to 48, Al 49 to 64, Sc 65 to 74 and Ce 75 to 79. These are the relaxed atoms nearest to the defect, and any others that moved far, with the moments that VASP found in their spheres.

| Atom | From the defect (Å) | Offset x, y, z (Å) | Moved (Å) | Moment (μB) |
|---|---|---|---|---|
| O31 | 2.25 | 0.45 1.82 1.23 | 0.23 | 0.00 |
| O34 | 2.28 | 2.12 −0.59 −0.61 | 0.12 | 0.00 |
| O41 | 2.32 | −0.01 −1.05 2.07 | 0.16 | 0.00 |
| O28 | 2.41 | −0.51 −1.82 −1.48 | 0.06 | 0.00 |
| O42 | 2.49 | −2.33 0.87 0.10 | 0.18 | 0.00 |
| O9 | 2.59 | −0.42 1.18 −2.27 | 0.17 | 0.00 |
| Sc72 | 2.92 | 0.74 0.57 2.77 | 0.48 | 0.00 |
| Sc71 | 3.12 | −1.57 2.38 1.26 | 0.19 | 0.00 |
| Ce78 | 3.24 | 1.60 −2.47 −1.36 | 0.30 | 0.00 |
| Sc65 | 3.34 | −0.71 −0.60 −3.21 | 0.09 | 0.00 |
| Al54 | 3.40 | 3.31 −0.43 0.63 | 0.10 | 0.00 |
| Al59 | 3.43 | 1.68 2.90 0.70 | 0.10 | 0.00 |
| Al57 | 3.43 | −1.73 −2.85 −0.81 | 0.06 | 0.00 |
| Al62 | 3.43 | −3.35 −0.45 0.61 | 0.03 | 0.00 |
| Ce77 | 3.69 | −2.56 1.85 −1.91 | 0.13 | 0.00 |
| Ce79 | 5.03 | 4.18 2.02 −1.94 | 0.09 | 0.00 |

On the way, 1 of the magnetic ions' moments turned over, so this energy also has that change of spin order in it.

VASP's levels round the last filled one were these, in eV.

```
 spin component 1
 k-point     1 :       0.2300   -0.1880   -0.3330
  band No.  band energies     occupation
    249       2.7855      1.00000
    250       2.8928      1.00000
    251       3.2209      1.00000
    252       3.2971      1.00000
    253       4.0307      1.00000
    254       4.2606      1.00000
    255       4.9124      0.00000
    256       4.9572      0.00000
    257       5.0065      0.00000
    258       5.0253      0.00000
    259       5.0382      0.00000
    260       5.1047      0.00000
 spin component 2
 k-point     1 :       0.2300   -0.1880   -0.3330
  band No.  band energies     occupation
    247       2.7169      1.00000
    248       2.7573      1.00000
    249       2.7944      1.00000
    250       2.8953      1.00000
    251       3.2211      1.00000
    252       3.2972      1.00000
    253       4.9166      0.00000
    254       4.9563      0.00000
    255       5.0068      0.00000
    256       5.0261      0.00000
    257       5.0394      0.00000
    258       5.1060      0.00000
```

The mean potential at the atoms differs from the perfect cell's so that +0.591 eV is added to each, and the perfect cell's highest filled level, 4.804 eV, is taken away. The shares are from VASP's projections on the atoms.

| Spin | Band | Level (eV) | Filling | Atoms spanned | Largest shares |
|---|---|---|---|---|---|
| up | 254 | 0.05 | 1.00 | 1 | Ce76 99% |
| up | 255 | 0.70 | 0.00 | 1 | Ce79 98% |
| up | 256 | 0.74 | 0.00 | 1 | Ce79 98% |
| up | 257 | 0.79 | 0.00 | 1.1 | Ce79 94% |
| up | 258 | 0.81 | 0.00 | 1.1 | Ce79 96% |
| up | 259 | 0.82 | 0.00 | 1.1 | Ce79 98% |
| up | 260 | 0.89 | 0.00 | 1.1 | Ce79 97% |
| down | 252 | −0.92 | 1.00 | 2.1 | O41 68%, O44 8%, Sc72 4% |
| down | 253 | 0.70 | 0.00 | 1 | Ce79 98% |
| down | 254 | 0.74 | 0.00 | 1 | Ce79 98% |
| down | 255 | 0.79 | 0.00 | 1.1 | Ce79 94% |
| down | 256 | 0.81 | 0.00 | 1.1 | Ce79 96% |
| down | 257 | 0.83 | 0.00 | 1.1 | Ce79 98% |
| down | 258 | 0.89 | 0.00 | 1.1 | Ce79 97% |

E_defect − E_perfect = −918.6193 − (−958.9641) = 40.345 eV.

With the second sampling of k the same atoms gave this.

```
   1 F= -.91862503E+03 E0= -.91862503E+03  d E =-.431335E-33  mag=     2.0000
```

There the difference is −918.6250 − (−958.9397) = 40.315 eV. The error bar is √(0.030² + 0.011²), which is rounded to 0.03 eV.

Against the pure elements, with E_F = 0, E_f = 40.345 + (−28.928) = 11.42 ± 0.03 eV. It becomes 11.42 + (−9.11) = 2.31 eV when O-rich and 11.42 + (−2.47) = 8.94 eV when O-poor.

##### Charge −1

VASP printed this energy after each step of the relaxation, in eV, and then these last iterations.

```
   1 F= -.91147594E+03 E0= -.91147594E+03  d E =-.299885E-15  mag=     1.0000
   1 F= -.91403203E+03 E0= -.91403203E+03  d E =-.914032E+03  mag=     1.0000
   2 F= -.91374341E+03 E0= -.91374341E+03  d E =-.913743E+03  mag=     1.0000
   3 F= -.91446781E+03 E0= -.91446781E+03  d E =-.914468E+03  mag=     1.0000
   4 F= -.91408872E+03 E0= -.91408872E+03  d E =-.914089E+03  mag=     1.0000
   5 F= -.91459281E+03 E0= -.91459281E+03  d E =-.914593E+03  mag=     1.0000
   6 F= -.91451491E+03 E0= -.91451491E+03  d E =-.914515E+03  mag=     1.0000
   7 F= -.91463614E+03 E0= -.91463614E+03  d E =-.914636E+03  mag=     1.0000
   8 F= -.91458814E+03 E0= -.91458814E+03  d E =-.914588E+03  mag=     1.0000
   9 F= -.91465024E+03 E0= -.91465024E+03  d E =-.914650E+03  mag=     1.0000
  10 F= -.91463168E+03 E0= -.91463168E+03  d E =-.914632E+03  mag=     1.0000
  11 F= -.91465319E+03 E0= -.91465319E+03  d E =-.914653E+03  mag=     1.0000
  12 F= -.91463752E+03 E0= -.91463752E+03  d E =-.914638E+03  mag=     1.0000
  13 F= -.91465653E+03 E0= -.91465653E+03  d E =-.914657E+03  mag=     1.0000
  14 F= -.91462990E+03 E0= -.91462990E+03  d E =-.914630E+03  mag=     1.0000
  15 F= -.91465959E+03 E0= -.91465959E+03  d E =-.914660E+03  mag=     1.0000
  16 F= -.91464657E+03 E0= -.91464657E+03  d E =-.914647E+03  mag=     1.0000
  17 F= -.91466005E+03 E0= -.91466005E+03  d E =-.914660E+03  mag=     1.0000
  18 F= -.91465087E+03 E0= -.91465087E+03  d E =-.914651E+03  mag=     1.0000
  19 F= -.91466074E+03 E0= -.91466074E+03  d E =-.914661E+03  mag=     1.0000
  20 F= -.91465159E+03 E0= -.91465159E+03  d E =-.914652E+03  mag=     1.0000
   1 F= -.91465177E+03 E0= -.91465177E+03  d E =-.375642E-11  mag=     1.0000

       N       E                     dE             d eps       ncg     rms          rms(c)
DAV:   1    -0.914651769627E+03   -0.91465E+03   -0.75505E-05   556   0.381E-02    0.292E-02
DAV:   2    -0.914651770736E+03   -0.11089E-05   -0.15524E-05   548   0.175E-02    0.117E-02
DAV:   3    -0.914651771499E+03   -0.76316E-06   -0.81648E-06   548   0.145E-02    0.183E-02
DAV:   4    -0.914651771993E+03   -0.49418E-06   -0.56366E-06   548   0.109E-02
   1 F= -.91465177E+03 E0= -.91465177E+03  d E =-.375642E-11  mag=     1.0000

  free  energy   TOTEN  =      -914.65177199 eV
  energy  without entropy=     -914.65177199  energy(sigma->0) =     -914.65177199
```

It has 2 holes more than the nominal charges would give. It started from the perfect crystal's positions, with the bonds round one or two ions bent to hold the extra charge, slightly shaken. In 22 steps F fell by 3.18 eV, E0 ended at −914.6518 eV, and the largest force ended at 0.355 eV/Å. The cell's moment is 1.00 μB, against 2.00 without the defect. The relaxation and the second sampling of k took 159 min of wall time on 16 CPU cores.

Its atoms are O 1 to 48, Al 49 to 64, Sc 65 to 74 and Ce 75 to 79. These are the relaxed atoms nearest to the defect, and any others that moved far, with the moments that VASP found in their spheres.

| Atom | From the defect (Å) | Offset x, y, z (Å) | Moved (Å) | Moment (μB) |
|---|---|---|---|---|
| O31 | 2.27 | 0.46 1.83 1.27 | 0.19 | 0.00 |
| O34 | 2.30 | 2.14 −0.60 −0.58 | 0.11 | 0.00 |
| O41 | 2.32 | 0.01 −1.05 2.07 | 0.14 | 0.00 |
| O28 | 2.37 | −0.50 −1.79 −1.46 | 0.03 | 0.00 |
| O42 | 2.48 | −2.31 0.88 0.09 | 0.18 | 0.00 |
| O9 | 2.60 | −0.44 1.19 −2.27 | 0.18 | 0.00 |
| Sc72 | 2.96 | 0.76 0.56 2.80 | 0.44 | 0.00 |
| Sc71 | 3.12 | −1.56 2.38 1.27 | 0.19 | 0.00 |
| Ce78 | 3.22 | 1.59 −2.45 −1.36 | 0.32 | 0.00 |
| Sc65 | 3.34 | −0.71 −0.60 −3.21 | 0.09 | 0.00 |
| Al62 | 3.40 | −3.32 −0.45 0.60 | 0.04 | 0.00 |
| Al57 | 3.41 | −1.71 −2.84 −0.79 | 0.07 | 0.00 |
| Al59 | 3.43 | 1.66 2.92 0.70 | 0.09 | 0.00 |
| O35 | 3.43 | 1.92 2.65 −1.05 | 0.10 | 0.00 |
| Ce77 | 3.70 | −2.56 1.87 −1.91 | 0.11 | 0.00 |

VASP's levels round the last filled one were these, in eV.

```
 spin component 1
 k-point     1 :       0.2300   -0.1880   -0.3330
  band No.  band energies     occupation
    249       2.7730      1.00000
    250       2.8291      1.00000
    251       3.1276      1.00000
    252       3.2270      1.00000
    253       3.8981      1.00000
    254       4.0330      1.00000
    255       5.3506      0.00000
    256       5.4085      0.00000
    257       5.4484      0.00000
    258       5.4744      0.00000
    259       5.4914      0.00000
    260       5.5173      0.00000
 spin component 2
 k-point     1 :       0.2300   -0.1880   -0.3330
  band No.  band energies     occupation
    248       2.7379      1.00000
    249       2.7688      1.00000
    250       2.8332      1.00000
    251       3.1287      1.00000
    252       3.2276      1.00000
    253       4.2938      1.00000
    254       5.3509      0.00000
    255       5.4086      0.00000
    256       5.4495      0.00000
    257       5.4750      0.00000
    258       5.4915      0.00000
    259       5.5173      0.00000
```

The mean potential at the atoms differs from the perfect cell's so that +0.516 eV is added to each, and the perfect cell's highest filled level, 4.804 eV, is taken away. The shares are from VASP's projections on the atoms.

| Spin | Band | Level (eV) | Filling | Atoms spanned | Largest shares |
|---|---|---|---|---|---|
| up | 254 | −0.26 | 1.00 | 1.1 | Ce75 97% |
| up | 255 | 1.06 | 0.00 | 1 | Ce77 98% |
| up | 256 | 1.12 | 0.00 | 1.1 | Ce77 98% |
| up | 257 | 1.16 | 0.00 | 1.1 | Ce77 94% |
| up | 258 | 1.19 | 0.00 | 1.1 | Ce77 95% |
| up | 259 | 1.20 | 0.00 | 1.1 | Ce77 96% |
| up | 260 | 1.23 | 0.00 | 1 | Ce77 98% |
| down | 253 | 0.01 | 1.00 | 1 | Ce76 99% |
| down | 254 | 1.06 | 0.00 | 1 | Ce77 98% |
| down | 255 | 1.12 | 0.00 | 1.1 | Ce77 98% |
| down | 256 | 1.16 | 0.00 | 1.1 | Ce77 94% |
| down | 257 | 1.19 | 0.00 | 1.1 | Ce77 95% |
| down | 258 | 1.20 | 0.00 | 1.1 | Ce77 96% |
| down | 259 | 1.23 | 0.00 | 1 | Ce77 98% |

VASP's potentials at the atoms were these, in eV.

```
       1 -73.8141       2 -74.1092       3 -73.6511       4 -73.6926       5 -73.2187
       6 -73.9351       7 -73.7762       8 -73.6752       9 -73.6328      10 -73.1230
      11 -74.0412      12 -73.6931      13 -73.9747      14 -73.7606      15 -73.2350
      16 -73.7373      17 -73.3257      18 -73.8619      19 -74.1438      20 -73.1950
      21 -73.8120      22 -73.4672      23 -73.8108      24 -74.0708      25 -73.7815
      26 -74.0341      27 -73.2067      28 -73.6335      29 -73.6373      30 -73.9081
      31 -73.2580      32 -73.3371      33 -73.7907      34 -73.3404      35 -73.9904
      36 -73.9051      37 -73.9210      38 -73.7683      39 -73.5257      40 -73.8029
      41 -72.2991      42 -73.6054      43 -73.7797      44 -73.4099      45 -73.9106
      46 -73.1673      47 -73.5660      48 -73.7490      49 -77.2948      50 -77.1881
      51 -77.0986      52 -77.1504      53 -77.0480      54 -77.0942      55 -77.2048
      56 -76.9407      57 -77.1698      58 -77.1477      59 -76.9729      60 -77.1713
      61 -76.9589      62 -76.8873      63 -77.1350      64 -76.6781      65 -49.7510
      66 -49.7846      67 -50.6901      68 -49.8253      69 -50.3796      70 -49.7289
      71 -49.7370      72 -49.5807      73 -49.6769      74 -50.6314      75 -83.0042
      76 -82.6586      77 -87.4549      78 -87.1153      79 -83.1726
```

Ce77, 3.7 Å away, lies 4.2 V from the far atoms' median, and its moment has gone from 0.98 to 0.00 μB, so it holds a carrier. So the alignment leaves out O1, O11 and O48. Ce78, 3.2 Å away, lies 4.1 V from the far atoms' median, and its moment has gone from 0.98 to 0.00 μB, so it holds a carrier. So the alignment leaves out O26.

The point-charge model gives +0.158 eV for the images. Beyond 5.09 Å the 28 remaining far atoms' potentials differ from the model's by +0.408 V, with a scatter of 0.091 V. So E_corr = 0.158 − (−1)(0.408) = +0.566 eV.

E_defect − E_perfect = −914.6518 − (−958.9641) = 44.312 eV.

With the second sampling of k the same atoms gave this.

```
   1 F= -.91450764E+03 E0= -.91450764E+03  d E =-.783086E-24  mag=     1.0000
```

There the difference is −914.5076 − (−958.9397) = 44.432 eV. The error bar is √(0.120² + 0.091² + 0.015²), which is rounded to 0.15 eV.

Against the pure elements, with E_F = 0, E_f = 44.312 + (0.566) + (−28.928) + (−1)(4.807) = 11.14 ± 0.15 eV. It becomes 11.14 + (−9.11) = 2.03 eV when O-rich and 11.14 + (−2.47) = 8.67 eV when O-poor.

##### Charge −2

VASP printed this energy after each step of the relaxation, in eV, and then these last iterations.

```
   1 F= -.90729184E+03 E0= -.90729184E+03  d E =-.210817E-15  mag=     2.0000
   1 F= -.90975606E+03 E0= -.90975606E+03  d E =-.909756E+03  mag=     2.0000
   2 F= -.90883297E+03 E0= -.90883297E+03  d E =-.908833E+03  mag=     2.0000
   3 F= -.91013421E+03 E0= -.91013421E+03  d E =-.910134E+03  mag=     2.0000
   4 F= -.90978525E+03 E0= -.90978525E+03  d E =-.909785E+03  mag=     2.0000
   5 F= -.91023202E+03 E0= -.91023202E+03  d E =-.910232E+03  mag=     2.0000
   6 F= -.91017123E+03 E0= -.91017123E+03  d E =-.910171E+03  mag=     2.0000
   7 F= -.91026759E+03 E0= -.91026759E+03  d E =-.910268E+03  mag=     2.0000
   8 F= -.91022694E+03 E0= -.91022694E+03  d E =-.910227E+03  mag=     2.0000
   9 F= -.91026978E+03 E0= -.91026978E+03  d E =-.910270E+03  mag=     2.0000
  10 F= -.91026336E+03 E0= -.91026336E+03  d E =-.910263E+03  mag=     2.0000
  11 F= -.91027231E+03 E0= -.91027231E+03  d E =-.910272E+03  mag=     2.0000
  12 F= -.91026746E+03 E0= -.91026746E+03  d E =-.910267E+03  mag=     2.0000
  13 F= -.91027005E+03 E0= -.91027005E+03  d E =-.910270E+03  mag=     2.0000
  14 F= -.91026828E+03 E0= -.91026828E+03  d E =-.910268E+03  mag=     2.0000
   1 F= -.91026869E+03 E0= -.91026869E+03  d E =-.140569E-14  mag=     2.0000

       N       E                     dE             d eps       ncg     rms          rms(c)
DAV:   1    -0.910268688526E+03   -0.91027E+03   -0.54341E-05   624   0.249E-02    0.126E-02
DAV:   2    -0.910268689222E+03   -0.69536E-06   -0.14895E-05   608   0.212E-02    0.633E-03
DAV:   3    -0.910268690063E+03   -0.84142E-06   -0.93011E-06   608   0.117E-02    0.607E-03
DAV:   4    -0.910268690715E+03   -0.65194E-06   -0.75666E-06   608   0.147E-02
   1 F= -.91026869E+03 E0= -.91026869E+03  d E =-.140569E-14  mag=     2.0000

  free  energy   TOTEN  =      -910.26869072 eV
  energy  without entropy=     -910.26869072  energy(sigma->0) =     -910.26869072
```

It has 1 hole more than the nominal charges would give. It started from the perfect crystal's positions, with the bonds round one or two ions bent to hold the extra charge, slightly shaken. In 16 steps F fell by 2.98 eV, E0 ended at −910.2687 eV, and the largest force ended at 0.272 eV/Å. The cell's moment is 2.00 μB, against 2.00 without the defect. The relaxation and the second sampling of k took 126 min of wall time on 16 CPU cores.

Its atoms are O 1 to 48, Al 49 to 64, Sc 65 to 74 and Ce 75 to 79. These are the relaxed atoms nearest to the defect, and any others that moved far, with the moments that VASP found in their spheres.

| Atom | From the defect (Å) | Offset x, y, z (Å) | Moved (Å) | Moment (μB) |
|---|---|---|---|---|
| O31 | 2.31 | 0.48 1.84 1.31 | 0.14 | 0.00 |
| O34 | 2.32 | 2.16 −0.59 −0.59 | 0.11 | 0.00 |
| O41 | 2.33 | 0.00 −1.03 2.08 | 0.13 | 0.00 |
| O28 | 2.39 | −0.50 −1.82 −1.46 | 0.04 | 0.00 |
| O42 | 2.42 | −2.26 0.85 0.20 | 0.05 | 0.00 |
| O9 | 2.58 | −0.38 1.14 −2.28 | 0.13 | 0.00 |
| Sc72 | 2.99 | 0.75 0.56 2.84 | 0.40 | 0.00 |
| Sc71 | 3.10 | −1.54 2.37 1.26 | 0.21 | 0.00 |
| Ce78 | 3.24 | 1.62 −2.45 −1.37 | 0.29 | 0.00 |
| Sc65 | 3.33 | −0.76 −0.59 −3.19 | 0.10 | 0.00 |
| Al62 | 3.38 | −3.29 −0.46 0.62 | 0.05 | 0.00 |
| Al57 | 3.43 | −1.71 −2.86 −0.79 | 0.05 | 0.00 |
| O35 | 3.43 | 1.92 2.65 −1.04 | 0.09 | 0.00 |
| Al59 | 3.44 | 1.66 2.93 0.71 | 0.07 | 0.00 |

VASP's levels round the last filled one were these, in eV.

```
 spin component 1
 k-point     1 :       0.2300   -0.1880   -0.3330
  band No.  band energies     occupation
    250       2.8993      1.00000
    251       3.1213      1.00000
    252       3.1938      1.00000
    253       3.7897      1.00000
    254       3.8917      1.00000
    255       4.2622      1.00000
    256       5.5785      0.00000
    257       5.6251      0.00000
    258       5.6383      0.00000
    259       5.6738      0.00000
    260       5.7144      0.00000
    261       5.8270      0.00000
 spin component 2
 k-point     1 :       0.2300   -0.1880   -0.3330
  band No.  band energies     occupation
    248       2.8028      1.00000
    249       2.8252      1.00000
    250       2.9048      1.00000
    251       3.1230      1.00000
    252       3.1946      1.00000
    253       4.1751      1.00000
    254       5.5791      0.00000
    255       5.6257      0.00000
    256       5.6389      0.00000
    257       5.6758      0.00000
    258       5.7162      0.00000
    259       5.8276      0.00000
```

The mean potential at the atoms differs from the perfect cell's so that +0.446 eV is added to each, and the perfect cell's highest filled level, 4.804 eV, is taken away. The shares are from VASP's projections on the atoms.

| Spin | Band | Level (eV) | Filling | Atoms spanned | Largest shares |
|---|---|---|---|---|---|
| up | 255 | −0.10 | 1.00 | 1 | Ce77 98% |
| up | 256 | 1.22 | 0.00 | 1.1 | Ce78 97% |
| up | 257 | 1.27 | 0.00 | 1 | Ce78 98% |
| up | 258 | 1.28 | 0.00 | 1 | Ce78 99% |
| up | 259 | 1.32 | 0.00 | 1.1 | Ce78 95% |
| up | 260 | 1.36 | 0.00 | 1.1 | Ce78 96% |
| up | 261 | 1.47 | 0.00 | 1.1 | Ce78 97% |
| down | 253 | −0.18 | 1.00 | 1 | Ce76 99% |
| down | 254 | 1.22 | 0.00 | 1.1 | Ce78 97% |
| down | 255 | 1.27 | 0.00 | 1 | Ce78 98% |
| down | 256 | 1.28 | 0.00 | 1 | Ce78 99% |
| down | 257 | 1.32 | 0.00 | 1.1 | Ce78 96% |
| down | 258 | 1.36 | 0.00 | 1.1 | Ce78 96% |
| down | 259 | 1.47 | 0.00 | 1.1 | Ce78 97% |

VASP's potentials at the atoms were these, in eV.

```
       1 -73.3559       2 -74.1143       3 -73.0673       4 -73.8293       5 -73.2445
       6 -73.8581       7 -73.8525       8 -73.1094       9 -73.0889      10 -73.3122
      11 -73.9566      12 -73.7845      13 -73.9905      14 -73.7150      15 -73.2005
      16 -73.8075      17 -73.4341      18 -73.9448      19 -74.1056      20 -73.1282
      21 -73.8045      22 -73.4635      23 -73.9383      24 -74.1469      25 -73.8062
      26 -74.0620      27 -73.3850      28 -73.5305      29 -73.6259      30 -74.0356
      31 -73.2370      32 -73.3753      33 -73.9356      34 -73.3944      35 -74.0721
      36 -73.9781      37 -73.9900      38 -73.8511      39 -73.6134      40 -73.7769
      41 -72.3232      42 -73.0519      43 -73.8299      44 -73.5250      45 -73.9899
      46 -73.1281      47 -73.5433      48 -73.6820      49 -77.2084      50 -77.2193
      51 -77.1092      52 -77.0607      53 -76.9017      54 -77.1093      55 -77.3211
      56 -77.0508      57 -77.2063      58 -77.0801      59 -77.0531      60 -77.2366
      61 -77.0705      62 -76.8669      63 -77.0033      64 -76.7193      65 -49.4257
      66 -49.8456      67 -50.7482      68 -49.7398      69 -50.3498      70 -49.8297
      71 -49.4130      72 -49.6393      73 -49.7761      74 -50.7077      75 -83.1511
      76 -82.7745      77 -82.7738      78 -87.1955      79 -83.2775
```

Ce78, 3.2 Å away, lies 4.2 V from the far atoms' median, and its moment has gone from 0.98 to 0.00 μB, so it holds a carrier. So the alignment leaves out O26.

The point-charge model gives +0.631 eV for the images. Beyond 5.09 Å the 31 remaining far atoms' potentials differ from the model's by +0.355 V, with a scatter of 0.142 V. So E_corr = 0.631 − (−2)(0.355) = +1.340 eV.

E_defect − E_perfect = −910.2687 − (−958.9641) = 48.695 eV.

With the second sampling of k the same atoms gave this.

```
   1 F= -.91023083E+03 E0= -.91023083E+03  d E =-.337037E-18  mag=     2.0000
```

There the difference is −910.2308 − (−958.9397) = 48.709 eV. The error bar is √(0.013² + 0.283² + 0.010²), which is rounded to 0.29 eV.

Against the pure elements, with E_F = 0, E_f = 48.695 + (1.340) + (−28.928) + (−2)(4.807) = 11.49 ± 0.29 eV. It becomes 11.49 + (−9.11) = 2.38 eV when O-rich and 11.49 + (−2.47) = 9.02 eV when O-poor.

##### Charge −3

VASP printed this energy after each step of the relaxation, in eV, and then these last iterations.

```
   1 F= -.90271718E+03 E0= -.90271718E+03  d E =-.128991E-29  mag=     3.0000
   1 F= -.90518431E+03 E0= -.90518431E+03  d E =-.905184E+03  mag=     3.0000
   2 F= -.90436820E+03 E0= -.90436820E+03  d E =-.904368E+03  mag=     3.0000
   3 F= -.90556427E+03 E0= -.90556427E+03  d E =-.905564E+03  mag=     3.0000
   4 F= -.90513946E+03 E0= -.90513946E+03  d E =-.905139E+03  mag=     3.0000
   5 F= -.90568464E+03 E0= -.90568464E+03  d E =-.905685E+03  mag=     3.0000
   6 F= -.90557482E+03 E0= -.90557482E+03  d E =-.905575E+03  mag=     3.0000
   7 F= -.90572972E+03 E0= -.90572972E+03  d E =-.905730E+03  mag=     3.0000
   8 F= -.90573047E+03 E0= -.90573047E+03  d E =-.905730E+03  mag=     3.0000
   9 F= -.90574188E+03 E0= -.90574188E+03  d E =-.905742E+03  mag=     3.0000
  10 F= -.90573628E+03 E0= -.90573628E+03  d E =-.905736E+03  mag=     3.0000
  11 F= -.90575719E+03 E0= -.90575719E+03  d E =-.905757E+03  mag=     3.0000
  12 F= -.90574869E+03 E0= -.90574869E+03  d E =-.905749E+03  mag=     3.0000
  13 F= -.90576154E+03 E0= -.90576154E+03  d E =-.905762E+03  mag=     3.0000
  14 F= -.90573914E+03 E0= -.90573914E+03  d E =-.905739E+03  mag=     3.0000
  15 F= -.90577814E+03 E0= -.90577814E+03  d E =-.905778E+03  mag=     3.0000
  16 F= -.90576305E+03 E0= -.90576305E+03  d E =-.905763E+03  mag=     3.0000
  17 F= -.90578027E+03 E0= -.90578027E+03  d E =-.905780E+03  mag=     3.0000
  18 F= -.90576640E+03 E0= -.90576640E+03  d E =-.905766E+03  mag=     3.0000
  19 F= -.90578278E+03 E0= -.90578278E+03  d E =-.905783E+03  mag=     3.0000
  20 F= -.90575561E+03 E0= -.90575561E+03  d E =-.905756E+03  mag=     3.0000
  21 F= -.90578446E+03 E0= -.90578446E+03  d E =-.905784E+03  mag=     3.0000
  22 F= -.90578034E+03 E0= -.90578034E+03  d E =-.905780E+03  mag=     3.0000
  23 F= -.90578603E+03 E0= -.90578603E+03  d E =-.905786E+03  mag=     3.0000
  24 F= -.90578001E+03 E0= -.90578001E+03  d E =-.905780E+03  mag=     3.0000
   1 F= -.90578033E+03 E0= -.90578033E+03  d E =-.114416E-16  mag=     3.0000

       N       E                     dE             d eps       ncg     rms          rms(c)
DAV:   1    -0.905780330605E+03   -0.90578E+03   -0.80427E-05   664   0.353E-02    0.111E-02
DAV:   2    -0.905780332031E+03   -0.14267E-05   -0.10375E-05   608   0.156E-02    0.672E-03
DAV:   3    -0.905780333133E+03   -0.11020E-05   -0.70226E-06   608   0.123E-02    0.937E-03
DAV:   4    -0.905780334391E+03   -0.12574E-05   -0.62033E-06   608   0.117E-02
   1 F= -.90578033E+03 E0= -.90578033E+03  d E =-.114416E-16  mag=     3.0000

  free  energy   TOTEN  =      -905.78033439 eV
  energy  without entropy=     -905.78033439  energy(sigma->0) =     -905.78033439
```

At this charge every ion could keep its nominal one. It started from the perfect crystal's positions, slightly shaken. In 26 steps F fell by 3.06 eV, E0 ended at −905.7803 eV, and the largest force ended at 0.196 eV/Å. The cell's moment is 3.00 μB, against 2.00 without the defect. The relaxation and the second sampling of k took 130 min of wall time on 16 CPU cores.

Its atoms are O 1 to 48, Al 49 to 64, Sc 65 to 74 and Ce 75 to 79. These are the relaxed atoms nearest to the defect, and any others that moved far, with the moments that VASP found in their spheres.

| Atom | From the defect (Å) | Offset x, y, z (Å) | Moved (Å) | Moment (μB) |
|---|---|---|---|---|
| O41 | 2.31 | 0.03 −1.02 2.07 | 0.10 | 0.00 |
| O31 | 2.33 | 0.47 1.84 1.34 | 0.11 | 0.00 |
| O28 | 2.37 | −0.56 −1.77 −1.46 | 0.07 | 0.00 |
| O42 | 2.38 | −2.22 0.84 0.20 | 0.03 | 0.00 |
| O34 | 2.46 | 2.35 −0.17 −0.69 | 0.40 | −0.01 |
| O9 | 2.59 | −0.41 1.13 −2.30 | 0.15 | 0.00 |
| Sc72 | 3.02 | 0.77 0.57 2.86 | 0.37 | 0.00 |
| Sc71 | 3.11 | −1.55 2.37 1.28 | 0.19 | 0.00 |
| Ce78 | 3.12 | 1.69 −2.26 −1.32 | 0.43 | 0.98 |
| Al62 | 3.30 | −3.20 −0.50 0.64 | 0.15 | 0.00 |
| Sc65 | 3.34 | −0.80 −0.62 −3.18 | 0.11 | 0.00 |
| Al59 | 3.43 | 1.65 2.91 0.72 | 0.07 | 0.00 |
| O35 | 3.44 | 1.85 2.70 −1.05 | 0.10 | −0.01 |
| Al57 | 3.44 | −1.68 −2.90 −0.79 | 0.04 | 0.00 |

VASP's levels round the last filled one were these, in eV.

```
 spin component 1
 k-point     1 :       0.2300   -0.1880   -0.3330
  band No.  band energies     occupation
    251       3.1137      1.00000
    252       3.2511      1.00000
    253       3.7290      1.00000
    254       3.9027      1.00000
    255       4.1267      1.00000
    256       4.1426      1.00000
    257       7.6368      0.00000
    258       7.7427      0.00000
    259       7.7987      0.00000
    260       7.9303      0.00000
    261       7.9755      0.00000
    262       8.0378      0.00000
 spin component 2
 k-point     1 :       0.2300   -0.1880   -0.3330
  band No.  band energies     occupation
    248       2.9205      1.00000
    249       2.9717      1.00000
    250       3.0554      1.00000
    251       3.1177      1.00000
    252       3.2647      1.00000
    253       4.1748      1.00000
    254       7.6350      0.00000
    255       7.7247      0.00000
    256       7.8002      0.00000
    257       7.9323      0.00000
    258       7.9744      0.00000
    259       8.0407      0.00000
```

The mean potential at the atoms differs from the perfect cell's so that +0.376 eV is added to each, and the perfect cell's highest filled level, 4.804 eV, is taken away. The shares are from VASP's projections on the atoms.

| Spin | Band | Level (eV) | Filling | Atoms spanned | Largest shares |
|---|---|---|---|---|---|
| up | 256 | −0.29 | 1.00 | 1.1 | Ce77 96% |
| up | 257 | 3.21 | 0.00 | 2.3 | Sc67 63%, Sc74 21%, Sc73 3% |
| up | 258 | 3.31 | 0.00 | 3.3 | Sc67 53%, Sc73 10%, Sc66 9% |
| down | 253 | −0.25 | 1.00 | 1 | Ce76 99% |
| down | 254 | 3.21 | 0.00 | 2.4 | Sc67 61%, Sc74 21%, Sc73 3% |
| down | 255 | 3.30 | 0.00 | 3.1 | Sc67 54%, Sc66 9%, Sc73 9% |

VASP's potentials at the atoms were these, in eV.

```
       1 -73.3599       2 -74.1196       3 -73.0983       4 -73.7674       5 -73.3710
       6 -73.8869       7 -73.9753       8 -73.1250       9 -73.1414      10 -73.3386
      11 -74.0769      12 -73.8153      13 -73.9302      14 -73.7038      15 -73.2923
      16 -73.8153      17 -73.3999      18 -73.9032      19 -73.8205      20 -73.1462
      21 -73.7225      22 -73.5427      23 -73.9594      24 -74.2612      25 -73.8145
      26 -73.8567      27 -73.4131      28 -73.0671      29 -73.1209      30 -74.0009
      31 -73.2677      32 -73.3363      33 -73.9853      34 -72.3658      35 -74.1081
      36 -73.7772      37 -74.0030      38 -73.8680      39 -73.6225      40 -73.7639
      41 -72.4214      42 -73.0963      43 -73.9486      44 -73.5498      45 -73.9831
      46 -73.0952      47 -73.6335      48 -73.7474      49 -77.1852      50 -77.2539
      51 -77.1859      52 -77.2021      53 -76.9177      54 -76.8175      55 -77.2678
      56 -77.0746      57 -77.1456      58 -77.0111      59 -77.0945      60 -77.2066
      61 -77.1324      62 -76.9577      63 -77.0811      64 -76.7326      65 -49.3591
      66 -49.7801      67 -50.8453      68 -49.6083      69 -50.4028      70 -49.8199
      71 -49.4396      72 -49.7575      73 -49.7958      74 -50.7418      75 -83.1466
      76 -82.7960      77 -82.8977      78 -82.8780      79 -83.3864
```

The point-charge model gives +1.419 eV for the images. Beyond 5.09 Å the 32 far atoms' potentials differ from the model's by +0.310 V, with a scatter of 0.138 V. So E_corr = 1.419 − (−3)(0.310) = +2.349 eV.

E_defect − E_perfect = −905.7803 − (−958.9641) = 53.184 eV.

With the second sampling of k the same atoms gave this.

```
   1 F= -.90575789E+03 E0= -.90575789E+03  d E =-.113826E-16  mag=     3.0000
```

There the difference is −905.7579 − (−958.9397) = 53.182 eV. The error bar is √(0.002² + 0.414² + 0.012²), which is rounded to 0.42 eV.

Against the pure elements, with E_F = 0, E_f = 53.184 + (2.349) + (−28.928) + (−3)(4.807) = 12.18 ± 0.42 eV. It becomes 12.18 + (−9.11) = 3.07 eV when O-rich and 12.18 + (−2.47) = 9.71 eV when O-poor.

##### Its transition levels

Its lowest states cross where E_F = (11.49 − (11.14))/1 = 0.35 eV, from −1 to −2 and E_F = (12.18 − (11.49))/1 = 0.69 eV, from −2 to −3.

#### The Ce interstitial, from void 1

##### Charge +3

VASP printed this energy after each step of the relaxation, in eV, and then these last iterations.

```
   1 F= -.10061911E+04 E0= -.10061911E+04  d E =-.809362E-13  mag=     3.0000
   1 F= -.10070712E+04 E0= -.10070712E+04  d E =-.100707E+04  mag=     3.0000
   2 F= -.10065435E+04 E0= -.10065435E+04  d E =-.100654E+04  mag=     3.0000
   3 F= -.10076391E+04 E0= -.10076391E+04  d E =-.100764E+04  mag=     3.0000
   4 F= -.10071490E+04 E0= -.10071490E+04  d E =-.100715E+04  mag=     3.0000
   5 F= -.10078541E+04 E0= -.10078541E+04  d E =-.100785E+04  mag=     3.0000
   6 F= -.10076570E+04 E0= -.10076570E+04  d E =-.100766E+04  mag=     3.0000
   7 F= -.10079504E+04 E0= -.10079504E+04  d E =-.100795E+04  mag=     3.0000
   8 F= -.10080422E+04 E0= -.10080422E+04  d E =-.100804E+04  mag=     3.0000
   9 F= -.10079012E+04 E0= -.10079012E+04  d E =-.100790E+04  mag=     3.0000
  10 F= -.10080970E+04 E0= -.10080970E+04  d E =-.100810E+04  mag=     3.0000
  11 F= -.10080687E+04 E0= -.10080687E+04  d E =-.100807E+04  mag=     3.0000
  12 F= -.10081350E+04 E0= -.10081350E+04  d E =-.100814E+04  mag=     3.0000
  13 F= -.10080575E+04 E0= -.10080575E+04  d E =-.100806E+04  mag=     3.0000
  14 F= -.10081442E+04 E0= -.10081442E+04  d E =-.100814E+04  mag=     3.0000
  15 F= -.10081337E+04 E0= -.10081337E+04  d E =-.100813E+04  mag=     3.0000
  16 F= -.10081525E+04 E0= -.10081525E+04  d E =-.100815E+04  mag=     3.0000
  17 F= -.10081164E+04 E0= -.10081164E+04  d E =-.100812E+04  mag=     3.0000
  18 F= -.10081495E+04 E0= -.10081495E+04  d E =-.100815E+04  mag=     3.0000
  19 F= -.10081470E+04 E0= -.10081470E+04  d E =-.100815E+04  mag=     3.0000
  20 F= -.10081464E+04 E0= -.10081464E+04  d E =-.100815E+04  mag=     3.0000
  21 F= -.10081463E+04 E0= -.10081463E+04  d E =-.100815E+04  mag=     3.0000
  22 F= -.10081498E+04 E0= -.10081498E+04  d E =-.100815E+04  mag=     3.0000
  23 F= -.10081463E+04 E0= -.10081463E+04  d E =-.100815E+04  mag=     3.0000
   1 F= -.10081468E+04 E0= -.10081468E+04  d E =-.859016E-13  mag=     3.0000

       N       E                     dE             d eps       ncg     rms          rms(c)
DAV:   1    -0.100814679449E+04   -0.10081E+04   -0.13500E-04   688   0.403E-02    0.273E-02
DAV:   2    -0.100814679898E+04   -0.44892E-05   -0.32485E-05   656   0.310E-02    0.102E-02
DAV:   3    -0.100814680186E+04   -0.28872E-05   -0.19830E-05   656   0.193E-02    0.217E-02
DAV:   4    -0.100814680341E+04   -0.15476E-05   -0.16474E-05   632   0.209E-02
   1 F= -.10081468E+04 E0= -.10081468E+04  d E =-.859016E-13  mag=     3.0000

  free  energy   TOTEN  =     -1008.14680341 eV
  energy  without entropy=    -1008.14680341  energy(sigma->0) =    -1008.14680341
```

At this charge every ion could keep its nominal one. It started from PET-OMat's structure, slightly shaken. In 25 steps F fell by 1.96 eV, E0 ended at −1008.1468 eV, and the largest force ended at 0.451 eV/Å. The cell's moment is 3.00 μB, against 2.00 without the defect. The relaxation and the second sampling of k took 130 min of wall time on 16 CPU cores.

Its atoms are O 1 to 48, Al 49 to 64, Sc 65 to 74 and Ce 75 to 81. These are the relaxed atoms nearest to the defect, and any others that moved far, with the moments that VASP found in their spheres.

| Atom | From the defect (Å) | Offset x, y, z (Å) | Moved (Å) | Moment (μB) |
|---|---|---|---|---|
| Ce81 (the defect's) | 0.00 | 0.00 0.00 0.00 |  | 0.98 |
| O37 | 2.19 | 0.21 1.30 1.76 | 1.17 | −0.01 |
| O2 | 2.29 | −0.26 −0.43 −2.23 | 0.24 | −0.01 |
| O32 | 2.39 | 1.43 −1.84 −0.54 | 0.40 | −0.01 |
| O39 | 2.51 | −0.56 −1.86 1.58 | 0.35 | 0.00 |
| O28 | 2.52 | 2.00 0.75 −1.34 | 0.28 | 0.00 |
| O10 | 2.60 | −1.76 1.91 −0.03 | 0.57 | 0.00 |
| Al57 | 2.83 | 1.67 −0.93 −2.08 | 1.87 | 0.00 |
| O12 | 2.93 | −2.71 −0.54 0.96 | 0.13 | 0.00 |
| Al62 | 3.04 | −0.82 2.63 1.28 | 0.53 | 0.00 |
| Ce75 | 3.08 | −2.75 −0.04 −1.39 | 0.44 | 0.98 |
| Sc74 | 3.16 | −0.38 −0.15 3.14 | 0.25 | 0.00 |
| Al59 | 3.25 | −2.18 −2.23 0.92 | 0.09 | 0.00 |
| O35 | 3.30 | −2.04 −2.45 −0.88 | 0.11 | −0.01 |
| Ce80 | 3.89 | 0.06 −3.54 −1.62 | 0.45 | 0.98 |
| O25 | 4.22 | 1.01 −2.06 −3.54 | 0.63 | 0.00 |
| O38 | 4.50 | −1.46 3.17 2.84 | 0.58 | 0.00 |
| O44 | 4.60 | 0.15 1.35 4.40 | 0.33 | 0.00 |
| Ce78 | 4.76 | 4.57 0.45 −1.28 | 0.37 | 0.98 |
| Ce76 | 4.85 | −3.87 2.92 0.04 | 0.37 | −0.98 |
| O27 | 6.24 | 0.03 −5.66 −2.64 | 0.32 | −0.01 |

VASP's levels round the last filled one were these, in eV.

```
 spin component 1
 k-point     1 :       0.2300   -0.1880   -0.3330
  band No.  band energies     occupation
    260       3.7532      1.00000
    261       4.4729      1.00000
    262       4.5128      1.00000
    263       4.6168      1.00000
    264       4.6793      1.00000
    265       4.8448      1.00000
    266       8.0820      0.00000
    267       8.3637      0.00000
    268       8.6539      0.00000
    269       8.6894      0.00000
    270       8.7392      0.00000
    271       8.8434      0.00000
 spin component 2
 k-point     1 :       0.2300   -0.1880   -0.3330
  band No.  band energies     occupation
    257       3.4754      1.00000
    258       3.5362      1.00000
    259       3.5855      1.00000
    260       3.7536      1.00000
    261       4.8174      1.00000
    262       5.1496      1.00000
    263       8.2877      0.00000
    264       8.4061      0.00000
    265       8.6666      0.00000
    266       8.6967      0.00000
    267       8.7453      0.00000
    268       8.8572      0.00000
```

The mean potential at the atoms differs from the perfect cell's so that −0.337 eV is added to each, and the perfect cell's highest filled level, 4.804 eV, is taken away. The shares are from VASP's projections on the atoms.

| Spin | Band | Level (eV) | Filling | Atoms spanned | Largest shares |
|---|---|---|---|---|---|
| up | 265 | −0.30 | 1.00 | 1.1 | Ce77 98% |
| up | 266 | 2.94 | 0.00 | 4.2 | Ce81 37%, Ce75 31%, Sc66 5% |
| up | 267 | 3.22 | 0.00 | 5.7 | Sc74 36%, Ce81 17%, Sc70 9% |
| down | 262 | 0.01 | 1.00 | 1 | Ce76 99% |
| down | 263 | 3.15 | 0.00 | 6.1 | Ce81 29%, Ce75 25%, Sc66 9% |
| down | 264 | 3.26 | 0.00 | 5.9 | Sc74 36%, Ce81 13%, Sc70 10% |

VASP's potentials at the atoms were these, in eV.

```
       1 -72.7662       2 -72.9318       3 -72.2673       4 -73.3406       5 -72.6454
       6 -73.2477       7 -72.9581       8 -72.4456       9 -72.9868      10 -72.4689
      11 -73.2359      12 -72.9966      13 -73.2318      14 -72.8189      15 -72.5308
      16 -73.0318      17 -72.3749      18 -73.0013      19 -73.0235      20 -72.4679
      21 -73.1232      22 -72.7515      23 -73.0576      24 -73.4891      25 -73.4366
      26 -73.3730      27 -72.6579      28 -72.8898      29 -73.5897      30 -73.4037
      31 -72.8913      32 -72.8565      33 -72.9745      34 -72.5234      35 -73.3916
      36 -72.8604      37 -72.8926      38 -73.0495      39 -73.0265      40 -72.7490
      41 -72.2879      42 -73.0540      43 -73.0850      44 -72.6191      45 -73.0993
      46 -72.6287      47 -72.8746      48 -73.1575      49 -76.3469      50 -76.3595
      51 -76.2218      52 -76.4849      53 -75.8361      54 -75.9741      55 -76.2307
      56 -75.9801      57 -77.1086      58 -76.2057      59 -76.4036      60 -76.6097
      61 -76.3169      62 -76.1335      63 -76.2485      64 -75.9782      65 -48.7129
      66 -49.2426      67 -49.3309      68 -48.9222      69 -49.6229      70 -48.7898
      71 -48.7829      72 -49.4908      73 -48.9003      74 -49.3649      75 -82.4260
      76 -81.8265      77 -82.2031      78 -82.5931      79 -82.1647      80 -82.4503
      81 -82.4227
```

The point-charge model gives +1.419 eV for the images. Beyond 5.09 Å the 33 far atoms' potentials differ from the model's by −0.244 V, with a scatter of 0.152 V. So E_corr = 1.419 − (+3)(−0.244) = +2.150 eV.

E_defect − E_perfect = −1008.1468 − (−958.9641) = −49.183 eV.

With the second sampling of k the same atoms gave this.

```
   1 F= -.10081234E+04 E0= -.10081234E+04  d E =-.123875E-19  mag=     3.0000
```

There the difference is −1008.1234 − (−958.9397) = −49.184 eV. The error bar is √(0.001² + 0.457² + 0.012²), which is rounded to 0.46 eV.

Against the pure elements, with E_F = 0, E_f = −49.183 + (2.150) − (−28.928) + (+3)(4.807) = −3.68 ± 0.46 eV. It becomes −3.68 − (−9.11) = 5.43 eV when O-rich and −3.68 − (−2.47) = −1.21 eV when O-poor.

##### Charge +2

VASP printed this energy after each step of the relaxation, in eV, and then these last iterations.

```
   1 F= -.99817784E+03 E0= -.99817784E+03  d E =-.129856E-15  mag=     4.0000
   1 F= -.99908376E+03 E0= -.99908376E+03  d E =-.999084E+03  mag=     4.0000
   2 F= -.99776802E+03 E0= -.99776802E+03  d E =-.997768E+03  mag=     4.0000
   3 F= -.99960630E+03 E0= -.99960630E+03  d E =-.999606E+03  mag=     4.0000
   4 F= -.99964379E+03 E0= -.99964379E+03  d E =-.999644E+03  mag=     4.0000
   5 F= -.99977376E+03 E0= -.99977376E+03  d E =-.999774E+03  mag=     4.0000
   6 F= -.99968746E+03 E0= -.99968746E+03  d E =-.999687E+03  mag=     4.0000
   7 F= -.99996317E+03 E0= -.99996317E+03  d E =-.999963E+03  mag=     4.0000
   8 F= -.99982786E+03 E0= -.99982786E+03  d E =-.999828E+03  mag=     4.0000
   9 F= -.10000698E+04 E0= -.10000698E+04  d E =-.100007E+04  mag=     4.0000
   1 F= -.10000704E+04 E0= -.10000704E+04  d E =-.260199E-11  mag=     4.0000
   1 F= -.99996134E+03 E0= -.99996134E+03  d E =-.307137E-21  mag=     4.0001
   1 F= -.99893385E+03 E0= -.99893385E+03  d E =-.998934E+03  mag=     4.0000
   2 F= -.10000855E+04 E0= -.10000855E+04  d E =-.100009E+04  mag=     4.0000
   3 F= -.10000660E+04 E0= -.10000660E+04  d E =-.100007E+04  mag=     4.0000
   4 F= -.10001134E+04 E0= -.10001134E+04  d E =-.100011E+04  mag=     4.0000
   5 F= -.10000095E+04 E0= -.10000095E+04  d E =-.100001E+04  mag=     4.0000
   6 F= -.10001478E+04 E0= -.10001478E+04  d E =-.100015E+04  mag=     4.0000
   7 F= -.10001785E+04 E0= -.10001785E+04  d E =-.100018E+04  mag=     4.0000
   8 F= -.10001575E+04 E0= -.10001575E+04  d E =-.100016E+04  mag=     4.0000
   9 F= -.10001997E+04 E0= -.10001997E+04  d E =-.100020E+04  mag=     4.0000
  10 F= -.10002214E+04 E0= -.10002214E+04  d E =-.100022E+04  mag=     4.0000
  11 F= -.10001727E+04 E0= -.10001727E+04  d E =-.100017E+04  mag=     4.0000
  12 F= -.10002357E+04 E0= -.10002357E+04  d E =-.100024E+04  mag=     4.0000
  13 F= -.10002460E+04 E0= -.10002460E+04  d E =-.100025E+04  mag=     4.0000
  14 F= -.10002430E+04 E0= -.10002430E+04  d E =-.100024E+04  mag=     4.0000
  15 F= -.10002738E+04 E0= -.10002738E+04  d E =-.100027E+04  mag=     4.0000
  16 F= -.10002375E+04 E0= -.10002375E+04  d E =-.100024E+04  mag=     4.0000
  17 F= -.10003124E+04 E0= -.10003124E+04  d E =-.100031E+04  mag=     4.0000
  18 F= -.10003302E+04 E0= -.10003302E+04  d E =-.100033E+04  mag=     4.0000
  19 F= -.10003300E+04 E0= -.10003300E+04  d E =-.100033E+04  mag=     4.0000
  20 F= -.10003333E+04 E0= -.10003333E+04  d E =-.100033E+04  mag=     4.0000
  21 F= -.10003306E+04 E0= -.10003306E+04  d E =-.100033E+04  mag=     4.0000
  22 F= -.10003283E+04 E0= -.10003283E+04  d E =-.100033E+04  mag=     4.0000
  23 F= -.10003251E+04 E0= -.10003251E+04  d E =-.100033E+04  mag=     4.0000
  24 F= -.10003344E+04 E0= -.10003344E+04  d E =-.100033E+04  mag=     4.0000
  25 F= -.10003261E+04 E0= -.10003261E+04  d E =-.100033E+04  mag=     4.0000
   1 F= -.10003265E+04 E0= -.10003265E+04  d E =-.160946E-16  mag=     4.0000

       N       E                     dE             d eps       ncg     rms          rms(c)
DAV:   1    -0.100032650058E+04   -0.10003E+04   -0.18122E-04   696   0.536E-02    0.162E-02
DAV:   2    -0.100032650401E+04   -0.34299E-05   -0.24957E-05   672   0.205E-02    0.113E-02
DAV:   3    -0.100032650703E+04   -0.30167E-05   -0.15548E-05   656   0.199E-02    0.134E-02
DAV:   4    -0.100032651022E+04   -0.31903E-05   -0.13262E-05   648   0.144E-02
   1 F= -.10003265E+04 E0= -.10003265E+04  d E =-.160946E-16  mag=     4.0000

  free  energy   TOTEN  =     -1000.32651022 eV
  energy  without entropy=    -1000.32651022  energy(sigma->0) =    -1000.32651022
```

It has 1 electron more than the nominal charges would give. It started from PET-OMat's structure, with the bonds round one or two ions bent to hold the extra charge, slightly shaken. In 38 steps F fell by 2.15 eV, E0 ended at −1000.3265 eV, and the largest force ended at 0.333 eV/Å. The cell's moment is 4.00 μB, against 2.00 without the defect. The last 27 of those steps, a run of their own, and the second sampling of k took 147 min of wall time on 16 CPU cores.

Its atoms are O 1 to 48, Al 49 to 64, Sc 65 to 74 and Ce 75 to 81. These are the relaxed atoms nearest to the defect, and any others that moved far, with the moments that VASP found in their spheres.

| Atom | From the defect (Å) | Offset x, y, z (Å) | Moved (Å) | Moment (μB) |
|---|---|---|---|---|
| Ce81 (the defect's) | 0.00 | 0.00 0.00 0.00 |  | 1.28 |
| O37 | 2.24 | −0.16 1.17 1.91 | 1.38 | 0.01 |
| O2 | 2.40 | −0.37 −0.62 −2.29 | 0.22 | −0.01 |
| O32 | 2.44 | 1.25 −2.02 −0.56 | 0.36 | −0.01 |
| O28 | 2.48 | 1.88 0.59 −1.50 | 0.30 | 0.00 |
| O39 | 2.62 | −0.78 −1.99 1.52 | 0.39 | 0.00 |
| O10 | 2.65 | −1.95 1.80 −0.06 | 0.54 | 0.00 |
| Al57 | 2.82 | 1.49 −1.12 −2.11 | 1.85 | 0.00 |
| Al62 | 3.01 | −1.07 2.50 1.29 | 0.64 | 0.00 |
| Ce75 | 3.12 | −2.77 −0.21 −1.44 | 0.25 | 1.12 |
| Sc74 | 3.18 | −0.63 −0.36 3.10 | 0.27 | 0.02 |
| O12 | 3.25 | −3.04 −0.73 0.90 | 0.08 | 0.00 |
| O45 | 3.26 | 1.52 −1.13 2.65 | 0.07 | 0.00 |
| Sc66 | 3.37 | 1.14 −2.83 1.42 | 0.15 | 0.00 |
| Ce80 | 4.05 | −0.15 −3.68 −1.67 | 0.39 | 0.98 |
| O25 | 4.34 | 0.82 −2.28 −3.61 | 0.64 | 0.00 |
| O38 | 4.53 | −1.69 3.09 2.84 | 0.72 | 0.00 |
| O44 | 4.58 | −0.11 1.14 4.43 | 0.43 | 0.00 |
| Ce78 | 4.62 | 4.41 0.27 −1.35 | 0.42 | 0.98 |
| Ce76 | 4.90 | −4.09 2.71 0.03 | 0.34 | −0.97 |
| O27 | 6.43 | −0.19 −5.85 −2.67 | 0.32 | −0.01 |

VASP's levels round the last filled one were these, in eV.

```
 spin component 1
 k-point     1 :       0.2300   -0.1880   -0.3330
  band No.  band energies     occupation
    261       4.4177      1.00000
    262       4.5450      1.00000
    263       4.7727      1.00000
    264       4.8820      1.00000
    265       4.9854      1.00000
    266       7.4676      1.00000
    267       8.4166      0.00000
    268       8.6294      0.00000
    269       8.6782      0.00000
    270       8.7257      0.00000
    271       8.8278      0.00000
    272       8.8793      0.00000
 spin component 2
 k-point     1 :       0.2300   -0.1880   -0.3330
  band No.  band energies     occupation
    257       3.5177      1.00000
    258       3.6191      1.00000
    259       3.7132      1.00000
    260       3.8058      1.00000
    261       4.8844      1.00000
    262       5.1669      1.00000
    263       8.4982      0.00000
    264       8.5713      0.00000
    265       8.6506      0.00000
    266       8.7320      0.00000
    267       8.7886      0.00000
    268       8.8565      0.00000
```

The mean potential at the atoms differs from the perfect cell's so that −0.342 eV is added to each, and the perfect cell's highest filled level, 4.804 eV, is taken away. The shares are from VASP's projections on the atoms.

| Spin | Band | Level (eV) | Filling | Atoms spanned | Largest shares |
|---|---|---|---|---|---|
| up | 266 | 2.32 | 1.00 | 3.7 | Ce81 46%, Ce75 22%, Ce79 11% |
| up | 267 | 3.27 | 0.00 | 10.7 | Ce81 21%, Sc74 12%, Ce79 10% |
| down | 262 | 0.02 | 1.00 | 1 | Ce76 99% |
| down | 263 | 3.35 | 0.00 | 12.1 | Ce79 15%, Sc74 14%, Ce81 13% |

VASP's potentials at the atoms were these, in eV.

```
       1 -72.8258       2 -72.7699       3 -72.2383       4 -73.1264       5 -72.4660
       6 -73.1912       7 -73.0433       8 -72.4859       9 -73.0536      10 -72.4212
      11 -73.3143      12 -72.7499      13 -73.3727      14 -72.9473      15 -72.6081
      16 -73.0757      17 -72.5192      18 -73.0824      19 -73.0090      20 -72.4873
      21 -73.1736      22 -72.7642      23 -73.0621      24 -73.5331      25 -73.3590
      26 -73.4718      27 -72.6264      28 -72.8277      29 -73.5934      30 -73.4092
      31 -72.9545      32 -72.8514      33 -72.9236      34 -72.7763      35 -73.3742
      36 -72.9664      37 -72.5286      38 -73.0916      39 -72.9481      40 -72.7771
      41 -72.2891      42 -73.0323      43 -73.0114      44 -72.4571      45 -73.1382
      46 -72.7432      47 -72.8135      48 -73.1204      49 -76.4209      50 -76.2975
      51 -76.3226      52 -76.4325      53 -75.9480      54 -76.1745      55 -76.2477
      56 -75.9642      57 -77.0120      58 -76.2794      59 -76.3576      60 -76.6412
      61 -76.3421      62 -76.0639      63 -76.1836      64 -76.0267      65 -48.6595
      66 -49.2642      67 -49.3104      68 -49.0195      69 -49.6281      70 -48.6910
      71 -48.8147      72 -49.5426      73 -48.8487      74 -49.1125      75 -82.0668
      76 -81.8041      77 -82.2825      78 -82.6689      79 -82.0937      80 -82.5487
      81 -82.0064
```

The point-charge model gives +0.631 eV for the images. Beyond 5.09 Å the 37 far atoms' potentials differ from the model's by −0.243 V, with a scatter of 0.165 V. So E_corr = 0.631 − (+2)(−0.243) = +1.117 eV.

E_defect − E_perfect = −1000.3265 − (−958.9641) = −41.362 eV.

With the second sampling of k the same atoms gave this.

```
   1 F= -.10003191E+04 E0= -.10003191E+04  d E =-.188959E-12  mag=     4.0000
```

There the difference is −1000.3191 − (−958.9397) = −41.379 eV. The error bar is √(0.017² + 0.329² + 0.014²), which is rounded to 0.33 eV.

Against the pure elements, with E_F = 0, E_f = −41.362 + (1.117) − (−28.928) + (+2)(4.807) = −1.70 ± 0.33 eV. It becomes −1.70 − (−9.11) = 7.41 eV when O-rich and −1.70 − (−2.47) = 0.77 eV when O-poor.

##### Charge +1

VASP printed this energy after each step of the relaxation, in eV, and then these last iterations.

```
   1 F= -.98967918E+03 E0= -.98967918E+03  d E =-.124040E-44  mag=     5.0000
   1 F= -.99095097E+03 E0= -.99095097E+03  d E =-.156424E-14  mag=     5.0000
   1 F= -.99140046E+03 E0= -.99140046E+03  d E =-.985360E-29  mag=     5.0000
   1 F= -.99124007E+03 E0= -.99124007E+03  d E =-.357907E-21  mag=     5.0000
   1 F= -.99177075E+03 E0= -.99177075E+03  d E =-.911827E-24  mag=     5.0000
   1 F= -.99181725E+03 E0= -.99181725E+03  d E =-.755797E-22  mag=     5.0000
   1 F= -.99176004E+03 E0= -.99176004E+03  d E =-.195687E-25  mag=     5.0000
   1 F= -.99194170E+03 E0= -.99194170E+03  d E =-.261177E-25  mag=     5.0000
   1 F= -.99186682E+03 E0= -.99186682E+03  d E =-.770780E-15  mag=     5.0000
   1 F= -.99194193E+03 E0= -.99194193E+03  d E =-.872448E-26  mag=     5.0000
   1 F= -.99170131E+03 E0= -.99170131E+03  d E =-.756871E-26  mag=     5.0020
   1 F= -.98947751E+03 E0= -.98947751E+03  d E =-.989478E+03  mag=     3.0000
   1 F= -.99159162E+03 E0= -.99159162E+03  d E =-.328890E-60  mag=     3.0000
   1 F= -.99164021E+03 E0= -.99164021E+03  d E =-.163267E-14  mag=     3.0000
   1 F= -.99165173E+03 E0= -.99165173E+03  d E =-.349961E-13  mag=     3.0000
   1 F= -.99168322E+03 E0= -.99168322E+03  d E =-.592680E-63  mag=     3.0002
   1 F= -.99167989E+03 E0= -.99167989E+03  d E =-.607172E-11  mag=     3.0000
   1 F= -.99170651E+03 E0= -.99170651E+03  d E =-.192793E-37  mag=     3.0000
   1 F= -.99172211E+03 E0= -.99172211E+03  d E =-.340942E-61  mag=     2.9994
   1 F= -.99176886E+03 E0= -.99176886E+03  d E =-.876251E-49  mag=     3.0000
   1 F= -.99175864E+03 E0= -.99175864E+03  d E =-.323940E-32  mag=     3.0000
   1 F= -.99182818E+03 E0= -.99182818E+03  d E =-.117075E-35  mag=     3.0000
   1 F= -.99181732E+03 E0= -.99181732E+03  d E =-.157331E-27  mag=     3.0000
   1 F= -.99186564E+03 E0= -.99186564E+03  d E =-.351249E-28  mag=     3.0000
   1 F= -.99183403E+03 E0= -.99183403E+03  d E =-.123743E-20  mag=     3.0000
   1 F= -.99189375E+03 E0= -.99189375E+03  d E =-.152358E-23  mag=     3.0000
   1 F= -.99190224E+03 E0= -.99190224E+03  d E =-.436160E-17  mag=     3.0000
   1 F= -.99191086E+03 E0= -.99191086E+03  d E =-.446057E-16  mag=     3.0000
   1 F= -.99191577E+03 E0= -.99191577E+03  d E =-.623750E-18  mag=     3.0000
   1 F= -.99192294E+03 E0= -.99192294E+03  d E =-.197547E-14  mag=     3.0000
   1 F= -.99192184E+03 E0= -.99192184E+03  d E =-.175321E-11  mag=     3.0000
   1 F= -.99193263E+03 E0= -.99193263E+03  d E =-.163422E-13  mag=     3.0000
   1 F= -.99193327E+03 E0= -.99193327E+03  d E =-.228739E-15  mag=     3.0000
   1 F= -.99194378E+03 E0= -.99194378E+03  d E =-.963060E-12  mag=     3.0000
   1 F= -.99194303E+03 E0= -.99194303E+03  d E =-.431264E-15  mag=     3.0000
   1 F= -.99195167E+03 E0= -.99195167E+03  d E =-.341398E-13  mag=     3.0000
   1 F= -.99195113E+03 E0= -.99195113E+03  d E =-.749370E-14  mag=     3.0000
   1 F= -.99196101E+03 E0= -.99196101E+03  d E =-.652358E-13  mag=     3.0000

       N       E                     dE             d eps       ncg     rms          rms(c)
...
DAV:   6    -0.991960887064E+03    0.15478E-02   -0.13152E-02  1856   0.343E-01    0.389E-01
DAV:   7    -0.991959697744E+03    0.11893E-02   -0.16760E-02  1680   0.425E-01    0.195E-01
DAV:   8    -0.991960008085E+03   -0.31034E-03   -0.39212E-03  1624   0.206E-01    0.153E-01
DAV:   9    -0.991960293598E+03   -0.28551E-03   -0.36224E-03  1288   0.176E-01    0.126E-01
DAV:  10    -0.991961072235E+03   -0.77864E-03   -0.43824E-03  1456   0.155E-01    0.143E-01
DAV:  11    -0.991961010507E+03    0.61728E-04   -0.12631E-03   928   0.117E-01
   1 F= -.99196101E+03 E0= -.99196101E+03  d E =-.652358E-13  mag=     3.0000

  free  energy   TOTEN  =      -991.96101051 eV
  energy  without entropy=     -991.96101051  energy(sigma->0) =     -991.96101051
```

It has 2 electrons more than the nominal charges would give. It started from PET-OMat's structure, with the bonds round one or two ions bent to hold the extra charge, slightly shaken. In 38 steps F fell by 2.28 eV, E0 ended at −991.9610 eV, and the largest force ended at 0.055 eV/Å. The cell's moment is 3.00 μB, against 2.00 without the defect. The last 28 of those steps, a run of their own, and the second sampling of k took 179 min of wall time on 16 CPU cores.

Its atoms are O 1 to 48, Al 49 to 64, Sc 65 to 74 and Ce 75 to 81. These are the relaxed atoms nearest to the defect, and any others that moved far, with the moments that VASP found in their spheres.

| Atom | From the defect (Å) | Offset x, y, z (Å) | Moved (Å) | Moment (μB) |
|---|---|---|---|---|
| Ce81 (the defect's) | 0.00 | 0.00 0.00 0.00 |  | 1.49 |
| O37 | 2.33 | −0.03 1.22 1.99 | 1.42 | 0.01 |
| O2 | 2.39 | −0.31 −0.78 −2.24 | 0.22 | 0.00 |
| O28 | 2.48 | 1.93 0.51 −1.46 | 0.36 | 0.00 |
| O32 | 2.52 | 1.36 −2.07 −0.51 | 0.39 | 0.00 |
| O10 | 2.60 | −1.92 1.75 0.02 | 0.53 | 0.00 |
| O39 | 2.69 | −0.70 −2.04 1.62 | 0.37 | 0.00 |
| Al57 | 2.84 | 1.56 −1.19 −2.06 | 1.89 | 0.00 |
| Al62 | 3.00 | −1.02 2.48 1.33 | 0.61 | 0.00 |
| Ce75 | 3.06 | −2.73 −0.26 −1.37 | 0.29 | −0.79 |
| Sc74 | 3.19 | −0.49 −0.37 3.13 | 0.23 | 0.09 |
| O12 | 3.20 | −2.94 −0.78 0.99 | 0.07 | 0.01 |
| Ce79 | 3.28 | 2.25 2.37 0.37 | 0.29 | −0.75 |
| Sc66 | 3.41 | 1.22 −2.82 1.48 | 0.17 | 0.03 |
| Ce80 | 4.02 | −0.08 −3.69 −1.61 | 0.37 | 0.99 |
| O25 | 4.38 | 0.92 −2.35 −3.58 | 0.61 | 0.00 |
| O38 | 4.51 | −1.65 3.04 2.90 | 0.70 | 0.00 |
| Ce78 | 4.59 | 4.41 0.23 −1.25 | 0.36 | 1.01 |
| O44 | 4.62 | 0.01 1.10 4.49 | 0.39 | 0.00 |
| O27 | 6.40 | −0.12 −5.86 −2.58 | 0.30 | 0.00 |

On the way, 1 of the magnetic ions' moments turned over, so this energy also has that change of spin order in it.

VASP's levels round the last filled one were these, in eV.

```
 spin component 1
 k-point     1 :       0.2300   -0.1880   -0.3330
  band No.  band energies     occupation
    261       4.5140      1.00000
    262       4.5802      1.00000
    263       4.7897      1.00000
    264       5.2312      1.00000
    265       7.5312      1.00000
    266       8.0234      1.00000
    267       8.5790      0.00000
    268       8.6548      0.00000
    269       8.7170      0.00000
    270       8.7946      0.00000
    271       8.8854      0.00000
    272       8.9271      0.00000
 spin component 2
 k-point     1 :       0.2300   -0.1880   -0.3330
  band No.  band energies     occupation
    258       3.5565      1.00000
    259       3.7151      1.00000
    260       3.7898      1.00000
    261       4.9902      1.00000
    262       5.1263      1.00000
    263       5.1604      1.00000
    264       8.5470      0.00000
    265       8.5865      0.00000
    266       8.6784      0.00000
    267       8.7525      0.00000
    268       8.8083      0.00000
    269       8.8730      0.00000
```

The mean potential at the atoms differs from the perfect cell's so that −0.341 eV is added to each, and the perfect cell's highest filled level, 4.804 eV, is taken away. The shares are from VASP's projections on the atoms.

| Spin | Band | Level (eV) | Filling | Atoms spanned | Largest shares |
|---|---|---|---|---|---|
| up | 265 | 2.39 | 1.00 | 3.8 | Ce81 45%, Ce75 19%, Ce79 15% |
| up | 266 | 2.88 | 1.00 | 6.4 | Ce81 33%, Ce79 17%, Sc74 9% |
| up | 267 | 3.43 | 0.00 | 12.2 | Sc66 20%, Sc73 12%, Sc74 7% |
| down | 263 | 0.02 | 1.00 | 1 | Ce76 98% |
| down | 264 | 3.40 | 0.00 | 15.1 | Sc66 16%, Ce79 8%, Ce81 8% |

VASP's potentials at the atoms were these, in eV.

```
       1 -72.9336       2 -72.7675       3 -72.3732       4 -73.1515       5 -72.5374
       6 -73.2581       7 -73.0272       8 -72.4726       9 -73.0183      10 -72.4587
      11 -73.3220      12 -72.7859      13 -73.3309      14 -72.9794      15 -72.5435
      16 -73.1139      17 -72.5283      18 -73.0701      19 -73.0152      20 -72.5403
      21 -73.2007      22 -72.8286      23 -73.0643      24 -73.5670      25 -73.2622
      26 -73.5055      27 -72.6776      28 -72.8524      29 -73.6009      30 -73.3971
      31 -72.8524      32 -72.7335      33 -72.9325      34 -72.5186      35 -73.3391
      36 -72.9521      37 -72.4291      38 -73.0432      39 -72.9364      40 -72.7977
      41 -72.3262      42 -72.9679      43 -73.0578      44 -72.4424      45 -73.1525
      46 -72.7602      47 -72.9057      48 -73.2272      49 -76.4179      50 -76.3798
      51 -76.3345      52 -76.4692      53 -76.0222      54 -76.1289      55 -76.2970
      56 -76.0114      57 -76.9689      58 -76.3359      59 -76.3598      60 -76.6797
      61 -76.3294      62 -75.9906      63 -76.3290      64 -76.0619      65 -48.6975
      66 -49.2164      67 -49.3382      68 -49.0347      69 -49.6406      70 -48.6557
      71 -48.6738      72 -49.5018      73 -48.8783      74 -48.9359      75 -82.0834
      76 -81.8124      77 -82.3949      78 -82.5435      79 -81.9581      80 -82.5018
      81 -81.6416
```

The point-charge model gives +0.158 eV for the images. Beyond 5.09 Å the 35 far atoms' potentials differ from the model's by −0.295 V, with a scatter of 0.170 V. So E_corr = 0.158 − (+1)(−0.295) = +0.452 eV.

E_defect − E_perfect = −991.9610 − (−958.9641) = −32.997 eV.

With the second sampling of k the same atoms gave this.

```
   1 F= -.99204575E+03 E0= -.99204575E+03  d E =-.118179E-12  mag=     3.0000
```

There the difference is −992.0457 − (−958.9397) = −33.106 eV. The error bar is √(0.109² + 0.170² + 0.003²), which is rounded to 0.20 eV.

Against the pure elements, with E_F = 0, E_f = −32.997 + (0.452) − (−28.928) + (+1)(4.807) = 1.19 ± 0.20 eV. It becomes 1.19 − (−9.11) = 10.30 eV when O-rich and 1.19 − (−2.47) = 3.67 eV when O-poor.

##### Its transition levels

Its lowest states cross where E_F = (−1.70 − (−3.68))/1 = 1.98 eV, from +3 to +2 and E_F = (1.19 − (−1.70))/1 = 2.89 eV, from +2 to +1.

#### The Ce-on-Sc antisite, on site Sc3

##### Charge +1

VASP printed this energy after each step of the relaxation, in eV, and then these last iterations.

```
   1 F= -.98026093E+03 E0= -.98026093E+03  d E =-.249054E-34  mag=     2.0000
   1 F= -.98239892E+03 E0= -.98239892E+03  d E =-.982399E+03  mag=     2.0000
   2 F= -.98202664E+03 E0= -.98202664E+03  d E =-.982027E+03  mag=     2.0000
   3 F= -.98278066E+03 E0= -.98278066E+03  d E =-.982781E+03  mag=     2.0000
   4 F= -.98218425E+03 E0= -.98218425E+03  d E =-.982184E+03  mag=     2.0000
   5 F= -.98286833E+03 E0= -.98286833E+03  d E =-.982868E+03  mag=     2.0000
   6 F= -.98260612E+03 E0= -.98260612E+03  d E =-.982606E+03  mag=     2.0000
   7 F= -.98291995E+03 E0= -.98291995E+03  d E =-.982920E+03  mag=     2.0000
   8 F= -.98278103E+03 E0= -.98278103E+03  d E =-.982781E+03  mag=     2.0000
   9 F= -.98294388E+03 E0= -.98294388E+03  d E =-.982944E+03  mag=     2.0000
  10 F= -.98287798E+03 E0= -.98287798E+03  d E =-.982878E+03  mag=     2.0000
  11 F= -.98295892E+03 E0= -.98295892E+03  d E =-.982959E+03  mag=     2.0000
  12 F= -.98290176E+03 E0= -.98290176E+03  d E =-.982902E+03  mag=     2.0000
  13 F= -.98295847E+03 E0= -.98295847E+03  d E =-.982958E+03  mag=     2.0000
  14 F= -.98293323E+03 E0= -.98293323E+03  d E =-.982933E+03  mag=     2.0000
  15 F= -.98296996E+03 E0= -.98296996E+03  d E =-.982970E+03  mag=     2.0000
  16 F= -.98295438E+03 E0= -.98295438E+03  d E =-.982954E+03  mag=     2.0000
  17 F= -.98297053E+03 E0= -.98297053E+03  d E =-.982971E+03  mag=     2.0000
  18 F= -.98291088E+03 E0= -.98291088E+03  d E =-.982911E+03  mag=     2.0000
  19 F= -.98297219E+03 E0= -.98297219E+03  d E =-.982972E+03  mag=     2.0000
  20 F= -.98295811E+03 E0= -.98295811E+03  d E =-.982958E+03  mag=     2.0000
  21 F= -.98297038E+03 E0= -.98297038E+03  d E =-.982970E+03  mag=     2.0000
  22 F= -.98294186E+03 E0= -.98294186E+03  d E =-.982942E+03  mag=     2.0000
   1 F= -.98297328E+03 E0= -.98297328E+03  d E =-.341560E-17  mag=     2.0000

       N       E                     dE             d eps       ncg     rms          rms(c)
DAV:   1    -0.982973248068E+03   -0.98297E+03   -0.16893E-03   780   0.144E-01    0.404E-02
DAV:   2    -0.982973269488E+03   -0.21419E-04   -0.20061E-04   660   0.673E-02    0.316E-02
DAV:   3    -0.982973279373E+03   -0.98848E-05   -0.96842E-05   660   0.536E-02
   1 F= -.98297328E+03 E0= -.98297328E+03  d E =-.341560E-17  mag=     2.0000

  free  energy   TOTEN  =      -982.97327937 eV
  energy  without entropy=     -982.97327937  energy(sigma->0) =     -982.97327937
```

It has 1 hole more than the nominal charges would give. It started from the perfect crystal's positions, with the bonds round one or two ions bent to hold the extra charge, slightly shaken. In 24 steps F fell by 2.71 eV, E0 ended at −982.9733 eV, and the largest force ended at 0.225 eV/Å. The cell's moment is 2.00 μB, against 2.00 without the defect. The relaxation and the second sampling of k took 97 min of wall time on 60 CPU cores.

Its atoms are O 1 to 48, Al 49 to 64, Sc 65 to 73 and Ce 74 to 80. These are the relaxed atoms nearest to the defect, and any others that moved far, with the moments that VASP found in their spheres.

| Atom | From the defect (Å) | Offset x, y, z (Å) | Moved (Å) | Moment (μB) |
|---|---|---|---|---|
| Ce77 (the defect's) | 0.00 | 0.00 0.00 0.00 | 0.14 | 0.00 |
| O41 | 2.19 | −0.91 −1.45 −1.37 | 0.23 | 0.00 |
| O46 | 2.23 | 0.08 2.01 0.96 | 0.08 | 0.00 |
| O31 | 2.34 | −0.43 1.40 −1.82 | 0.04 | 0.00 |
| O14 | 2.36 | 2.03 −0.60 −1.03 | 0.15 | 0.00 |
| O48 | 2.40 | −0.34 −0.95 2.18 | 0.18 | 0.00 |
| O40 | 2.46 | −2.33 0.79 −0.05 | 0.04 | 0.00 |
| O1 | 2.58 | 2.08 0.38 1.47 | 0.09 | 0.00 |
| O47 | 2.96 | 0.74 −2.85 0.23 | 0.25 | 0.00 |
| Al58 | 3.19 | 1.63 2.08 1.79 | 0.05 | 0.00 |
| Al53 | 3.24 | 3.20 −0.37 0.31 | 0.07 | 0.00 |
| Al63 | 3.28 | 0.25 −2.65 1.92 | 0.09 | 0.00 |
| Al64 | 3.32 | −0.45 −3.12 −1.07 | 0.06 | 0.00 |
| Sc68 | 3.37 | −1.93 2.52 1.13 | 0.07 | 0.00 |

VASP's levels round the last filled one were these, in eV.

```
 spin component 1
 k-point     1 :       0.2300   -0.1880   -0.3330
  band No.  band energies     occupation
    255       3.3847      1.00000
    256       3.4572      1.00000
    257       4.4336      1.00000
    258       4.5168      1.00000
    259       4.5626      1.00000
    260       4.6070      1.00000
    261       5.7873      0.00000
    262       5.8296      0.00000
    263       5.8589      0.00000
    264       5.8824      0.00000
    265       5.8907      0.00000
    266       6.0084      0.00000
 spin component 2
 k-point     1 :       0.2300   -0.1880   -0.3330
  band No.  band energies     occupation
    253       3.2796      1.00000
    254       3.3190      1.00000
    255       3.3826      1.00000
    256       3.4452      1.00000
    257       4.9723      1.00000
    258       5.0824      1.00000
    259       5.7865      0.00000
    260       5.8292      0.00000
    261       5.8572      0.00000
    262       5.8811      0.00000
    263       5.8931      0.00000
    264       6.0091      0.00000
```

The mean potential at the atoms differs from the perfect cell's so that −0.173 eV is added to each, and the perfect cell's highest filled level, 4.804 eV, is taken away. The shares are from VASP's projections on the atoms.

| Spin | Band | Level (eV) | Filling | Atoms spanned | Largest shares |
|---|---|---|---|---|---|
| up | 260 | −0.37 | 1.00 | 1 | Ce74 98% |
| up | 261 | 0.81 | 0.00 | 1.1 | Ce77 97% |
| up | 262 | 0.85 | 0.00 | 1 | Ce77 98% |
| up | 263 | 0.88 | 0.00 | 1.1 | Ce77 97% |
| up | 264 | 0.91 | 0.00 | 1.1 | Ce77 95% |
| up | 265 | 0.91 | 0.00 | 1.1 | Ce77 97% |
| up | 266 | 1.03 | 0.00 | 1.1 | Ce77 97% |
| down | 258 | 0.11 | 1.00 | 1 | Ce75 99% |
| down | 259 | 0.81 | 0.00 | 1.1 | Ce77 98% |
| down | 260 | 0.85 | 0.00 | 1 | Ce77 98% |
| down | 261 | 0.88 | 0.00 | 1.1 | Ce77 97% |
| down | 262 | 0.90 | 0.00 | 1.1 | Ce77 94% |
| down | 263 | 0.92 | 0.00 | 1.1 | Ce77 98% |
| down | 264 | 1.03 | 0.00 | 1.1 | Ce77 97% |

VASP's potentials at the atoms were these, in eV.

```
       1 -73.4685       2 -73.4431       3 -72.5981       4 -73.0073       5 -72.6706
       6 -73.4174       7 -73.0650       8 -72.6298       9 -73.3281      10 -72.4705
      11 -73.4781      12 -73.0971      13 -73.4395      14 -73.4510      15 -72.9211
      16 -73.0662      17 -72.5508      18 -73.2024      19 -73.1566      20 -72.7719
      21 -73.2238      22 -72.7739      23 -72.9926      24 -73.4382      25 -73.0831
      26 -73.5750      27 -72.5269      28 -73.0295      29 -72.7176      30 -73.3057
      31 -73.4125      32 -72.5543      33 -73.1828      34 -72.6899      35 -73.5938
      36 -73.1268      37 -73.2153      38 -73.0946      39 -72.8675      40 -73.3047
      41 -73.1826      42 -73.0923      43 -73.2007      44 -72.7049      45 -73.2391
      46 -73.2555      47 -73.2648      48 -73.7917      49 -76.4627      50 -76.4069
      51 -76.3846      52 -76.5866      53 -76.4248      54 -76.2863      55 -76.3741
      56 -76.1895      57 -76.4192      58 -76.6596      59 -76.5566      60 -76.5267
      61 -76.2458      62 -76.1645      63 -76.3959      64 -76.3622      65 -48.9507
      66 -49.0449      67 -49.9006      68 -49.1306      69 -50.1278      70 -48.9950
      71 -49.0321      72 -48.8670      73 -49.8999      74 -82.4158      75 -81.8629
      76 -82.6482      77 -87.0047      78 -82.4675      79 -81.9876      80 -82.5450
```

The point-charge model gives +0.158 eV for the images. Beyond 5.09 Å the 31 far atoms' potentials differ from the model's by −0.202 V, with a scatter of 0.059 V. So E_corr = 0.158 − (+1)(−0.202) = +0.360 eV.

E_defect − E_perfect = −982.9733 − (−958.9641) = −24.009 eV.

With the second sampling of k the same atoms gave this.

```
   1 F= -.98296298E+03 E0= -.98296298E+03  d E =-.275249E-17  mag=     2.0000
```

There the difference is −982.9630 − (−958.9397) = −24.023 eV. The error bar is √(0.014² + 0.059² + 0.006²), which is rounded to 0.06 eV.

Against the pure elements, with E_F = 0, E_f = −24.009 + (0.360) − (−28.928) + (−11.084) + (+1)(4.807) = −1.00 ± 0.06 eV. It becomes −1.00 − (−9.11) + (−7.99) = 0.12 eV when O-rich and −1.00 − (−2.47) + (−1.36) = 0.12 eV when O-poor.

##### Charge 0

VASP printed this energy after each step of the relaxation, in eV, and then these last iterations.

```
   1 F= -.97783837E+03 E0= -.97783837E+03  d E =-.671427E-17  mag=     3.0000
   1 F= -.97752367E+03 E0= -.97752367E+03  d E =-.977524E+03  mag=     3.0000
   2 F= -.97804250E+03 E0= -.97804250E+03  d E =-.978043E+03  mag=     3.0000
   3 F= -.97791615E+03 E0= -.97791615E+03  d E =-.977916E+03  mag=     3.0000
   4 F= -.97810528E+03 E0= -.97810528E+03  d E =-.978105E+03  mag=     3.0000
   5 F= -.97805002E+03 E0= -.97805002E+03  d E =-.978050E+03  mag=     3.0000
   6 F= -.97812907E+03 E0= -.97812907E+03  d E =-.978129E+03  mag=     3.0000
   7 F= -.97810838E+03 E0= -.97810838E+03  d E =-.978108E+03  mag=     3.0000
   1 F= -.97812935E+03 E0= -.97812935E+03  d E =-.162614E-11  mag=     3.0000
   1 F= -.97812714E+03 E0= -.97812714E+03  d E =-.231762E-14  mag=     3.0000
   1 F= -.97798588E+03 E0= -.97798588E+03  d E =-.977986E+03  mag=     3.0000
   2 F= -.97812764E+03 E0= -.97812764E+03  d E =-.978128E+03  mag=     3.0000
   3 F= -.97811037E+03 E0= -.97811037E+03  d E =-.978110E+03  mag=     3.0000
   4 F= -.97812826E+03 E0= -.97812826E+03  d E =-.978128E+03  mag=     3.0000
   5 F= -.97810041E+03 E0= -.97810041E+03  d E =-.978100E+03  mag=     3.0000
   6 F= -.97813362E+03 E0= -.97813362E+03  d E =-.978134E+03  mag=     3.0000
   7 F= -.97811877E+03 E0= -.97811877E+03  d E =-.978119E+03  mag=     3.0000
   8 F= -.97813199E+03 E0= -.97813199E+03  d E =-.978132E+03  mag=     3.0000
   9 F= -.97810558E+03 E0= -.97810558E+03  d E =-.978106E+03  mag=     3.0000
  10 F= -.97813588E+03 E0= -.97813588E+03  d E =-.978136E+03  mag=     3.0000
  11 F= -.97812167E+03 E0= -.97812167E+03  d E =-.978122E+03  mag=     3.0000
  12 F= -.97813356E+03 E0= -.97813356E+03  d E =-.978134E+03  mag=     3.0000
  13 F= -.97811079E+03 E0= -.97811079E+03  d E =-.978111E+03  mag=     3.0000
   1 F= -.97813518E+03 E0= -.97813518E+03  d E =-.703598E-14  mag=     3.0000

       N       E                     dE             d eps       ncg     rms          rms(c)
DAV:   1    -0.978135153528E+03   -0.97814E+03   -0.57515E-04   690   0.894E-02    0.167E-02
DAV:   2    -0.978135171708E+03   -0.18180E-04   -0.18212E-04   660   0.641E-02    0.138E-02
DAV:   3    -0.978135181542E+03   -0.98340E-05   -0.99794E-05   660   0.417E-02
   1 F= -.97813518E+03 E0= -.97813518E+03  d E =-.703598E-14  mag=     3.0000

  free  energy   TOTEN  =      -978.13518154 eV
  energy  without entropy=     -978.13518154  energy(sigma->0) =     -978.13518154
```

At this charge every ion could keep its nominal one. It started from PET-OMat's structure, slightly shaken. In 24 steps F fell by 0.30 eV, E0 ended at −978.1352 eV, and the largest force ended at 0.226 eV/Å. The cell's moment is 3.00 μB, against 2.00 without the defect. The last 15 of those steps, a run of their own, and the second sampling of k took 48 min of wall time on 60 CPU cores.

Its atoms are O 1 to 48, Al 49 to 64, Sc 65 to 73 and Ce 74 to 80. These are the relaxed atoms nearest to the defect, and any others that moved far, with the moments that VASP found in their spheres.

| Atom | From the defect (Å) | Offset x, y, z (Å) | Moved (Å) | Moment (μB) |
|---|---|---|---|---|
| Ce77 (the defect's) | 0.00 | 0.00 0.00 0.00 | 0.17 | 0.98 |
| O41 | 2.34 | −1.01 −1.50 −1.48 | 0.39 | 0.00 |
| O46 | 2.37 | 0.08 2.15 1.00 | 0.19 | 0.00 |
| O14 | 2.45 | 2.11 −0.64 −1.05 | 0.25 | 0.00 |
| O31 | 2.45 | −0.47 1.48 −1.89 | 0.12 | 0.00 |
| O48 | 2.46 | −0.31 −0.95 2.25 | 0.27 | −0.01 |
| O40 | 2.55 | −2.39 0.87 −0.08 | 0.10 | 0.00 |
| O1 | 2.64 | 2.14 0.45 1.48 | 0.05 | 0.00 |
| O47 | 2.92 | 0.72 −2.82 0.22 | 0.25 | 0.00 |
| Al58 | 3.22 | 1.63 2.13 1.78 | 0.05 | 0.00 |
| Al53 | 3.25 | 3.22 −0.34 0.31 | 0.08 | 0.00 |
| Al63 | 3.25 | 0.27 −2.62 1.91 | 0.09 | 0.00 |
| Al64 | 3.31 | −0.46 −3.08 −1.10 | 0.09 | 0.00 |
| Sc68 | 3.36 | −1.89 2.55 1.10 | 0.04 | 0.00 |

VASP's levels round the last filled one were these, in eV.

```
 spin component 1
 k-point     1 :       0.2300   -0.1880   -0.3330
  band No.  band energies     occupation
    256       3.4576      1.00000
    257       4.4292      1.00000
    258       4.4522      1.00000
    259       4.4893      1.00000
    260       4.5072      1.00000
    261       4.7335      1.00000
    262       8.3995      0.00000
    263       8.4551      0.00000
    264       8.4692      0.00000
    265       8.5263      0.00000
    266       8.5951      0.00000
    267       8.6646      0.00000
 spin component 2
 k-point     1 :       0.2300   -0.1880   -0.3330
  band No.  band energies     occupation
    253       3.2915      1.00000
    254       3.3549      1.00000
    255       3.4087      1.00000
    256       3.4614      1.00000
    257       5.0091      1.00000
    258       5.1151      1.00000
    259       8.3961      0.00000
    260       8.4540      0.00000
    261       8.4749      0.00000
    262       8.5225      0.00000
    263       8.5944      0.00000
    264       8.6597      0.00000
```

The mean potential at the atoms differs from the perfect cell's so that −0.184 eV is added to each, and the perfect cell's highest filled level, 4.804 eV, is taken away. The shares are from VASP's projections on the atoms.

| Spin | Band | Level (eV) | Filling | Atoms spanned | Largest shares |
|---|---|---|---|---|---|
| up | 261 | −0.25 | 1.00 | 1.1 | Ce77 97% |
| up | 262 | 3.41 | 0.00 | 4.2 | Sc69 46%, Sc67 12%, Sc73 6% |
| down | 258 | 0.13 | 1.00 | 1 | Ce79 99% |
| down | 259 | 3.41 | 0.00 | 4.9 | Sc69 41%, Sc67 14%, Sc73 6% |

E_defect − E_perfect = −978.1352 − (−958.9641) = −19.171 eV.

With the second sampling of k the same atoms gave this.

```
   1 F= -.97811081E+03 E0= -.97811081E+03  d E =-.122274E-14  mag=     3.0000
```

There the difference is −978.1108 − (−958.9397) = −19.171 eV. The error bar is √(0.000² + 0.007²), which is rounded to 0.01 eV.

Against the pure elements, with E_F = 0, E_f = −19.171 − (−28.928) + (−11.084) = −1.33 ± 0.01 eV. It becomes −1.33 − (−9.11) + (−7.99) = −0.21 eV when O-rich and −1.33 − (−2.47) + (−1.36) = −0.21 eV when O-poor.

##### Charge −1

VASP printed this energy after each step of the relaxation, in eV, and then these last iterations.

```
   1 F= -.96851090E+03 E0= -.96851090E+03  d E =-.868372E-08  mag=     2.0000
   1 F= -.96915266E+03 E0= -.96915266E+03  d E =-.969153E+03  mag=     2.0000
   2 F= -.96871299E+03 E0= -.96871299E+03  d E =-.968713E+03  mag=     2.0000
   3 F= -.96957572E+03 E0= -.96957572E+03  d E =-.969576E+03  mag=     2.0000
   4 F= -.96873589E+03 E0= -.96873589E+03  d E =-.968736E+03  mag=     2.0000
   5 F= -.96963687E+03 E0= -.96963687E+03  d E =-.969637E+03  mag=     2.0000
   6 F= -.96939942E+03 E0= -.96939942E+03  d E =-.969399E+03  mag=     2.0000
   7 F= -.96969704E+03 E0= -.96969704E+03  d E =-.969697E+03  mag=     2.0000
   8 F= -.96958200E+03 E0= -.96958200E+03  d E =-.969582E+03  mag=     2.0000
   9 F= -.96973510E+03 E0= -.96973510E+03  d E =-.969735E+03  mag=     2.0000
  10 F= -.96960833E+03 E0= -.96960833E+03  d E =-.969608E+03  mag=     2.0000
  11 F= -.96973083E+03 E0= -.96973083E+03  d E =-.969731E+03  mag=     2.0000
  12 F= -.96970641E+03 E0= -.96970641E+03  d E =-.969706E+03  mag=     2.0000
  13 F= -.96975555E+03 E0= -.96975555E+03  d E =-.969756E+03  mag=     2.0000
  14 F= -.96971979E+03 E0= -.96971979E+03  d E =-.969720E+03  mag=     2.0000
  15 F= -.96976649E+03 E0= -.96976649E+03  d E =-.969766E+03  mag=     2.0000
  16 F= -.96972744E+03 E0= -.96972744E+03  d E =-.969727E+03  mag=     2.0000
  17 F= -.96977035E+03 E0= -.96977035E+03  d E =-.969770E+03  mag=     2.0000
  18 F= -.96973263E+03 E0= -.96973263E+03  d E =-.969733E+03  mag=     2.0000
  19 F= -.96977070E+03 E0= -.96977070E+03  d E =-.969771E+03  mag=     2.0000
  20 F= -.96976017E+03 E0= -.96976017E+03  d E =-.969760E+03  mag=     2.0000
  21 F= -.96976085E+03 E0= -.96976085E+03  d E =-.969761E+03  mag=     2.0000
  22 F= -.96968795E+03 E0= -.96968795E+03  d E =-.969688E+03  mag=     2.0000
   1 F= -.96976288E+03 E0= -.96976288E+03  d E =-.272681E-07  mag=     2.0000

       N       E                     dE             d eps       ncg     rms          rms(c)
DAV:   1    -0.969762948485E+03   -0.96976E+03   -0.52117E-03   840   0.159E-01    0.239E-01
DAV:   2    -0.969762861053E+03    0.87432E-04   -0.59742E-04   705   0.109E-01    0.184E-01
DAV:   3    -0.969762876151E+03   -0.15098E-04   -0.23382E-04   660   0.694E-02
   1 F= -.96976288E+03 E0= -.96976288E+03  d E =-.272681E-07  mag=     2.0000

  free  energy   TOTEN  =      -969.76287615 eV
  energy  without entropy=     -969.76287612  energy(sigma->0) =     -969.76287614
```

It started from the perfect crystal's positions, with the bonds round one or two ions bent to hold the extra charge, slightly shaken. In 24 steps F fell by 1.25 eV, E0 ended at −969.7629 eV, and the largest force ended at 0.206 eV/Å. The cell's moment is 2.00 μB, against 2.00 without the defect. The relaxation and the second sampling of k took 98 min of wall time on 60 CPU cores.

Its atoms are O 1 to 48, Al 49 to 64, Sc 65 to 73 and Ce 74 to 80. These are the relaxed atoms nearest to the defect, and any others that moved far, with the moments that VASP found in their spheres.

| Atom | From the defect (Å) | Offset x, y, z (Å) | Moved (Å) | Moment (μB) |
|---|---|---|---|---|
| Ce77 (the defect's) | 0.00 | 0.00 0.00 0.00 | 0.18 | 0.98 |
| O41 | 2.35 | −1.03 −1.50 −1.49 | 0.40 | 0.00 |
| O46 | 2.37 | 0.08 2.15 0.99 | 0.18 | 0.00 |
| O31 | 2.43 | −0.46 1.47 −1.89 | 0.09 | 0.00 |
| O14 | 2.46 | 2.12 −0.65 −1.06 | 0.27 | 0.00 |
| O48 | 2.47 | −0.31 −0.93 2.27 | 0.29 | −0.01 |
| O40 | 2.55 | −2.40 0.88 −0.08 | 0.10 | 0.00 |
| O1 | 2.63 | 2.14 0.45 1.47 | 0.06 | 0.00 |
| O47 | 2.86 | 0.70 −2.76 0.23 | 0.32 | 0.00 |
| Al58 | 3.21 | 1.63 2.14 1.76 | 0.04 | 0.00 |
| Al63 | 3.25 | 0.26 −2.60 1.93 | 0.11 | 0.00 |
| Al53 | 3.26 | 3.23 −0.33 0.30 | 0.09 | 0.00 |
| Al64 | 3.29 | −0.45 −3.07 −1.10 | 0.08 | 0.00 |
| Sc68 | 3.37 | −1.89 2.56 1.10 | 0.05 | −0.04 |

VASP's levels round the last filled one were these, in eV.

```
 spin component 1
 k-point     1 :       0.2300   -0.1880   -0.3330
  band No.  band energies     occupation
    256       3.4558      1.00000
    257       4.4150      1.00000
    258       4.4526      1.00000
    259       4.4597      1.00000
    260       4.5129      1.00000
    261       4.6870      1.00000
    262       8.5418      0.00000
    263       8.6199      0.00000
    264       8.6692      0.00000
    265       8.7462      0.00000
    266       8.8182      0.00000
    267       8.8677      0.00000
 spin component 2
 k-point     1 :       0.2300   -0.1880   -0.3330
  band No.  band energies     occupation
    254       3.3493      1.00000
    255       3.4033      1.00000
    256       3.4522      1.00000
    257       5.0526      1.00000
    258       5.1311      1.00000
    259       8.3291      1.00000
    260       8.4729      0.00000
    261       8.5023      0.00000
    262       8.5840      0.00000
    263       8.6795      0.00000
    264       8.7435      0.00000
    265       8.7995      0.00000
```

The mean potential at the atoms differs from the perfect cell's so that −0.210 eV is added to each, and the perfect cell's highest filled level, 4.804 eV, is taken away. The shares are from VASP's projections on the atoms.

| Spin | Band | Level (eV) | Filling | Atoms spanned | Largest shares |
|---|---|---|---|---|---|
| up | 261 | −0.33 | 1.00 | 1.1 | Ce77 97% |
| up | 262 | 3.53 | 0.00 | 6.2 | Sc73 35%, Sc70 13%, Sc66 10% |
| down | 258 | 0.12 | 1.00 | 1 | Ce79 99% |
| down | 259 | 3.32 | 1.00 | 8 | Sc69 25%, Sc67 18%, Sc66 10% |
| down | 260 | 3.46 | 0.00 | 5 | Sc69 38%, Sc73 19%, Sc66 9% |

The orbital that holds the electron, or part of it, spans 8 atoms and lies near the conduction band's edge, so the electron has gone to the band. From this start the defect doesn't localise that carrier, so this isn't counted as a charge state of its own. The carrier is taken as free, which leaves out any weaker binding.

##### Its transition levels

Of these states, that at 0 is lowest for every Fermi level in the gap.

#### The Ce-on-Al antisite, on site Al1

##### Charge +1

VASP printed this energy after each step of the relaxation, in eV, and then these last iterations.

```
   1 F= -.96795003E+03 E0= -.96795003E+03  d E =-.241908E-15  mag=     2.0000
   1 F= -.98257346E+03 E0= -.98257346E+03  d E =-.982573E+03  mag=     2.0000
   2 F= -.98361620E+03 E0= -.98361620E+03  d E =-.983616E+03  mag=     2.0000
   3 F= -.98560693E+03 E0= -.98560693E+03  d E =-.985607E+03  mag=     2.0000
   4 F= -.98570345E+03 E0= -.98570345E+03  d E =-.985703E+03  mag=     2.0000
   5 F= -.98568331E+03 E0= -.98568331E+03  d E =-.985683E+03  mag=     2.0000
   6 F= -.98622532E+03 E0= -.98622532E+03  d E =-.986225E+03  mag=     2.0000
   7 F= -.98652105E+03 E0= -.98652105E+03  d E =-.986521E+03  mag=     2.0000
   8 F= -.98644822E+03 E0= -.98644822E+03  d E =-.986448E+03  mag=     2.0000
   9 F= -.98669672E+03 E0= -.98669672E+03  d E =-.986697E+03  mag=     2.0000
  10 F= -.98667395E+03 E0= -.98667395E+03  d E =-.986674E+03  mag=     2.0000
  11 F= -.98676985E+03 E0= -.98676985E+03  d E =-.986770E+03  mag=     2.0000
  12 F= -.98667605E+03 E0= -.98667605E+03  d E =-.986676E+03  mag=     2.0000
  13 F= -.98679404E+03 E0= -.98679404E+03  d E =-.986794E+03  mag=     2.0000
  14 F= -.98673686E+03 E0= -.98673686E+03  d E =-.986737E+03  mag=     2.0000
  15 F= -.98680608E+03 E0= -.98680608E+03  d E =-.986806E+03  mag=     2.0000
  16 F= -.98678079E+03 E0= -.98678079E+03  d E =-.986781E+03  mag=     2.0000
  17 F= -.98681853E+03 E0= -.98681853E+03  d E =-.986819E+03  mag=     2.0000
  18 F= -.98678893E+03 E0= -.98678893E+03  d E =-.986789E+03  mag=     2.0000
  19 F= -.98682648E+03 E0= -.98682648E+03  d E =-.986826E+03  mag=     2.0000
  20 F= -.98679920E+03 E0= -.98679920E+03  d E =-.986799E+03  mag=     2.0000
  21 F= -.98682516E+03 E0= -.98682516E+03  d E =-.986825E+03  mag=     2.0000
  22 F= -.98681420E+03 E0= -.98681420E+03  d E =-.986814E+03  mag=     2.0000
  23 F= -.98681712E+03 E0= -.98681712E+03  d E =-.986817E+03  mag=     2.0000
  24 F= -.98680129E+03 E0= -.98680129E+03  d E =-.986801E+03  mag=     2.0000
  25 F= -.98682345E+03 E0= -.98682345E+03  d E =-.986823E+03  mag=     2.0000
  26 F= -.98680485E+03 E0= -.98680485E+03  d E =-.986805E+03  mag=     2.0000
   1 F= -.98680655E+03 E0= -.98680655E+03  d E =-.954489E-19  mag=     2.0000
   1 F= -.98682893E+03 E0= -.98682893E+03  d E =-.741620E-23  mag=     2.0000

       N       E                     dE             d eps       ncg     rms          rms(c)
DAV:   1    -0.986828898371E+03   -0.98683E+03   -0.42884E-04   675   0.904E-02    0.197E-02
DAV:   2    -0.986828915251E+03   -0.16880E-04   -0.16738E-04   660   0.656E-02    0.120E-02
DAV:   3    -0.986828925073E+03   -0.98221E-05   -0.97618E-05   660   0.412E-02
   1 F= -.98682893E+03 E0= -.98682893E+03  d E =-.741620E-23  mag=     2.0000

  free  energy   TOTEN  =      -986.82892507 eV
  energy  without entropy=     -986.82892507  energy(sigma->0) =     -986.82892507
```

It has 1 hole more than the nominal charges would give. It started from the perfect crystal's positions, with the bonds round one or two ions bent to hold the extra charge, slightly shaken. In 29 steps F fell by 18.88 eV, E0 ended at −986.8289 eV, and the largest force ended at 0.230 eV/Å. The cell's moment is 2.00 μB, against 2.00 without the defect. The relaxation and the second sampling of k took 69 min of wall time on 60 CPU cores.

Its atoms are O 1 to 48, Al 49 to 63, Sc 64 to 73 and Ce 74 to 80. These are the relaxed atoms nearest to the defect, and any others that moved far, with the moments that VASP found in their spheres.

| Atom | From the defect (Å) | Offset x, y, z (Å) | Moved (Å) | Moment (μB) |
|---|---|---|---|---|
| Ce77 (the defect's) | 0.00 | 0.00 0.00 0.00 | 0.61 | 0.00 |
| O32 | 2.06 | 0.45 −2.01 0.00 | 0.65 | 0.00 |
| O28 | 2.11 | 0.99 1.53 −1.07 | 0.33 | 0.00 |
| O37 | 2.21 | −1.41 1.08 1.32 | 0.43 | 0.00 |
| O2 | 2.25 | −1.37 −0.43 −1.73 | 0.21 | −0.01 |
| O36 | 2.65 | 2.45 −0.19 1.00 | 0.32 | 0.00 |
| O45 | 2.90 | 0.46 −0.67 2.78 | 0.18 | 0.00 |
| O39 | 3.06 | −1.87 −1.67 1.75 | 0.33 | 0.00 |
| Al63 | 3.16 | 1.81 0.49 2.54 | 0.13 | 0.00 |
| Sc65 | 3.24 | −0.07 −2.61 1.91 | 0.29 | 0.00 |
| O29 | 3.30 | 1.99 −0.91 −2.47 | 0.20 | 0.00 |
| O41 | 3.45 | 1.41 2.16 2.30 | 0.23 | 0.00 |
| Sc73 | 3.54 | −1.70 0.02 3.11 | 0.05 | 0.00 |
| Al61 | 3.58 | −2.03 2.71 1.17 | 0.19 | 0.00 |
| Ce78 | 3.62 | 3.35 0.63 −1.22 | 0.37 | 0.98 |
| Ce79 | 3.74 | 1.52 3.41 0.26 | 0.45 | −0.98 |
| Ce75 | 4.98 | 1.82 −4.63 0.25 | 0.32 | −0.98 |

VASP's levels round the last filled one were these, in eV.

```
 spin component 1
 k-point     1 :       0.2300   -0.1880   -0.3330
  band No.  band energies     occupation
    259       3.4055      1.00000
    260       3.4592      1.00000
    261       4.3921      1.00000
    262       4.4439      1.00000
    263       4.4827      1.00000
    264       4.5056      1.00000
    265       6.1069      0.00000
    266       6.1644      0.00000
    267       6.1880      0.00000
    268       6.2231      0.00000
    269       6.2526      0.00000
    270       6.3392      0.00000
 spin component 2
 k-point     1 :       0.2300   -0.1880   -0.3330
  band No.  band energies     occupation
    257       3.3374      1.00000
    258       3.3847      1.00000
    259       3.3997      1.00000
    260       3.4598      1.00000
    261       5.0667      1.00000
    262       5.1635      1.00000
    263       6.1081      0.00000
    264       6.1685      0.00000
    265       6.1903      0.00000
    266       6.2180      0.00000
    267       6.2541      0.00000
    268       6.3566      0.00000
```

The mean potential at the atoms differs from the perfect cell's so that −0.181 eV is added to each, and the perfect cell's highest filled level, 4.804 eV, is taken away. The shares are from VASP's projections on the atoms.

| Spin | Band | Level (eV) | Filling | Atoms spanned | Largest shares |
|---|---|---|---|---|---|
| up | 264 | −0.48 | 1.00 | 1.6 | Ce76 77%, Ce74 20% |
| up | 265 | 1.12 | 0.00 | 1 | Ce77 98% |
| up | 266 | 1.18 | 0.00 | 1 | Ce77 98% |
| up | 267 | 1.20 | 0.00 | 1.1 | Ce77 96% |
| up | 268 | 1.24 | 0.00 | 1.1 | Ce77 95% |
| up | 269 | 1.27 | 0.00 | 1 | Ce77 98% |
| up | 270 | 1.35 | 0.00 | 1.1 | Ce77 96% |
| down | 262 | 0.18 | 1.00 | 1 | Ce75 98% |
| down | 263 | 1.12 | 0.00 | 1 | Ce77 98% |
| down | 264 | 1.18 | 0.00 | 1 | Ce77 98% |
| down | 265 | 1.20 | 0.00 | 1.1 | Ce77 97% |
| down | 266 | 1.23 | 0.00 | 1.1 | Ce77 95% |
| down | 267 | 1.27 | 0.00 | 1 | Ce77 98% |
| down | 268 | 1.37 | 0.00 | 1.1 | Ce77 96% |

VASP's potentials at the atoms were these, in eV.

```
       1 -72.9276       2 -73.4012       3 -72.5734       4 -72.9507       5 -72.6780
       6 -73.3207       7 -73.0958       8 -72.5519       9 -73.1263      10 -72.6024
      11 -73.4707      12 -73.0666      13 -73.3208      14 -73.1742      15 -72.9090
      16 -73.3054      17 -72.4029      18 -73.0475      19 -73.1824      20 -72.7818
      21 -73.2406      22 -72.6981      23 -73.1710      24 -73.4877      25 -72.8061
      26 -73.5078      27 -72.7753      28 -73.4236      29 -72.7535      30 -73.3609
      31 -73.1550      32 -73.2275      33 -73.1114      34 -72.8019      35 -73.5146
      36 -73.6636      37 -73.3312      38 -73.1389      39 -73.1925      40 -73.1784
      41 -72.6383      42 -73.0882      43 -73.3098      44 -72.7121      45 -73.3587
      46 -72.7636      47 -73.3371      48 -73.4034      49 -76.5498      50 -76.3255
      51 -76.6847      52 -76.5907      53 -76.2103      54 -76.2222      55 -76.4305
      56 -76.2454      57 -76.3760      58 -76.5127      59 -76.7113      60 -76.2014
      61 -76.1065      62 -76.5187      63 -76.5195      64 -48.9490      65 -49.1676
      66 -49.6474      67 -49.0470      68 -49.7657      69 -49.0947      70 -49.0782
      71 -49.9714      72 -49.1095      73 -49.5229      74 -82.5308      75 -81.8218
      76 -82.5612      77 -86.5841      78 -82.6226      79 -81.9121      80 -82.7060
```

The point-charge model gives +0.158 eV for the images. Beyond 5.09 Å the 38 far atoms' potentials differ from the model's by −0.145 V, with a scatter of 0.113 V. So E_corr = 0.158 − (+1)(−0.145) = +0.303 eV.

E_defect − E_perfect = −986.8289 − (−958.9641) = −27.865 eV.

With the second sampling of k the same atoms gave this.

```
   1 F= -.98670786E+03 E0= -.98670786E+03  d E =-.328276E-16  mag=     2.0000
```

There the difference is −986.7079 − (−958.9397) = −27.768 eV. The error bar is √(0.097² + 0.113² + 0.006²), which is rounded to 0.15 eV.

Against the pure elements, with E_F = 0, E_f = −27.865 + (0.303) − (−28.928) + (−6.668) + (+1)(4.807) = −0.49 ± 0.15 eV. It becomes −0.49 − (−9.11) + (−6.72) = 1.90 eV when O-rich and −0.49 − (−2.47) + (−0.08) = 1.90 eV when O-poor.

##### Charge 0

VASP printed this energy after each step of the relaxation, in eV, and then these last iterations.

```
   1 F= -.98077616E+03 E0= -.98077616E+03  d E =-.293407E-12  mag=     3.0000
   1 F= -.98028271E+03 E0= -.98028271E+03  d E =-.980283E+03  mag=     3.0000
   2 F= -.98117833E+03 E0= -.98117833E+03  d E =-.981178E+03  mag=     3.0000
   3 F= -.98116416E+03 E0= -.98116416E+03  d E =-.981164E+03  mag=     3.0000
   4 F= -.98132897E+03 E0= -.98132897E+03  d E =-.981329E+03  mag=     3.0000
   5 F= -.98107066E+03 E0= -.98107066E+03  d E =-.981071E+03  mag=     3.0000
   6 F= -.98154664E+03 E0= -.98154664E+03  d E =-.981547E+03  mag=     3.0000
   7 F= -.98130097E+03 E0= -.98130097E+03  d E =-.981301E+03  mag=     3.0000
   8 F= -.98163137E+03 E0= -.98163137E+03  d E =-.981631E+03  mag=     3.0000
   9 F= -.98155243E+03 E0= -.98155243E+03  d E =-.981552E+03  mag=     3.0000
  10 F= -.98165550E+03 E0= -.98165550E+03  d E =-.981655E+03  mag=     3.0000
  11 F= -.98164070E+03 E0= -.98164070E+03  d E =-.981641E+03  mag=     3.0000
  12 F= -.98165624E+03 E0= -.98165624E+03  d E =-.981656E+03  mag=     3.0000
  13 F= -.98163383E+03 E0= -.98163383E+03  d E =-.981634E+03  mag=     3.0000
  14 F= -.98166264E+03 E0= -.98166264E+03  d E =-.981663E+03  mag=     3.0000
  15 F= -.98165039E+03 E0= -.98165039E+03  d E =-.981650E+03  mag=     3.0000
  16 F= -.98166266E+03 E0= -.98166266E+03  d E =-.981663E+03  mag=     3.0000
   1 F= -.98166304E+03 E0= -.98166304E+03  d E =-.156374E-12  mag=     3.0000
   1 F= -.98165742E+03 E0= -.98165742E+03  d E =-.116812E-11  mag=     3.0000
   1 F= -.98153988E+03 E0= -.98153988E+03  d E =-.981540E+03  mag=     3.0000
   2 F= -.98166381E+03 E0= -.98166381E+03  d E =-.981664E+03  mag=     3.0000
   3 F= -.98165411E+03 E0= -.98165411E+03  d E =-.981654E+03  mag=     3.0000
   4 F= -.98166450E+03 E0= -.98166450E+03  d E =-.981664E+03  mag=     3.0000
   5 F= -.98164724E+03 E0= -.98164724E+03  d E =-.981647E+03  mag=     3.0000
   6 F= -.98166329E+03 E0= -.98166329E+03  d E =-.981663E+03  mag=     3.0000
   7 F= -.98162063E+03 E0= -.98162063E+03  d E =-.981621E+03  mag=     3.0000
   8 F= -.98166275E+03 E0= -.98166275E+03  d E =-.981663E+03  mag=     3.0000
   9 F= -.98165775E+03 E0= -.98165775E+03  d E =-.981658E+03  mag=     3.0000
  10 F= -.98166280E+03 E0= -.98166280E+03  d E =-.981663E+03  mag=     3.0000
  11 F= -.98165756E+03 E0= -.98165756E+03  d E =-.981658E+03  mag=     3.0000
  12 F= -.98166112E+03 E0= -.98166112E+03  d E =-.981661E+03  mag=     3.0000
   1 F= -.98166167E+03 E0= -.98166167E+03  d E =-.335828E-18  mag=     3.0000

       N       E                     dE             d eps       ncg     rms          rms(c)
DAV:   1    -0.981661656991E+03   -0.98166E+03   -0.23612E-04   688   0.583E-02    0.159E-02
DAV:   2    -0.981661660678E+03   -0.36867E-05   -0.27604E-05   664   0.249E-02    0.113E-02
DAV:   3    -0.981661663887E+03   -0.32091E-05   -0.15882E-05   632   0.188E-02    0.137E-02
DAV:   4    -0.981661666714E+03   -0.28270E-05   -0.11708E-05   608   0.159E-02
   1 F= -.98166167E+03 E0= -.98166167E+03  d E =-.335828E-18  mag=     3.0000

  free  energy   TOTEN  =      -981.66166671 eV
  energy  without entropy=     -981.66166671  energy(sigma->0) =     -981.66166671
```

At this charge every ion could keep its nominal one. It started from PET-OMat's structure, slightly shaken. In 32 steps F fell by 0.89 eV, E0 ended at −981.6617 eV, and the largest force ended at 0.200 eV/Å. The cell's moment is 3.00 μB, against 2.00 without the defect. The last 14 of those steps, a run of their own, and the second sampling of k took 120 min of wall time on 16 CPU cores.

Its atoms are O 1 to 48, Al 49 to 63, Sc 64 to 73 and Ce 74 to 80. These are the relaxed atoms nearest to the defect, and any others that moved far, with the moments that VASP found in their spheres.

| Atom | From the defect (Å) | Offset x, y, z (Å) | Moved (Å) | Moment (μB) |
|---|---|---|---|---|
| Ce77 (the defect's) | 0.00 | 0.00 0.00 0.00 | 0.59 | 0.98 |
| O32 | 2.20 | 0.54 −2.14 −0.02 | 0.74 | −0.01 |
| O28 | 2.22 | 1.10 1.54 −1.15 | 0.42 | 0.00 |
| O37 | 2.28 | −1.48 1.05 1.38 | 0.56 | 0.00 |
| O2 | 2.34 | −1.42 −0.50 −1.79 | 0.20 | −0.01 |
| O36 | 2.75 | 2.54 −0.23 1.01 | 0.26 | 0.00 |
| O45 | 2.93 | 0.52 −0.71 2.79 | 0.15 | 0.00 |
| O39 | 3.08 | −1.84 −1.73 1.77 | 0.29 | 0.00 |
| Al63 | 3.18 | 1.87 0.44 2.53 | 0.12 | 0.00 |
| Sc65 | 3.22 | 0.00 −2.63 1.86 | 0.25 | 0.00 |
| O29 | 3.39 | 2.06 −0.97 −2.52 | 0.18 | −0.01 |
| O41 | 3.42 | 1.45 2.11 2.27 | 0.22 | 0.00 |
| Sc73 | 3.51 | −1.66 −0.02 3.09 | 0.06 | 0.00 |
| Al61 | 3.56 | −2.03 2.69 1.17 | 0.22 | 0.00 |
| Ce78 | 3.63 | 3.36 0.59 −1.23 | 0.35 | 0.98 |
| Ce79 | 3.70 | 1.55 3.36 0.21 | 0.44 | −0.98 |
| O38 | 4.97 | −2.58 3.23 2.76 | 0.31 | 0.00 |
| Ce75 | 5.00 | 1.82 −4.65 0.21 | 0.33 | −0.98 |

VASP's levels round the last filled one were these, in eV.

```
 spin component 1
 k-point     1 :       0.2300   -0.1880   -0.3330
  band No.  band energies     occupation
    260       3.4547      1.00000
    261       4.4378      1.00000
    262       4.4538      1.00000
    263       4.4775      1.00000
    264       4.4925      1.00000
    265       4.9273      1.00000
    266       8.3495      0.00000
    267       8.3941      0.00000
    268       8.4996      0.00000
    269       8.5538      0.00000
    270       8.6515      0.00000
    271       8.6757      0.00000
 spin component 2
 k-point     1 :       0.2300   -0.1880   -0.3330
  band No.  band energies     occupation
    257       3.3337      1.00000
    258       3.3995      1.00000
    259       3.4430      1.00000
    260       3.4547      1.00000
    261       5.0765      1.00000
    262       5.1969      1.00000
    263       8.3522      0.00000
    264       8.4189      0.00000
    265       8.5016      0.00000
    266       8.5604      0.00000
    267       8.6556      0.00000
    268       8.6711      0.00000
```

The mean potential at the atoms differs from the perfect cell's so that −0.193 eV is added to each, and the perfect cell's highest filled level, 4.804 eV, is taken away. The shares are from VASP's projections on the atoms.

| Spin | Band | Level (eV) | Filling | Atoms spanned | Largest shares |
|---|---|---|---|---|---|
| up | 265 | −0.07 | 1.00 | 1.1 | Ce77 95% |
| up | 266 | 3.35 | 0.00 | 6.8 | Sc71 27%, Sc68 21%, Sc70 11% |
| down | 262 | 0.20 | 1.00 | 1 | Ce75 98% |
| down | 263 | 3.36 | 0.00 | 5.6 | Sc71 29%, Sc68 25%, Sc70 12% |

E_defect − E_perfect = −981.6617 − (−958.9641) = −22.698 eV.

With the second sampling of k the same atoms gave this.

```
   1 F= -.98164056E+03 E0= -.98164056E+03  d E =-.234823E-14  mag=     3.0000
```

There the difference is −981.6406 − (−958.9397) = −22.701 eV. The error bar is √(0.003² + 0.009²), which is rounded to 0.01 eV.

Against the pure elements, with E_F = 0, E_f = −22.698 − (−28.928) + (−6.668) = −0.44 ± 0.01 eV. It becomes −0.44 − (−9.11) + (−6.72) = 1.96 eV when O-rich and −0.44 − (−2.47) + (−0.08) = 1.96 eV when O-poor.

##### Charge −1

VASP printed this energy after each step of the relaxation, in eV, and then these last iterations.

```
   1 F= -.96608004E+03 E0= -.96608004E+03  d E =-.576388E-07  mag=     4.0000
   1 F= -.97158496E+03 E0= -.97158496E+03  d E =-.971585E+03  mag=     4.0000
   2 F= -.97206932E+03 E0= -.97206932E+03  d E =-.972069E+03  mag=     4.0000
   3 F= -.97217159E+03 E0= -.97217157E+03  d E =-.972172E+03  mag=     4.0000
   4 F= -.97207282E+03 E0= -.97207281E+03  d E =-.972073E+03  mag=     4.0000
   5 F= -.97283741E+03 E0= -.97283741E+03  d E =-.972837E+03  mag=     4.0000
   6 F= -.97211626E+03 E0= -.97211626E+03  d E =-.972116E+03  mag=     4.0000
   7 F= -.97303784E+03 E0= -.97303784E+03  d E =-.973038E+03  mag=     4.0000
   8 F= -.97280532E+03 E0= -.97280532E+03  d E =-.972805E+03  mag=     4.0000
   9 F= -.97306929E+03 E0= -.97306929E+03  d E =-.973069E+03  mag=     4.0000
  10 F= -.97293986E+03 E0= -.97293986E+03  d E =-.972940E+03  mag=     4.0000
  11 F= -.97307610E+03 E0= -.97307610E+03  d E =-.973076E+03  mag=     4.0000
  12 F= -.97304308E+03 E0= -.97304308E+03  d E =-.973043E+03  mag=     4.0000
  13 F= -.97311989E+03 E0= -.97311989E+03  d E =-.973120E+03  mag=     4.0000
  14 F= -.97310284E+03 E0= -.97310284E+03  d E =-.973103E+03  mag=     4.0000
  15 F= -.97312175E+03 E0= -.97312175E+03  d E =-.973122E+03  mag=     4.0000
  16 F= -.97309698E+03 E0= -.97309698E+03  d E =-.973097E+03  mag=     4.0000
  17 F= -.97313680E+03 E0= -.97313680E+03  d E =-.973137E+03  mag=     4.0000
  18 F= -.97312531E+03 E0= -.97312531E+03  d E =-.973125E+03  mag=     4.0000
  19 F= -.97313737E+03 E0= -.97313737E+03  d E =-.973137E+03  mag=     4.0000
  20 F= -.97312310E+03 E0= -.97312310E+03  d E =-.973123E+03  mag=     4.0000
  21 F= -.97314189E+03 E0= -.97314189E+03  d E =-.973142E+03  mag=     4.0000
  22 F= -.97312255E+03 E0= -.97312255E+03  d E =-.973123E+03  mag=     4.0000
  23 F= -.97314944E+03 E0= -.97314944E+03  d E =-.973149E+03  mag=     4.0000
  24 F= -.97312868E+03 E0= -.97312868E+03  d E =-.973129E+03  mag=     4.0000
  25 F= -.97316124E+03 E0= -.97316124E+03  d E =-.973161E+03  mag=     4.0000
  26 F= -.97314732E+03 E0= -.97314732E+03  d E =-.973147E+03  mag=     4.0000
  27 F= -.97315677E+03 E0= -.97315677E+03  d E =-.973157E+03  mag=     4.0000
  28 F= -.97314079E+03 E0= -.97314079E+03  d E =-.973141E+03  mag=     4.0000
  29 F= -.97316239E+03 E0= -.97316239E+03  d E =-.973162E+03  mag=     4.0000
  30 F= -.97310348E+03 E0= -.97310348E+03  d E =-.973103E+03  mag=     4.0000
  31 F= -.97316820E+03 E0= -.97316820E+03  d E =-.973168E+03  mag=     4.0000
  32 F= -.97315834E+03 E0= -.97315834E+03  d E =-.973158E+03  mag=     4.0000
  33 F= -.97316704E+03 E0= -.97316704E+03  d E =-.973167E+03  mag=     4.0000
  34 F= -.97316066E+03 E0= -.97316066E+03  d E =-.973161E+03  mag=     4.0000
  35 F= -.97316581E+03 E0= -.97316581E+03  d E =-.973166E+03  mag=     4.0000
  36 F= -.97315497E+03 E0= -.97315497E+03  d E =-.973155E+03  mag=     4.0000
   1 F= -.97329043E+03 E0= -.97329043E+03  d E =-.300843E-14  mag=     4.0000
   1 F= -.96966613E+03 E0= -.96966613E+03  d E =-.303516E-14  mag=     4.0000
   1 F= -.97326833E+03 E0= -.97326833E+03  d E =-.346441E-19  mag=     4.0000
   1 F= -.97329877E+03 E0= -.97329877E+03  d E =-.185646E-17  mag=     4.0000
   1 F= -.97330256E+03 E0= -.97330256E+03  d E =-.205149E-13  mag=     4.0000
   1 F= -.97331050E+03 E0= -.97331050E+03  d E =-.527165E-16  mag=     4.0000
   1 F= -.97330482E+03 E0= -.97330482E+03  d E =-.683457E-15  mag=     4.0000
   1 F= -.97331192E+03 E0= -.97331192E+03  d E =-.662220E-15  mag=     4.0000
   1 F= -.97327171E+03 E0= -.97327171E+03  d E =-.347721E-13  mag=     4.0000
   1 F= -.97331547E+03 E0= -.97331547E+03  d E =-.910760E-14  mag=     4.0000

       N       E                     dE             d eps       ncg     rms          rms(c)
DAV:   1    -0.973315448368E+03   -0.97332E+03   -0.77739E-04   765   0.863E-02    0.229E-02
DAV:   2    -0.973315464007E+03   -0.15639E-04   -0.14828E-04   660   0.617E-02    0.193E-02
DAV:   3    -0.973315471860E+03   -0.78533E-05   -0.77146E-05   660   0.390E-02
   1 F= -.97331547E+03 E0= -.97331547E+03  d E =-.910760E-14  mag=     4.0000

  free  energy   TOTEN  =      -973.31547186 eV
  energy  without entropy=     -973.31547186  energy(sigma->0) =     -973.31547186
```

It has 1 electron more than the nominal charges would give. It started from the perfect crystal's positions, with the bonds round one or two ions bent to hold the extra charge, slightly shaken. In 47 steps F fell by 7.24 eV, E0 ended at −973.3155 eV, and the largest force ended at 0.072 eV/Å. The cell's moment is 4.00 μB, against 2.00 without the defect. The relaxation and the second sampling of k took 125 min of wall time on 60 CPU cores.

Its atoms are O 1 to 48, Al 49 to 63, Sc 64 to 73 and Ce 74 to 80. These are the relaxed atoms nearest to the defect, and any others that moved far, with the moments that VASP found in their spheres.

| Atom | From the defect (Å) | Offset x, y, z (Å) | Moved (Å) | Moment (μB) |
|---|---|---|---|---|
| Ce77 (the defect's) | 0.00 | 0.00 0.00 0.00 | 0.48 | 1.19 |
| O32 | 2.22 | 0.80 −2.07 −0.05 | 0.67 | −0.01 |
| O28 | 2.27 | 1.29 1.48 −1.13 | 0.34 | 0.00 |
| O37 | 2.28 | −1.15 1.15 1.60 | 0.76 | 0.00 |
| O2 | 2.33 | −1.19 −0.47 −1.95 | 0.17 | 0.00 |
| O39 | 2.99 | −1.56 −1.75 1.85 | 0.21 | 0.00 |
| O45 | 3.03 | 0.79 −0.73 2.84 | 0.10 | 0.00 |
| O36 | 3.13 | 2.91 −0.28 1.10 | 0.12 | 0.00 |
| Sc65 | 3.20 | 0.30 −2.61 1.82 | 0.20 | 0.06 |
| Al63 | 3.34 | 2.14 0.40 2.53 | 0.10 | 0.00 |
| Sc73 | 3.45 | −1.39 −0.05 3.16 | 0.12 | 0.02 |
| Al61 | 3.45 | −1.78 2.70 1.21 | 0.28 | 0.00 |
| Ce74 | 3.47 | −3.25 0.41 −1.13 | 0.11 | 1.12 |
| Ce80 | 3.51 | −0.76 −3.08 −1.50 | 0.15 | 1.01 |
| Ce79 | 3.77 | 1.81 3.30 0.21 | 0.41 | −0.98 |
| O38 | 4.88 | −2.34 3.26 2.78 | 0.37 | 0.00 |

VASP's levels round the last filled one were these, in eV.

```
 spin component 1
 k-point     1 :       0.2300   -0.1880   -0.3330
  band No.  band energies     occupation
    261       4.3734      1.00000
    262       4.5043      1.00000
    263       4.5548      1.00000
    264       4.8201      1.00000
    265       5.3049      1.00000
    266       7.8844      1.00000
    267       8.3538      0.00000
    268       8.4516      0.00000
    269       8.4975      0.00000
    270       8.5714      0.00000
    271       8.6559      0.00000
    272       8.6774      0.00000
 spin component 2
 k-point     1 :       0.2300   -0.1880   -0.3330
  band No.  band energies     occupation
    257       3.3185      1.00000
    258       3.3658      1.00000
    259       3.4060      1.00000
    260       3.4893      1.00000
    261       5.0306      1.00000
    262       5.0845      1.00000
    263       8.3489      0.00000
    264       8.4589      0.00000
    265       8.5039      0.00000
    266       8.5615      0.00000
    267       8.6555      0.00000
    268       8.6845      0.00000
```

The mean potential at the atoms differs from the perfect cell's so that −0.191 eV is added to each, and the perfect cell's highest filled level, 4.804 eV, is taken away. The shares are from VASP's projections on the atoms.

| Spin | Band | Level (eV) | Filling | Atoms spanned | Largest shares |
|---|---|---|---|---|---|
| up | 265 | 0.31 | 1.00 | 1.1 | Ce77 97% |
| up | 266 | 2.89 | 1.00 | 5.6 | Ce77 34%, Ce74 22%, Sc65 9% |
| up | 267 | 3.36 | 0.00 | 5 | Sc71 34%, Sc68 23%, Sc70 13% |
| down | 262 | 0.09 | 1.00 | 1 | Ce75 98% |
| down | 263 | 3.35 | 0.00 | 5.6 | Sc71 32%, Sc68 21%, Sc70 15% |

VASP's potentials at the atoms were these, in eV.

```
       1 -73.0830       2 -72.7091       3 -72.6906       4 -73.0306       5 -72.7104
       6 -73.3972       7 -73.1524       8 -72.7437       9 -73.2549      10 -72.6637
      11 -73.6157      12 -73.0127      13 -73.4651      14 -73.2933      15 -72.9911
      16 -73.2962      17 -72.5664      18 -72.9808      19 -73.2129      20 -72.8027
      21 -73.3667      22 -72.7522      23 -73.2800      24 -73.6251      25 -72.7874
      26 -73.5986      27 -72.7078      28 -72.7786      29 -72.7958      30 -73.4492
      31 -73.1749      32 -72.3772      33 -73.1795      34 -72.7920      35 -73.6068
      36 -73.3873      37 -72.7642      38 -73.1498      39 -73.1623      40 -73.2539
      41 -72.6705      42 -73.2456      43 -73.2870      44 -72.6737      45 -73.2944
      46 -72.8490      47 -73.3487      48 -73.5327      49 -76.7060      50 -76.0773
      51 -76.6981      52 -76.6723      53 -76.3753      54 -76.2917      55 -76.4977
      56 -76.3215      57 -76.5236      58 -76.5739      59 -76.7800      60 -76.2965
      61 -76.0710      62 -76.5855      63 -76.4574      64 -48.9361      65 -48.8325
      66 -49.5704      67 -49.1151      68 -49.8700      69 -48.9742      70 -49.1998
      71 -50.0153      72 -49.0681      73 -49.1747      74 -82.1578      75 -81.8930
      76 -82.6900      77 -81.6581      78 -82.5082      79 -81.9462      80 -82.5488
```

The point-charge model gives +0.158 eV for the images. Beyond 5.09 Å the 39 far atoms' potentials differ from the model's by −0.179 V, with a scatter of 0.115 V. So E_corr = 0.158 − (−1)(−0.179) = −0.021 eV.

E_defect − E_perfect = −973.3155 − (−958.9641) = −14.351 eV.

With the second sampling of k the same atoms gave this.

```
   1 F= -.97324914E+03 E0= -.97324914E+03  d E =-.824984E-17  mag=     4.0000
```

There the difference is −973.2491 − (−958.9397) = −14.309 eV. The error bar is √(0.042² + 0.115² + 0.003²), which is rounded to 0.12 eV.

Against the pure elements, with E_F = 0, E_f = −14.351 + (−0.021) − (−28.928) + (−6.668) + (−1)(4.807) = 3.08 ± 0.12 eV. It becomes 3.08 − (−9.11) + (−6.72) = 5.48 eV when O-rich and 3.08 − (−2.47) + (−0.08) = 5.48 eV when O-poor.

##### Its transition levels

Its lowest states cross where E_F = (−0.44 − (−0.49))/1 = 0.06 eV, from +1 to 0.

#### The Sc vacancy, on site Sc2

##### Charge 0

VASP printed this energy after each step of the relaxation, in eV, and then these last iterations.

```
   1 F= -.93557493E+03 E0= -.93557493E+03  d E =-.206295E-13  mag=     1.0000
   1 F= -.93579895E+03 E0= -.93579895E+03  d E =-.935799E+03  mag=     1.0000
   2 F= -.93657556E+03 E0= -.93657556E+03  d E =-.936576E+03  mag=     1.0000
   3 F= -.93571055E+03 E0= -.93571055E+03  d E =-.935711E+03  mag=     1.0000
   4 F= -.93699770E+03 E0= -.93699770E+03  d E =-.936998E+03  mag=     1.0000
   5 F= -.93675642E+03 E0= -.93675642E+03  d E =-.936756E+03  mag=     1.0000
   6 F= -.93708681E+03 E0= -.93708681E+03  d E =-.937087E+03  mag=     1.0000
   7 F= -.93704115E+03 E0= -.93704115E+03  d E =-.937041E+03  mag=     1.0000
   8 F= -.93713200E+03 E0= -.93713200E+03  d E =-.937132E+03  mag=     1.0000
   9 F= -.93709029E+03 E0= -.93709029E+03  d E =-.937090E+03  mag=     1.0000
  10 F= -.93714491E+03 E0= -.93714491E+03  d E =-.937145E+03  mag=     1.0000
  11 F= -.93713257E+03 E0= -.93713257E+03  d E =-.937133E+03  mag=     1.0000
  12 F= -.93714714E+03 E0= -.93714714E+03  d E =-.937147E+03  mag=     1.0000
  13 F= -.93714175E+03 E0= -.93714175E+03  d E =-.937142E+03  mag=     1.0000
  14 F= -.93714964E+03 E0= -.93714964E+03  d E =-.937150E+03  mag=     1.0000
  15 F= -.93714298E+03 E0= -.93714298E+03  d E =-.937143E+03  mag=     1.0000
  16 F= -.93715083E+03 E0= -.93715083E+03  d E =-.937151E+03  mag=     1.0000
  17 F= -.93714449E+03 E0= -.93714449E+03  d E =-.937144E+03  mag=     1.0000
   1 F= -.93714471E+03 E0= -.93714471E+03  d E =-.162034E-19  mag=     1.0000

       N       E                     dE             d eps       ncg     rms          rms(c)
DAV:   1    -0.937144711132E+03   -0.93714E+03   -0.37255E-05   620   0.242E-02    0.142E-02
DAV:   2    -0.937144711933E+03   -0.80065E-06   -0.85744E-06   584   0.156E-02    0.624E-03
DAV:   3    -0.937144712530E+03   -0.59681E-06   -0.52736E-06   560   0.101E-02    0.798E-03
DAV:   4    -0.937144712989E+03   -0.45956E-06   -0.42578E-06   560   0.107E-02
   1 F= -.93714471E+03 E0= -.93714471E+03  d E =-.162034E-19  mag=     1.0000

  free  energy   TOTEN  =      -937.14471299 eV
  energy  without entropy=     -937.14471299  energy(sigma->0) =     -937.14471299
```

It has 3 holes more than the nominal charges would give. It started from PET-OMat's structure, with the bonds round one or two ions bent to hold the extra charge, slightly shaken. In 19 steps F fell by 1.57 eV, E0 ended at −937.1447 eV, and the largest force ended at 0.206 eV/Å. The cell's moment is 1.00 μB, against 2.00 without the defect. The relaxation and the second sampling of k took 112 min of wall time on 16 CPU cores.

Its atoms are O 1 to 48, Al 49 to 64, Sc 65 to 73 and Ce 74 to 79. These are the relaxed atoms nearest to the defect, and any others that moved far, with the moments that VASP found in their spheres.

| Atom | From the defect (Å) | Offset x, y, z (Å) | Moved (Å) | Moment (μB) |
|---|---|---|---|---|
| O15 | 2.17 | −2.05 0.63 0.34 | 0.12 | 0.00 |
| O21 | 2.22 | 0.55 1.74 1.26 | 0.11 | 0.00 |
| O8 | 2.22 | 0.15 0.85 −2.05 | 0.32 | 0.00 |
| O42 | 2.45 | −0.66 −1.87 −1.44 | 0.38 | 0.00 |
| O40 | 2.47 | 0.49 −1.45 1.94 | 0.32 | 0.00 |
| O31 | 2.59 | 2.44 −0.87 0.03 | 0.33 | 0.00 |
| Sc69 | 2.92 | −1.43 2.23 1.22 | 0.30 | 0.00 |
| Sc68 | 2.94 | 0.74 0.38 2.82 | 0.19 | 0.00 |
| Ce78 | 3.05 | 1.52 −2.31 −1.29 | 0.23 | 0.00 |
| Al61 | 3.35 | −0.96 −2.38 2.16 | 0.07 | 0.00 |
| Al49 | 3.37 | −0.44 2.48 −2.25 | 0.10 | 0.00 |
| Ce76 | 3.41 | −0.95 −0.50 −3.23 | 0.08 | 0.00 |
| O12 | 3.43 | 2.66 2.08 −0.62 | 0.10 | 0.00 |
| Al56 | 3.44 | 1.90 2.74 0.86 | 0.06 | 0.00 |
| Ce74 | 4.98 | 3.03 2.71 −2.86 | 0.10 | 0.00 |

VASP's levels round the last filled one were these, in eV.

```
 spin component 1
 k-point     1 :       0.2300   -0.1880   -0.3330
  band No.  band energies     occupation
    249       3.0947      1.00000
    250       3.1733      1.00000
    251       3.3717      1.00000
    252       3.5081      1.00000
    253       3.9599      1.00000
    254       4.3596      1.00000
    255       5.2831      0.00000
    256       5.3281      0.00000
    257       5.3644      0.00000
    258       5.3771      0.00000
    259       5.3903      0.00000
    260       5.5077      0.00000
 spin component 2
 k-point     1 :       0.2300   -0.1880   -0.3330
  band No.  band energies     occupation
    248       3.0353      1.00000
    249       3.1039      1.00000
    250       3.1749      1.00000
    251       3.3710      1.00000
    252       3.5084      1.00000
    253       4.3267      1.00000
    254       5.2826      0.00000
    255       5.3272      0.00000
    256       5.3630      0.00000
    257       5.3771      0.00000
    258       5.3911      0.00000
    259       5.5081      0.00000
```

The mean potential at the atoms differs from the perfect cell's so that +0.388 eV is added to each, and the perfect cell's highest filled level, 4.804 eV, is taken away. The shares are from VASP's projections on the atoms.

| Spin | Band | Level (eV) | Filling | Atoms spanned | Largest shares |
|---|---|---|---|---|---|
| up | 254 | −0.06 | 1.00 | 1 | Ce77 98% |
| up | 255 | 0.87 | 0.00 | 1 | Ce74 98% |
| up | 256 | 0.91 | 0.00 | 1 | Ce74 98% |
| up | 257 | 0.95 | 0.00 | 1 | Ce74 98% |
| up | 258 | 0.96 | 0.00 | 1.1 | Ce74 96% |
| up | 259 | 0.97 | 0.00 | 1.1 | Ce74 95% |
| up | 260 | 1.09 | 0.00 | 1.1 | Ce74 96% |
| down | 253 | −0.09 | 1.00 | 1 | Ce75 99% |
| down | 254 | 0.87 | 0.00 | 1 | Ce74 98% |
| down | 255 | 0.91 | 0.00 | 1 | Ce74 98% |
| down | 256 | 0.95 | 0.00 | 1 | Ce74 98% |
| down | 257 | 0.96 | 0.00 | 1.1 | Ce74 96% |
| down | 258 | 0.98 | 0.00 | 1.1 | Ce74 95% |
| down | 259 | 1.09 | 0.00 | 1.1 | Ce74 96% |

E_defect − E_perfect = −937.1447 − (−958.9641) = 21.819 eV.

With the second sampling of k the same atoms gave this.

```
   1 F= -.93713192E+03 E0= -.93713192E+03  d E =-.650418E-16  mag=     1.0000
```

There the difference is −937.1319 − (−958.9397) = 21.808 eV. The error bar is √(0.012² + 0.012²), which is rounded to 0.02 eV.

Against the pure elements, with E_F = 0, E_f = 21.819 + (−11.084) = 10.74 ± 0.02 eV. It becomes 10.74 + (−7.99) = 2.74 eV when O-rich and 10.74 + (−1.36) = 9.38 eV when O-poor.

##### Charge −1

VASP printed this energy after each step of the relaxation, in eV, and then these last iterations.

```
   1 F= -.92900672E+03 E0= -.92900672E+03  d E =-.708137E-23  mag=     2.0000
   1 F= -.93186273E+03 E0= -.93186273E+03  d E =-.931863E+03  mag=     2.0000
   2 F= -.93162823E+03 E0= -.93162823E+03  d E =-.931628E+03  mag=     2.0000
   3 F= -.93240813E+03 E0= -.93240813E+03  d E =-.932408E+03  mag=     2.0000
   4 F= -.93233659E+03 E0= -.93233659E+03  d E =-.932337E+03  mag=     2.0000
   5 F= -.93267560E+03 E0= -.93267560E+03  d E =-.932676E+03  mag=     2.0000
   6 F= -.93275686E+03 E0= -.93275686E+03  d E =-.932757E+03  mag=     2.0000
   7 F= -.93276757E+03 E0= -.93276757E+03  d E =-.932768E+03  mag=     2.0000
   8 F= -.93268326E+03 E0= -.93268326E+03  d E =-.932683E+03  mag=     2.0000
   9 F= -.93277427E+03 E0= -.93277427E+03  d E =-.932774E+03  mag=     2.0000
  10 F= -.93276275E+03 E0= -.93276275E+03  d E =-.932763E+03  mag=     2.0000
  11 F= -.93279192E+03 E0= -.93279192E+03  d E =-.932792E+03  mag=     2.0000
  12 F= -.93278866E+03 E0= -.93278866E+03  d E =-.932789E+03  mag=     2.0000
  13 F= -.93280945E+03 E0= -.93280945E+03  d E =-.932809E+03  mag=     2.0000
  14 F= -.93276209E+03 E0= -.93276209E+03  d E =-.932762E+03  mag=     2.0000
   1 F= -.93280994E+03 E0= -.93280994E+03  d E =-.615122E-17  mag=     2.0000
   1 F= -.93280382E+03 E0= -.93280382E+03  d E =-.114348E-17  mag=     2.0000
   1 F= -.93228704E+03 E0= -.93228704E+03  d E =-.932287E+03  mag=     2.0000
   2 F= -.93281338E+03 E0= -.93281338E+03  d E =-.932813E+03  mag=     2.0000
   3 F= -.93281026E+03 E0= -.93281026E+03  d E =-.932810E+03  mag=     2.0000
   4 F= -.93280832E+03 E0= -.93280832E+03  d E =-.932808E+03  mag=     2.0000
   5 F= -.93280038E+03 E0= -.93280038E+03  d E =-.932800E+03  mag=     2.0000
   6 F= -.93280837E+03 E0= -.93280837E+03  d E =-.932808E+03  mag=     2.0000
   7 F= -.93278537E+03 E0= -.93278537E+03  d E =-.932785E+03  mag=     2.0000
   8 F= -.93283845E+03 E0= -.93283845E+03  d E =-.932838E+03  mag=     2.0000
   9 F= -.93283395E+03 E0= -.93283395E+03  d E =-.932834E+03  mag=     2.0000
  10 F= -.93283947E+03 E0= -.93283947E+03  d E =-.932839E+03  mag=     2.0000
  11 F= -.93283549E+03 E0= -.93283549E+03  d E =-.932835E+03  mag=     2.0000
  12 F= -.93284003E+03 E0= -.93284003E+03  d E =-.932840E+03  mag=     2.0000
  13 F= -.93283640E+03 E0= -.93283640E+03  d E =-.932836E+03  mag=     2.0000
  14 F= -.93283991E+03 E0= -.93283991E+03  d E =-.932840E+03  mag=     2.0000
  15 F= -.93282742E+03 E0= -.93282742E+03  d E =-.932827E+03  mag=     2.0000
   1 F= -.93282788E+03 E0= -.93282788E+03  d E =-.109717E-18  mag=     2.0000

       N       E                     dE             d eps       ncg     rms          rms(c)
DAV:   1    -0.932827874952E+03   -0.93283E+03   -0.89987E-05   592   0.299E-02    0.197E-02
DAV:   2    -0.932827876641E+03   -0.16886E-05   -0.21866E-05   568   0.260E-02    0.863E-03
DAV:   3    -0.932827878361E+03   -0.17199E-05   -0.14340E-05   560   0.153E-02    0.142E-02
DAV:   4    -0.932827879961E+03   -0.15998E-05   -0.11782E-05   560   0.187E-02
   1 F= -.93282788E+03 E0= -.93282788E+03  d E =-.109717E-18  mag=     2.0000

  free  energy   TOTEN  =      -932.82787996 eV
  energy  without entropy=     -932.82787996  energy(sigma->0) =     -932.82787996
```

It has 2 holes more than the nominal charges would give. It started from the perfect crystal's positions, with the bonds round one or two ions bent to hold the extra charge, slightly shaken. In 33 steps F fell by 3.82 eV, E0 ended at −932.8279 eV, and the largest force ended at 0.526 eV/Å. The cell's moment is 2.00 μB, against 2.00 without the defect. The last 17 of those steps, a run of their own, and the second sampling of k took 124 min of wall time on 16 CPU cores.

Its atoms are O 1 to 48, Al 49 to 64, Sc 65 to 73 and Ce 74 to 79. These are the relaxed atoms nearest to the defect, and any others that moved far, with the moments that VASP found in their spheres.

| Atom | From the defect (Å) | Offset x, y, z (Å) | Moved (Å) | Moment (μB) |
|---|---|---|---|---|
| O15 | 2.17 | −2.05 0.61 0.36 | 0.13 | 0.00 |
| O8 | 2.22 | 0.11 0.86 −2.05 | 0.32 | 0.00 |
| O21 | 2.23 | 0.54 1.75 1.27 | 0.12 | 0.00 |
| O42 | 2.40 | −0.61 −1.84 −1.42 | 0.34 | 0.00 |
| O40 | 2.48 | 0.50 −1.45 1.95 | 0.33 | 0.00 |
| O31 | 2.61 | 2.46 −0.87 0.06 | 0.35 | 0.00 |
| Sc69 | 2.92 | −1.44 2.23 1.21 | 0.30 | 0.00 |
| Sc68 | 2.93 | 0.74 0.38 2.81 | 0.20 | 0.00 |
| Ce78 | 3.05 | 1.53 −2.29 −1.31 | 0.23 | 0.00 |
| Al61 | 3.36 | −0.95 −2.39 2.15 | 0.08 | 0.00 |
| Al49 | 3.40 | −0.44 2.50 −2.26 | 0.09 | 0.00 |
| Ce76 | 3.41 | −0.95 −0.52 −3.23 | 0.08 | 0.00 |
| O12 | 3.42 | 2.67 2.07 −0.55 | 0.06 | 0.00 |
| Al59 | 3.45 | 3.37 0.45 −0.60 | 0.06 | 0.00 |

VASP's levels round the last filled one were these, in eV.

```
 spin component 1
 k-point     1 :       0.2300   -0.1880   -0.3330
  band No.  band energies     occupation
    250       3.1072      1.00000
    251       3.2858      1.00000
    252       3.4035      1.00000
    253       3.9355      1.00000
    254       4.1582      1.00000
    255       4.2664      1.00000
    256       5.5813      0.00000
    257       5.6121      0.00000
    258       5.6637      0.00000
    259       5.6917      0.00000
    260       5.7376      0.00000
    261       5.8221      0.00000
 spin component 2
 k-point     1 :       0.2300   -0.1880   -0.3330
  band No.  band energies     occupation
    248       2.9726      1.00000
    249       3.0595      1.00000
    250       3.1076      1.00000
    251       3.2861      1.00000
    252       3.4043      1.00000
    253       4.4907      1.00000
    254       5.5823      0.00000
    255       5.6133      0.00000
    256       5.6649      0.00000
    257       5.6940      0.00000
    258       5.7390      0.00000
    259       5.8233      0.00000
```

The mean potential at the atoms differs from the perfect cell's so that +0.314 eV is added to each, and the perfect cell's highest filled level, 4.804 eV, is taken away. The shares are from VASP's projections on the atoms.

| Spin | Band | Level (eV) | Filling | Atoms spanned | Largest shares |
|---|---|---|---|---|---|
| up | 255 | −0.22 | 1.00 | 1 | Ce77 98% |
| up | 256 | 1.09 | 0.00 | 1.2 | Ce76 92%, Ce78 6% |
| up | 257 | 1.12 | 0.00 | 1.1 | Ce76 95% |
| up | 258 | 1.17 | 0.00 | 1.1 | Ce76 97% |
| up | 259 | 1.20 | 0.00 | 1.1 | Ce76 96% |
| up | 260 | 1.25 | 0.00 | 1.1 | Ce76 95% |
| up | 261 | 1.33 | 0.00 | 1.1 | Ce76 95% |
| down | 253 | 0.00 | 1.00 | 1 | Ce75 99% |
| down | 254 | 1.09 | 0.00 | 1.2 | Ce76 92%, Ce78 6% |
| down | 255 | 1.12 | 0.00 | 1.1 | Ce76 95% |
| down | 256 | 1.17 | 0.00 | 1.1 | Ce76 98% |
| down | 257 | 1.20 | 0.00 | 1.1 | Ce76 96% |
| down | 258 | 1.25 | 0.00 | 1.1 | Ce76 95% |
| down | 259 | 1.33 | 0.00 | 1.1 | Ce76 95% |

VASP's potentials at the atoms were these, in eV.

```
       1 -73.6672       2 -74.0867       3 -73.3500       4 -73.6184       5 -73.1321
       6 -73.7342       7 -73.5246       8 -73.1454       9 -74.1246      10 -73.0421
      11 -73.9790      12 -73.5942      13 -73.9441      14 -73.3152      15 -72.1540
      16 -73.3499      17 -73.1398      18 -73.6340      19 -73.3998      20 -72.7867
      21 -72.9367      22 -73.2639      23 -73.5385      24 -73.9066      25 -73.6566
      26 -73.9028      27 -73.0654      28 -73.7377      29 -72.9045      30 -73.7761
      31 -73.4501      32 -73.1463      33 -73.6659      34 -73.3331      35 -74.0337
      36 -73.2860      37 -73.8345      38 -73.6927      39 -73.2791      40 -73.0081
      41 -73.3779      42 -73.7671      43 -73.5363      44 -73.2354      45 -73.6374
      46 -73.1447      47 -73.1238      48 -73.8833      49 -77.0986      50 -76.9958
      51 -76.5158      52 -77.1668      53 -76.5621      54 -76.9153      55 -76.8955
      56 -76.4971      57 -77.1338      58 -76.9130      59 -76.9454      60 -77.0124
      61 -76.6691      62 -76.7327      63 -76.8256      64 -76.6035      65 -49.5571
      66 -49.5233      67 -50.4825      68 -49.3695      69 -49.5742      70 -49.5738
      71 -50.0137      72 -49.4212      73 -50.2711      74 -82.8838      75 -82.4674
      76 -87.1786      77 -82.7604      78 -86.7857      79 -83.1406
```

Ce76, 3.4 Å away, lies 4.2 V from the far atoms' median, and its moment has gone from 0.98 to 0.00 μB, so it holds a carrier. So the alignment leaves out O1.

The point-charge model gives +0.158 eV for the images. Beyond 5.09 Å the 29 remaining far atoms' potentials differ from the model's by +0.175 V, with a scatter of 0.118 V. So E_corr = 0.158 − (−1)(0.175) = +0.332 eV.

E_defect − E_perfect = −932.8279 − (−958.9641) = 26.136 eV.

With the second sampling of k the same atoms gave this.

```
   1 F= -.93278966E+03 E0= -.93278966E+03  d E =-.337299E-19  mag=     2.0000
```

There the difference is −932.7897 − (−958.9397) = 26.150 eV. The error bar is √(0.014² + 0.118² + 0.018²), which is rounded to 0.12 eV.

Against the pure elements, with E_F = 0, E_f = 26.136 + (0.332) + (−11.084) + (−1)(4.807) = 10.58 ± 0.12 eV. It becomes 10.58 + (−7.99) = 2.58 eV when O-rich and 10.58 + (−1.36) = 9.22 eV when O-poor.

##### Charge −2

VASP printed this energy after each step of the relaxation, in eV, and then these last iterations.

```
   1 F= -.92422175E+03 E0= -.92422175E+03  d E =-.485996E-17  mag=     2.9966
   1 F= -.92722573E+03 E0= -.92722573E+03  d E =-.596579E-13  mag=     3.0000
   1 F= -.92722086E+03 E0= -.92722086E+03  d E =-.425648E-15  mag=     3.0000
   1 F= -.92759738E+03 E0= -.92759738E+03  d E =-.988097E-29  mag=     2.9995
   1 F= -.92697213E+03 E0= -.92697213E+03  d E =-.298398E-20  mag=     3.0000
   1 F= -.92789248E+03 E0= -.92789248E+03  d E =-.148198E-11  mag=     3.0002
   1 F= -.92768553E+03 E0= -.92768553E+03  d E =-.833638E-12  mag=     3.0000
   1 F= -.92804407E+03 E0= -.92804407E+03  d E =-.259834E-36  mag=     2.9998
   1 F= -.92789775E+03 E0= -.92789775E+03  d E =-.224412E-45  mag=     3.0000
   1 F= -.92810155E+03 E0= -.92810155E+03  d E =-.123212E-45  mag=     3.0000
   1 F= -.92807065E+03 E0= -.92807065E+03  d E =-.727866E-50  mag=     3.0000
   1 F= -.92812013E+03 E0= -.92812013E+03  d E =-.174765E-56  mag=     3.0000
   1 F= -.92811089E+03 E0= -.92811089E+03  d E =-.264668E-36  mag=     3.0000
   1 F= -.92813239E+03 E0= -.92813239E+03  d E =-.458931E-33  mag=     3.0000
   1 F= -.92812523E+03 E0= -.92812523E+03  d E =-.819577E-11  mag=     3.0000
   1 F= -.92814070E+03 E0= -.92814070E+03  d E =-.210134E-38  mag=     3.0000
   1 F= -.92812806E+03 E0= -.92812806E+03  d E =-.151622E-37  mag=     3.0000
   1 F= -.92814808E+03 E0= -.92814808E+03  d E =-.159256E-54  mag=     3.0000
   1 F= -.92813699E+03 E0= -.92813699E+03  d E =-.406509E-36  mag=     3.0000
   1 F= -.92815333E+03 E0= -.92815333E+03  d E =-.136919E-43  mag=     3.0000
   1 F= -.92814093E+03 E0= -.92814093E+03  d E =-.983486E-60  mag=     3.0000
   1 F= -.92815754E+03 E0= -.92815754E+03  d E =-.153060E-42  mag=     3.0000
   1 F= -.92814829E+03 E0= -.92814829E+03  d E =-.340922E-53  mag=     3.0000
   1 F= -.92816091E+03 E0= -.92816091E+03  d E =-.834182E-40  mag=     3.0000
   1 F= -.92815273E+03 E0= -.92815273E+03  d E =-.697193E-61  mag=     3.0000
   1 F= -.92816318E+03 E0= -.92816318E+03  d E =-.271852E-46  mag=     3.0000

       N       E                     dE             d eps       ncg     rms          rms(c)
...
DAV:   7    -0.928164275991E+03    0.42119E-02   -0.17371E-02  1600   0.388E-01    0.261E-01
DAV:   8    -0.928163522412E+03    0.75358E-03   -0.65164E-03  1624   0.242E-01    0.155E-01
DAV:   9    -0.928163057080E+03    0.46533E-03   -0.17304E-03  1176   0.181E-01    0.118E-01
DAV:  10    -0.928163432756E+03   -0.37568E-03   -0.77674E-03  1360   0.291E-01    0.139E-01
DAV:  11    -0.928163262440E+03    0.17032E-03   -0.13481E-03  1032   0.135E-01    0.125E-01
DAV:  12    -0.928163182946E+03    0.79494E-04   -0.15439E-03  1152   0.102E-01
   1 F= -.92816318E+03 E0= -.92816318E+03  d E =-.271852E-46  mag=     3.0000

  free  energy   TOTEN  =      -928.16318295 eV
  energy  without entropy=     -928.16318295  energy(sigma->0) =     -928.16318295
```

It has 1 hole more than the nominal charges would give. It started from the perfect crystal's positions, with the bonds round one or two ions bent to hold the extra charge, slightly shaken. In 26 steps F fell by 3.94 eV, E0 ended at −928.1632 eV, and the largest force ended at 0.052 eV/Å. The cell's moment is 3.00 μB, against 2.00 without the defect. The relaxation and the second sampling of k took 132 min of wall time on 16 CPU cores.

Its atoms are O 1 to 48, Al 49 to 64, Sc 65 to 73 and Ce 74 to 79. These are the relaxed atoms nearest to the defect, and any others that moved far, with the moments that VASP found in their spheres.

| Atom | From the defect (Å) | Offset x, y, z (Å) | Moved (Å) | Moment (μB) |
|---|---|---|---|---|
| O15 | 2.17 | −2.04 0.65 0.30 | 0.10 | 0.00 |
| O21 | 2.25 | 0.54 1.77 1.27 | 0.13 | 0.00 |
| O8 | 2.27 | 0.35 0.96 −2.03 | 0.33 | −0.01 |
| O42 | 2.36 | −0.54 −1.88 −1.31 | 0.29 | 0.00 |
| O40 | 2.50 | 0.49 −1.45 1.98 | 0.35 | 0.00 |
| O31 | 2.61 | 2.46 −0.86 0.09 | 0.35 | 0.00 |
| Sc68 | 2.93 | 0.73 0.40 2.81 | 0.18 | 0.00 |
| Sc69 | 2.94 | −1.44 2.26 1.21 | 0.29 | 0.00 |
| Ce78 | 3.07 | 1.57 −2.28 −1.32 | 0.23 | 0.00 |
| Al61 | 3.36 | −0.96 −2.39 2.15 | 0.08 | 0.00 |
| Ce76 | 3.37 | −0.97 −0.49 −3.18 | 0.13 | 0.98 |
| Al49 | 3.37 | −0.38 2.50 −2.24 | 0.06 | 0.00 |
| Al59 | 3.43 | 3.35 0.44 −0.58 | 0.06 | 0.00 |
| Al56 | 3.47 | 1.88 2.78 0.87 | 0.05 | 0.00 |

VASP's levels round the last filled one were these, in eV.

```
 spin component 1
 k-point     1 :       0.2300   -0.1880   -0.3330
  band No.  band energies     occupation
    251       3.4364      1.00000
    252       3.6863      1.00000
    253       3.8665      1.00000
    254       4.0535      1.00000
    255       4.2408      1.00000
    256       4.4329      1.00000
    257       6.0839      0.00000
    258       6.1626      0.00000
    259       6.2080      0.00000
    260       6.2155      0.00000
    261       6.2588      0.00000
    262       6.3297      0.00000
 spin component 2
 k-point     1 :       0.2300   -0.1880   -0.3330
  band No.  band energies     occupation
    248       3.1509      1.00000
    249       3.1769      1.00000
    250       3.3436      1.00000
    251       3.4878      1.00000
    252       3.6910      1.00000
    253       4.3902      1.00000
    254       6.0899      0.00000
    255       6.1657      0.00000
    256       6.2121      0.00000
    257       6.2183      0.00000
    258       6.2705      0.00000
    259       6.3306      0.00000
```

The mean potential at the atoms differs from the perfect cell's so that +0.249 eV is added to each, and the perfect cell's highest filled level, 4.804 eV, is taken away. The shares are from VASP's projections on the atoms.

| Spin | Band | Level (eV) | Filling | Atoms spanned | Largest shares |
|---|---|---|---|---|---|
| up | 256 | −0.12 | 1.00 | 1.1 | Ce76 94%, O8 3% |
| up | 257 | 1.53 | 0.00 | 1 | Ce78 99% |
| up | 258 | 1.61 | 0.00 | 1.1 | Ce78 97% |
| up | 259 | 1.65 | 0.00 | 1.1 | Ce78 96% |
| up | 260 | 1.66 | 0.00 | 1.1 | Ce78 97% |
| up | 261 | 1.70 | 0.00 | 1.1 | Ce78 95% |
| up | 262 | 1.78 | 0.00 | 1.1 | Ce78 96% |
| down | 253 | −0.16 | 1.00 | 1 | Ce75 99% |
| down | 254 | 1.54 | 0.00 | 1 | Ce78 99% |
| down | 255 | 1.61 | 0.00 | 1.1 | Ce78 97% |
| down | 256 | 1.66 | 0.00 | 1.1 | Ce78 96% |
| down | 257 | 1.66 | 0.00 | 1.1 | Ce78 97% |
| down | 258 | 1.72 | 0.00 | 1.1 | Ce78 95% |
| down | 259 | 1.78 | 0.00 | 1.1 | Ce78 96% |

VASP's potentials at the atoms were these, in eV.

```
       1 -73.3923       2 -74.0605       3 -72.7794       4 -73.6516       5 -73.2387
       6 -73.7151       7 -73.6494       8 -71.8869       9 -73.8661      10 -73.1328
      11 -73.8493      12 -73.6192      13 -73.8607      14 -73.3455      15 -72.1782
      16 -73.4578      17 -73.2044      18 -73.7536      19 -73.3868      20 -72.7829
      21 -72.9349      22 -73.3493      23 -73.6231      24 -74.0177      25 -73.7151
      26 -73.8233      27 -73.1773      28 -73.6415      29 -72.8885      30 -73.8492
      31 -73.4734      32 -73.2130      33 -73.8070      34 -73.4043      35 -74.1335
      36 -73.3920      37 -73.8750      38 -73.7006      39 -73.4294      40 -72.9416
      41 -73.3470      42 -73.3893      43 -73.5790      44 -73.2733      45 -73.7644
      46 -73.1392      47 -73.1205      48 -73.7832      49 -76.7269      50 -77.0800
      51 -76.5571      52 -77.2360      53 -76.5352      54 -76.9430      55 -76.9596
      56 -76.5522      57 -77.1833      58 -76.8851      59 -77.0472      60 -77.0282
      61 -76.7344      62 -76.7063      63 -76.7001      64 -76.6553      65 -49.3526
      66 -49.6104      67 -50.5972      68 -49.2941      69 -49.6365      70 -49.6191
      71 -50.0861      72 -49.5077      73 -50.3645      74 -83.0359      75 -82.5619
      76 -82.7133      77 -82.8234      78 -86.6658      79 -83.2317
```

Ce78, 3.1 Å away, lies 4.4 V from the far atoms' median, and its moment has gone from −0.98 to 0.00 μB, so it holds a carrier. So the alignment leaves out O28.

The point-charge model gives +0.631 eV for the images. Beyond 5.09 Å the 31 remaining far atoms' potentials differ from the model's by +0.148 V, with a scatter of 0.136 V. So E_corr = 0.631 − (−2)(0.148) = +0.927 eV.

E_defect − E_perfect = −928.1632 − (−958.9641) = 30.801 eV.

With the second sampling of k the same atoms gave this.

```
   1 F= -.92810100E+03 E0= -.92810100E+03  d E =-.353651E-11  mag=     3.0000
```

There the difference is −928.1010 − (−958.9397) = 30.839 eV. The error bar is √(0.038² + 0.273² + 0.004²), which is rounded to 0.28 eV.

Against the pure elements, with E_F = 0, E_f = 30.801 + (0.927) + (−11.084) + (−2)(4.807) = 11.03 ± 0.28 eV. It becomes 11.03 + (−7.99) = 3.04 eV when O-rich and 11.03 + (−1.36) = 9.67 eV when O-poor.

##### Charge −3

VASP printed this energy after each step of the relaxation, in eV, and then these last iterations.

```
   1 F= -.91929855E+03 E0= -.91929855E+03  d E =-.799435E-18  mag=     2.0000
   1 F= -.92231476E+03 E0= -.92231476E+03  d E =-.922315E+03  mag=     2.0000
   2 F= -.92246946E+03 E0= -.92246946E+03  d E =-.922469E+03  mag=     2.0000
   3 F= -.92256811E+03 E0= -.92256811E+03  d E =-.922568E+03  mag=     2.0000
   4 F= -.92209049E+03 E0= -.92209049E+03  d E =-.922090E+03  mag=     2.0000
   5 F= -.92291434E+03 E0= -.92291434E+03  d E =-.922914E+03  mag=     2.0000
   6 F= -.92280053E+03 E0= -.92280053E+03  d E =-.922801E+03  mag=     2.0000
   7 F= -.92304192E+03 E0= -.92304192E+03  d E =-.923042E+03  mag=     2.0000
   8 F= -.92281618E+03 E0= -.92281618E+03  d E =-.922816E+03  mag=     2.0000
   9 F= -.92308312E+03 E0= -.92308312E+03  d E =-.923083E+03  mag=     2.0000
  10 F= -.92305943E+03 E0= -.92305943E+03  d E =-.923059E+03  mag=     2.0000
  11 F= -.92309746E+03 E0= -.92309746E+03  d E =-.923097E+03  mag=     2.0000
  12 F= -.92308392E+03 E0= -.92308392E+03  d E =-.923084E+03  mag=     2.0000
  13 F= -.92309994E+03 E0= -.92309994E+03  d E =-.923100E+03  mag=     2.0000
  14 F= -.92308297E+03 E0= -.92308297E+03  d E =-.923083E+03  mag=     2.0000
  15 F= -.92310117E+03 E0= -.92310117E+03  d E =-.923101E+03  mag=     2.0000
  16 F= -.92307063E+03 E0= -.92307063E+03  d E =-.923071E+03  mag=     2.0000
  17 F= -.92310371E+03 E0= -.92310371E+03  d E =-.923104E+03  mag=     2.0000
  18 F= -.92309125E+03 E0= -.92309125E+03  d E =-.923091E+03  mag=     2.0000
  19 F= -.92310547E+03 E0= -.92310547E+03  d E =-.923105E+03  mag=     2.0000
  20 F= -.92308703E+03 E0= -.92308703E+03  d E =-.923087E+03  mag=     2.0000
   1 F= -.92308752E+03 E0= -.92308752E+03  d E =-.518988E-29  mag=     2.0000
   1 F= -.92310626E+03 E0= -.92310626E+03  d E =-.136612E-25  mag=     2.0000

       N       E                     dE             d eps       ncg     rms          rms(c)
DAV:   1    -0.923106232219E+03   -0.92311E+03   -0.11829E-03   968   0.106E-01    0.289E-02
DAV:   2    -0.923106248311E+03   -0.16093E-04   -0.14079E-04   656   0.590E-02    0.212E-02
DAV:   3    -0.923106255024E+03   -0.67129E-05   -0.58093E-05   608   0.366E-02    0.232E-02
DAV:   4    -0.923106260966E+03   -0.59423E-05   -0.45746E-05   624   0.340E-02
   1 F= -.92310626E+03 E0= -.92310626E+03  d E =-.136612E-25  mag=     2.0000

  free  energy   TOTEN  =      -923.10626097 eV
  energy  without entropy=     -923.10626097  energy(sigma->0) =     -923.10626097
```

At this charge every ion could keep its nominal one. It started from the perfect crystal's positions, slightly shaken. In 23 steps F fell by 3.81 eV, E0 ended at −923.1063 eV, and the largest force ended at 0.161 eV/Å. The cell's moment is 2.00 μB, against 2.00 without the defect. The relaxation and the second sampling of k took 157 min of wall time on 16 CPU cores.

Its atoms are O 1 to 48, Al 49 to 64, Sc 65 to 73 and Ce 74 to 79. These are the relaxed atoms nearest to the defect, and any others that moved far, with the moments that VASP found in their spheres.

| Atom | From the defect (Å) | Offset x, y, z (Å) | Moved (Å) | Moment (μB) |
|---|---|---|---|---|
| O15 | 2.17 | −2.04 0.68 0.31 | 0.11 | 0.00 |
| O21 | 2.25 | 0.53 1.77 1.28 | 0.14 | 0.00 |
| O8 | 2.31 | 0.40 1.00 −2.04 | 0.37 | −0.01 |
| O42 | 2.36 | −0.72 −1.79 −1.35 | 0.28 | 0.00 |
| O40 | 2.46 | 0.47 −1.43 1.95 | 0.31 | 0.00 |
| O31 | 2.68 | 2.54 −0.83 0.17 | 0.42 | 0.01 |
| Sc68 | 2.93 | 0.72 0.39 2.82 | 0.18 | 0.00 |
| Sc69 | 2.96 | −1.45 2.28 1.23 | 0.26 | 0.00 |
| Ce78 | 3.00 | 1.51 −2.26 −1.27 | 0.29 | −0.98 |
| Al61 | 3.34 | −0.96 −2.38 2.14 | 0.08 | 0.00 |
| Ce76 | 3.37 | −0.94 −0.47 −3.20 | 0.14 | 0.98 |
| Al49 | 3.39 | −0.39 2.50 −2.25 | 0.05 | 0.00 |
| Al56 | 3.46 | 1.89 2.76 0.89 | 0.06 | 0.00 |
| Al59 | 3.46 | 3.39 0.43 −0.58 | 0.10 | 0.00 |

VASP's levels round the last filled one were these, in eV.

```
 spin component 1
 k-point     1 :       0.2300   -0.1880   -0.3330
  band No.  band energies     occupation
    251       3.4069      1.00000
    252       3.6139      1.00000
    253       3.7783      1.00000
    254       4.0386      1.00000
    255       4.3452      1.00000
    256       4.5053      1.00000
    257       7.8598      0.00000
    258       7.9303      0.00000
    259       7.9916      0.00000
    260       8.1284      0.00000
    261       8.2522      0.00000
    262       8.2826      0.00000
 spin component 2
 k-point     1 :       0.2300   -0.1880   -0.3330
  band No.  band energies     occupation
    249       3.2118      1.00000
    250       3.3724      1.00000
    251       3.4166      1.00000
    252       3.6225      1.00000
    253       4.3463      1.00000
    254       4.8374      1.00000
    255       7.8524      0.00000
    256       7.9052      0.00000
    257       7.9930      0.00000
    258       8.1305      0.00000
    259       8.2483      0.00000
    260       8.2982      0.00000
```

The mean potential at the atoms differs from the perfect cell's so that +0.180 eV is added to each, and the perfect cell's highest filled level, 4.804 eV, is taken away. The shares are from VASP's projections on the atoms.

| Spin | Band | Level (eV) | Filling | Atoms spanned | Largest shares |
|---|---|---|---|---|---|
| up | 256 | −0.12 | 1.00 | 1.1 | Ce76 97% |
| up | 257 | 3.24 | 0.00 | 2.3 | Sc67 62%, Sc73 22%, Sc66 4% |
| up | 258 | 3.31 | 0.00 | 4.4 | Sc67 43%, Sc66 14%, Sc73 11% |
| down | 254 | 0.21 | 1.00 | 1 | Ce78 99% |
| down | 255 | 3.23 | 0.00 | 3 | Sc67 54%, Sc73 19%, Sc66 7% |
| down | 256 | 3.28 | 0.00 | 3.4 | Sc67 51%, Sc73 12%, Sc66 11% |

VASP's potentials at the atoms were these, in eV.

```
       1 -73.4649       2 -74.1135       3 -72.7114       4 -73.7412       5 -73.3104
       6 -73.7205       7 -73.7200       8 -71.9664       9 -73.5814      10 -73.1865
      11 -73.8017      12 -73.6901      13 -73.8786      14 -73.3126      15 -72.1887
      16 -73.5422      17 -73.2951      18 -73.8129      19 -73.3978      20 -72.7334
      21 -72.9632      22 -73.4498      23 -73.6987      24 -74.0888      25 -73.8175
      26 -73.8800      27 -73.2133      28 -73.3753      29 -72.8573      30 -73.9127
      31 -72.9567      32 -73.3371      33 -73.8614      34 -72.7815      35 -74.1853
      36 -73.3890      37 -73.9533      38 -73.7904      39 -73.5181      40 -72.9210
      41 -72.8412      42 -72.6883      43 -73.6610      44 -73.3827      45 -73.8522
      46 -73.0528      47 -73.1419      48 -73.7858      49 -76.7847      50 -77.1834
      51 -76.6044      52 -77.2344      53 -76.5912      54 -76.7968      55 -77.0435
      56 -76.6480      57 -77.1882      58 -76.9450      59 -76.9986      60 -77.0533
      61 -76.8367      62 -76.5966      63 -76.7536      64 -76.5732      65 -49.2556
      66 -49.7142      67 -50.6561      68 -49.2325      69 -49.6221      70 -49.6546
      71 -49.8754      72 -49.5820      73 -50.4863      74 -83.0609      75 -82.6133
      76 -82.5336      77 -82.6687      78 -82.1451      79 -83.3050
```

The point-charge model gives +1.419 eV for the images. Beyond 5.09 Å the 32 far atoms' potentials differ from the model's by +0.122 V, with a scatter of 0.153 V. So E_corr = 1.419 − (−3)(0.122) = +1.784 eV.

E_defect − E_perfect = −923.1063 − (−958.9641) = 35.858 eV.

With the second sampling of k the same atoms gave this.

```
   1 F= -.92309908E+03 E0= -.92309908E+03  d E =-.726143E-18  mag=     2.0000
```

There the difference is −923.0991 − (−958.9397) = 35.841 eV. The error bar is √(0.017² + 0.458² + 0.006²), which is rounded to 0.46 eV.

Against the pure elements, with E_F = 0, E_f = 35.858 + (1.784) + (−11.084) + (−3)(4.807) = 12.14 ± 0.46 eV. It becomes 12.14 + (−7.99) = 4.14 eV when O-rich and 12.14 + (−1.36) = 10.78 eV when O-poor.

##### Its transition levels

Its lowest states cross where E_F = (11.03 − (10.58))/1 = 0.45 eV, from −1 to −2 and E_F = (12.14 − (11.03))/1 = 1.11 eV, from −2 to −3.

#### The Sc interstitial, from void 4

##### Charge +3

VASP printed this energy after each step of the relaxation, in eV, and then these last iterations.

```
   1 F= -.98836120E+03 E0= -.98836120E+03  d E =-.839304E-34  mag=     2.0000
   1 F= -.98865407E+03 E0= -.98865407E+03  d E =-.988654E+03  mag=     2.0000
   2 F= -.98906961E+03 E0= -.98906961E+03  d E =-.989070E+03  mag=     2.0000
   3 F= -.98875697E+03 E0= -.98875697E+03  d E =-.988757E+03  mag=     2.0000
   1 F= -.98952343E+03 E0= -.98952343E+03  d E =-.469321E-14  mag=     2.0000
   1 F= -.98952867E+03 E0= -.98952867E+03  d E =-.791941E-12  mag=     2.0000
   1 F= -.98967280E+03 E0= -.98967280E+03  d E =-.222539E-16  mag=     2.0000
   1 F= -.98959410E+03 E0= -.98959410E+03  d E =-.144677E-17  mag=     2.0000
   1 F= -.98979396E+03 E0= -.98979396E+03  d E =-.210832E-44  mag=     2.0000
   1 F= -.98980707E+03 E0= -.98980707E+03  d E =-.577338E-17  mag=     2.0000
   1 F= -.98979394E+03 E0= -.98979394E+03  d E =-.602372E-35  mag=     2.0000
   1 F= -.98979883E+03 E0= -.98979883E+03  d E =-.105236E-11  mag=     2.0000
   1 F= -.98982548E+03 E0= -.98982548E+03  d E =-.832560E-12  mag=     2.0000
   1 F= -.98982371E+03 E0= -.98982371E+03  d E =-.460149E-49  mag=     2.0000
   1 F= -.98982406E+03 E0= -.98982406E+03  d E =-.252545E-44  mag=     2.0000
   1 F= -.98981525E+03 E0= -.98981525E+03  d E =-.434520E-13  mag=     2.0000
   1 F= -.98982630E+03 E0= -.98982630E+03  d E =-.256100E-21  mag=     2.0000
   1 F= -.98980037E+03 E0= -.98980037E+03  d E =-.550494E-20  mag=     2.0000
   1 F= -.98986223E+03 E0= -.98986223E+03  d E =-.205695E-13  mag=     2.0000
   1 F= -.98984581E+03 E0= -.98984581E+03  d E =-.962075E-40  mag=     2.0000
   1 F= -.98986582E+03 E0= -.98986582E+03  d E =-.230676E-12  mag=     2.0000
   1 F= -.98984511E+03 E0= -.98984511E+03  d E =-.382393E-11  mag=     2.0000
   1 F= -.98987519E+03 E0= -.98987519E+03  d E =-.941328E-13  mag=     2.0000
   1 F= -.98986958E+03 E0= -.98986958E+03  d E =-.118623E-44  mag=     2.0000
   1 F= -.98987650E+03 E0= -.98987650E+03  d E =-.669098E-50  mag=     2.0000
   1 F= -.98986806E+03 E0= -.98986806E+03  d E =-.451323E-17  mag=     2.0000
   1 F= -.98987983E+03 E0= -.98987983E+03  d E =-.350136E-61  mag=     2.0000
   1 F= -.98986591E+03 E0= -.98986591E+03  d E =-.268629E-41  mag=     2.0000
   1 F= -.98988152E+03 E0= -.98988152E+03  d E =-.784890E-53  mag=     2.0000
   1 F= -.98986718E+03 E0= -.98986718E+03  d E =-.141515E-11  mag=     2.0000
   1 F= -.98988316E+03 E0= -.98988316E+03  d E =-.367573E-64  mag=     2.0000

       N       E                     dE             d eps       ncg     rms          rms(c)
...
DAV:   8    -0.989884355421E+03    0.22099E-02   -0.11989E-02  1672   0.387E-01    0.202E-01
DAV:   9    -0.989883175688E+03    0.11797E-02   -0.69424E-03  1720   0.359E-01    0.139E-01
DAV:  10    -0.989883880770E+03   -0.70508E-03   -0.12715E-02  1472   0.354E-01    0.216E-01
DAV:  11    -0.989883589995E+03    0.29078E-03   -0.23423E-03  1432   0.160E-01    0.181E-01
DAV:  12    -0.989883153983E+03    0.43601E-03   -0.38170E-03  1408   0.164E-01    0.561E-02
DAV:  13    -0.989883158913E+03   -0.49294E-05   -0.35350E-04   744   0.754E-02
   1 F= -.98988316E+03 E0= -.98988316E+03  d E =-.367573E-64  mag=     2.0000

  free  energy   TOTEN  =      -989.88315891 eV
  energy  without entropy=     -989.88315891  energy(sigma->0) =     -989.88315891
```

At this charge every ion could keep its nominal one. It started from PET-OMat's structure, slightly shaken. In 31 steps F fell by 1.52 eV, E0 ended at −989.8832 eV, and the largest force ended at 0.064 eV/Å. The cell's moment is 2.00 μB, against 2.00 without the defect. The relaxation and the second sampling of k took 141 min of wall time on 16 CPU cores.

Its atoms are O 1 to 48, Al 49 to 64, Sc 65 to 75 and Ce 76 to 81. These are the relaxed atoms nearest to the defect, and any others that moved far, with the moments that VASP found in their spheres.

| Atom | From the defect (Å) | Offset x, y, z (Å) | Moved (Å) | Moment (μB) |
|---|---|---|---|---|
| Sc75 (the defect's) | 0.00 | 0.00 0.00 0.00 |  | 0.00 |
| O15 | 1.95 | 0.43 1.27 −1.41 | 0.36 | 0.00 |
| O22 | 2.09 | −1.56 0.23 1.37 | 0.16 | 0.00 |
| O38 | 2.11 | 0.11 −2.05 −0.46 | 0.15 | 0.00 |
| O7 | 2.25 | −1.87 −0.16 −1.24 | 0.37 | 0.00 |
| O40 | 2.26 | 2.18 −0.58 0.22 | 0.58 | 0.00 |
| O6 | 2.36 | 0.88 1.53 1.57 | 0.20 | 0.00 |
| O25 | 2.44 | 0.43 −1.19 2.09 | 0.13 | 0.00 |
| Al50 | 2.55 | −0.17 0.45 2.50 | 0.32 | 0.00 |
| Al61 | 2.63 | 1.39 −2.05 0.87 | 0.15 | 0.00 |
| Al51 | 2.76 | −1.16 1.11 −2.25 | 0.33 | 0.00 |
| Sc67 | 2.88 | −2.20 −1.78 0.51 | 0.50 | 0.00 |
| Sc71 | 3.08 | 2.59 0.55 −1.59 | 0.29 | 0.00 |
| Sc69 | 3.21 | 0.77 3.11 −0.25 | 0.32 | 0.00 |
| Ce77 | 4.26 | −2.50 −1.83 −2.93 | 0.35 | −0.98 |

These pairs are much closer than any of their kind in the perfect crystal: Al–Sc at 2.55 Å and Al–Sc at 2.63 Å.

VASP's levels round the last filled one were these, in eV.

```
 spin component 1
 k-point     1 :       0.2300   -0.1880   -0.3330
  band No.  band energies     occupation
    259       3.4335      1.00000
    260       3.5096      1.00000
    261       4.4553      1.00000
    262       4.5154      1.00000
    263       4.5996      1.00000
    264       4.8236      1.00000
    265       7.6113      0.00000
    266       8.2366      0.00000
    267       8.3783      0.00000
    268       8.4611      0.00000
    269       8.5384      0.00000
    270       8.5532      0.00000
 spin component 2
 k-point     1 :       0.2300   -0.1880   -0.3330
  band No.  band energies     occupation
    257       3.2917      1.00000
    258       3.3324      1.00000
    259       3.4258      1.00000
    260       3.5060      1.00000
    261       4.9384      1.00000
    262       5.0240      1.00000
    263       7.6110      0.00000
    264       8.2381      0.00000
    265       8.3737      0.00000
    266       8.4573      0.00000
    267       8.5211      0.00000
    268       8.5526      0.00000
```

The mean potential at the atoms differs from the perfect cell's so that −0.149 eV is added to each, and the perfect cell's highest filled level, 4.804 eV, is taken away. The shares are from VASP's projections on the atoms.

| Spin | Band | Level (eV) | Filling | Atoms spanned | Largest shares |
|---|---|---|---|---|---|
| up | 264 | −0.13 | 1.00 | 1 | Ce76 98% |
| up | 265 | 2.66 | 0.00 | 3 | Sc67 45%, Sc75 37%, Sc73 3% |
| up | 266 | 3.28 | 0.00 | 3.3 | Sc69 50%, Sc75 21%, Sc65 5% |
| down | 262 | 0.07 | 1.00 | 1 | Ce80 99% |
| down | 263 | 2.66 | 0.00 | 3 | Sc67 45%, Sc75 37%, Sc73 3% |
| down | 264 | 3.28 | 0.00 | 3.3 | Sc69 50%, Sc75 21%, Sc65 5% |

VASP's potentials at the atoms were these, in eV.

```
       1 -73.3723       2 -73.6830       3 -72.4725       4 -73.0161       5 -72.6048
       6 -73.4534       7 -73.4421       8 -72.6828       9 -73.0735      10 -72.5090
      11 -73.6512      12 -73.0795      13 -73.3136      14 -73.4906      15 -73.8417
      16 -73.7001      17 -72.9058      18 -73.1354      19 -73.1618      20 -72.9529
      21 -73.2466      22 -73.3123      23 -73.0928      24 -73.7001      25 -73.2190
      26 -73.3952      27 -72.5445      28 -72.9166      29 -72.5232      30 -73.3002
      31 -73.1787      32 -72.6348      33 -73.1129      34 -72.4227      35 -73.3067
      36 -73.2256      37 -73.4094      38 -73.7108      39 -73.0572      40 -73.2249
      41 -72.5798      42 -73.0892      43 -73.1098      44 -72.8712      45 -73.1931
      46 -72.7216      47 -73.0140      48 -73.3438      49 -76.3401      50 -76.8921
      51 -76.8783      52 -76.4487      53 -76.4495      54 -76.1154      55 -76.2723
      56 -76.1505      57 -76.4922      58 -76.4073      59 -76.3619      60 -76.3742
      61 -76.7419      62 -76.4814      63 -76.2856      64 -76.2191      65 -49.0109
      66 -49.0215      67 -50.0952      68 -48.8938      69 -50.1619      70 -48.9189
      71 -49.1149      72 -49.8276      73 -49.1849      74 -49.9126      75 -49.6411
      76 -82.2218      77 -82.0270      78 -82.6148      79 -82.4750      80 -81.9416
      81 -82.5333
```

The point-charge model gives +1.419 eV for the images. Beyond 5.09 Å the 34 far atoms' potentials differ from the model's by −0.093 V, with a scatter of 0.141 V. So E_corr = 1.419 − (+3)(−0.093) = +1.698 eV.

E_defect − E_perfect = −989.8832 − (−958.9641) = −30.919 eV.

With the second sampling of k the same atoms gave this.

```
   1 F= -.98923531E+03 E0= -.98923531E+03  d E =-.931335E-65  mag=     2.0000
```

There the difference is −989.2353 − (−958.9397) = −30.296 eV. The error bar is √(0.623² + 0.424² + 0.002²), which is rounded to 0.76 eV.

Against the pure elements, with E_F = 0, E_f = −30.919 + (1.698) − (−11.084) + (+3)(4.807) = −3.72 ± 0.76 eV. It becomes −3.72 − (−7.99) = 4.28 eV when O-rich and −3.72 − (−1.36) = −2.36 eV when O-poor.

##### Charge +2

VASP printed this energy after each step of the relaxation, in eV, and then these last iterations.

```
   1 F= -.98138097E+03 E0= -.98138097E+03  d E =-.721437E-12  mag=     3.0000
   1 F= -.98140489E+03 E0= -.98140489E+03  d E =-.981405E+03  mag=     3.0000
   2 F= -.98192837E+03 E0= -.98192837E+03  d E =-.981928E+03  mag=     3.0000
   3 F= -.98138045E+03 E0= -.98138045E+03  d E =-.981380E+03  mag=     3.0000
   4 F= -.98238914E+03 E0= -.98238914E+03  d E =-.982389E+03  mag=     3.0000
   5 F= -.98188168E+03 E0= -.98188168E+03  d E =-.981882E+03  mag=     3.0000
   6 F= -.98250866E+03 E0= -.98250866E+03  d E =-.982509E+03  mag=     3.0000
   7 F= -.98241711E+03 E0= -.98241711E+03  d E =-.982417E+03  mag=     3.0000
   8 F= -.98255389E+03 E0= -.98255389E+03  d E =-.982554E+03  mag=     3.0000
   9 F= -.98251993E+03 E0= -.98251993E+03  d E =-.982520E+03  mag=     3.0000
  10 F= -.98258315E+03 E0= -.98258315E+03  d E =-.982583E+03  mag=     3.0000
  11 F= -.98254857E+03 E0= -.98254857E+03  d E =-.982549E+03  mag=     3.0000
  12 F= -.98258985E+03 E0= -.98258985E+03  d E =-.982590E+03  mag=     3.0000
  13 F= -.98258141E+03 E0= -.98258141E+03  d E =-.982581E+03  mag=     3.0000
  14 F= -.98259072E+03 E0= -.98259072E+03  d E =-.982591E+03  mag=     3.0000
  15 F= -.98257675E+03 E0= -.98257675E+03  d E =-.982577E+03  mag=     3.0000
  16 F= -.98259090E+03 E0= -.98259090E+03  d E =-.982591E+03  mag=     3.0000
  17 F= -.98257034E+03 E0= -.98257034E+03  d E =-.982570E+03  mag=     3.0000
  18 F= -.98259338E+03 E0= -.98259338E+03  d E =-.982593E+03  mag=     3.0000
  19 F= -.98257841E+03 E0= -.98257841E+03  d E =-.982578E+03  mag=     3.0000
   1 F= -.98257903E+03 E0= -.98257903E+03  d E =-.138948E-24  mag=     3.0000

       N       E                     dE             d eps       ncg     rms          rms(c)
DAV:   1    -0.982579024170E+03   -0.98258E+03   -0.63402E-05   680   0.302E-02    0.104E-02
DAV:   2    -0.982579026330E+03   -0.21599E-05   -0.20129E-05   656   0.237E-02    0.476E-03
DAV:   3    -0.982579027860E+03   -0.15293E-05   -0.14057E-05   656   0.139E-02    0.859E-03
DAV:   4    -0.982579029025E+03   -0.11650E-05   -0.11758E-05   632   0.180E-02
   1 F= -.98257903E+03 E0= -.98257903E+03  d E =-.138948E-24  mag=     3.0000

  free  energy   TOTEN  =      -982.57902902 eV
  energy  without entropy=     -982.57902902  energy(sigma->0) =     -982.57902902
```

It has 1 electron more than the nominal charges would give. It started from PET-OMat's structure, with the bonds round one or two ions bent to hold the extra charge, slightly shaken. In 21 steps F fell by 1.20 eV, E0 ended at −982.5790 eV, and the largest force ended at 0.526 eV/Å. The cell's moment is 3.00 μB, against 2.00 without the defect. The relaxation and the second sampling of k took 167 min of wall time on 16 CPU cores.

Its atoms are O 1 to 48, Al 49 to 64, Sc 65 to 75 and Ce 76 to 81. These are the relaxed atoms nearest to the defect, and any others that moved far, with the moments that VASP found in their spheres.

| Atom | From the defect (Å) | Offset x, y, z (Å) | Moved (Å) | Moment (μB) |
|---|---|---|---|---|
| Sc75 (the defect's) | 0.00 | 0.00 0.00 0.00 |  | 0.39 |
| O15 | 2.03 | 0.53 1.39 −1.38 | 0.33 | 0.01 |
| O22 | 2.13 | −1.47 0.49 1.45 | 0.12 | −0.01 |
| O38 | 2.13 | 0.39 −2.03 −0.50 | 0.13 | 0.01 |
| O7 | 2.24 | −1.86 0.06 −1.26 | 0.27 | 0.00 |
| O25 | 2.34 | 0.52 −1.03 2.03 | 0.03 | 0.00 |
| O40 | 2.45 | 2.39 −0.45 0.28 | 0.47 | 0.00 |
| Al50 | 2.57 | −0.03 0.62 2.49 | 0.27 | 0.00 |
| O6 | 2.59 | 1.04 1.74 1.62 | 0.15 | 0.00 |
| Al61 | 2.62 | 1.57 −1.91 0.87 | 0.16 | 0.00 |
| Sc67 | 2.68 | −2.11 −1.54 0.61 | 0.52 | 0.45 |
| Al51 | 2.78 | −1.05 1.29 −2.22 | 0.34 | 0.00 |
| Sc71 | 3.14 | 2.65 0.69 −1.53 | 0.22 | 0.00 |
| Sc69 | 3.32 | 0.89 3.19 −0.19 | 0.22 | 0.00 |
| Ce77 | 4.07 | −2.38 −1.68 −2.84 | 0.31 | −0.98 |

These pairs are much closer than any of their kind in the perfect crystal: Al–Sc at 2.57 Å and Al–Sc at 2.62 Å.

VASP's levels round the last filled one were these, in eV.

```
 spin component 1
 k-point     1 :       0.2300   -0.1880   -0.3330
  band No.  band energies     occupation
    260       3.4786      1.00000
    261       4.4252      1.00000
    262       4.4552      1.00000
    263       4.5017      1.00000
    264       4.7051      1.00000
    265       7.0361      1.00000
    266       8.2972      0.00000
    267       8.3920      0.00000
    268       8.4644      0.00000
    269       8.5166      0.00000
    270       8.6095      0.00000
    271       8.6509      0.00000
 spin component 2
 k-point     1 :       0.2300   -0.1880   -0.3330
  band No.  band energies     occupation
    257       3.2928      1.00000
    258       3.3287      1.00000
    259       3.3846      1.00000
    260       3.4771      1.00000
    261       4.9149      1.00000
    262       4.9453      1.00000
    263       8.2904      0.00000
    264       8.4013      0.00000
    265       8.4526      0.00000
    266       8.4979      0.00000
    267       8.5714      0.00000
    268       8.6507      0.00000
```

The mean potential at the atoms differs from the perfect cell's so that −0.169 eV is added to each, and the perfect cell's highest filled level, 4.804 eV, is taken away. The shares are from VASP's projections on the atoms.

| Spin | Band | Level (eV) | Filling | Atoms spanned | Largest shares |
|---|---|---|---|---|---|
| up | 265 | 2.06 | 1.00 | 2.6 | Sc67 47%, Sc75 40% |
| up | 266 | 3.32 | 0.00 | 2.5 | Sc69 61%, Sc75 9%, Sc65 8% |
| down | 262 | −0.03 | 1.00 | 1 | Ce77 99% |
| down | 263 | 3.32 | 0.00 | 3.3 | Sc69 53%, Sc75 8%, Sc65 8% |

VASP's potentials at the atoms were these, in eV.

```
       1 -73.3277       2 -73.7232       3 -72.5381       4 -73.0230       5 -72.6293
       6 -73.4191       7 -73.4239       8 -72.6646       9 -73.1945      10 -72.5153
      11 -73.6187      12 -73.0699      13 -73.3555      14 -73.4561      15 -73.6000
      16 -73.4896      17 -72.5948      18 -73.1974      19 -73.2290      20 -72.9597
      21 -73.3007      22 -73.1194      23 -73.0756      24 -73.5962      25 -73.2423
      26 -73.4001      27 -72.5992      28 -73.0746      29 -72.5316      30 -73.2904
      31 -73.1591      32 -72.6407      33 -73.1394      34 -72.6154      35 -73.3964
      36 -73.3218      37 -73.3849      38 -73.3435      39 -73.0185      40 -73.0936
      41 -72.6354      42 -73.1383      43 -73.1255      44 -72.8598      45 -73.1853
      46 -72.7394      47 -73.0561      48 -73.3515      49 -76.4053      50 -76.8253
      51 -76.8040      52 -76.4678      53 -76.4141      54 -76.2468      55 -76.3230
      56 -76.1291      57 -76.4808      58 -76.4327      59 -76.3858      60 -76.4053
      61 -76.6219      62 -76.2523      63 -76.3551      64 -76.2856      65 -49.0716
      66 -49.0374      67 -48.7609      68 -48.8836      69 -50.1670      70 -48.8883
      71 -49.1240      72 -49.8565      73 -49.0866      74 -49.9765      75 -48.6764
      76 -82.3237      77 -82.0180      78 -82.6067      79 -82.5192      80 -82.0483
      81 -82.6363
```

The point-charge model gives +0.631 eV for the images. Beyond 5.09 Å the 33 far atoms' potentials differ from the model's by −0.107 V, with a scatter of 0.115 V. So E_corr = 0.631 − (+2)(−0.107) = +0.845 eV.

E_defect − E_perfect = −982.5790 − (−958.9641) = −23.615 eV.

With the second sampling of k the same atoms gave this.

```
   1 F= -.98255969E+03 E0= -.98255969E+03  d E =-.216972E-23  mag=     3.0000
```

There the difference is −982.5597 − (−958.9397) = −23.620 eV. The error bar is √(0.005² + 0.230² + 0.020²), which is rounded to 0.23 eV.

Against the pure elements, with E_F = 0, E_f = −23.615 + (0.845) − (−11.084) + (+2)(4.807) = −2.07 ± 0.23 eV. It becomes −2.07 − (−7.99) = 5.92 eV when O-rich and −2.07 − (−1.36) = −0.71 eV when O-poor.

##### Charge +1

VASP printed this energy after each step of the relaxation, in eV, and then these last iterations.

```
   1 F= -.97265687E+03 E0= -.97265687E+03  d E =-.118840E-08  mag=     2.0000
   1 F= -.97365484E+03 E0= -.97365484E+03  d E =-.973655E+03  mag=     2.0000
   2 F= -.97361264E+03 E0= -.97361257E+03  d E =-.973613E+03  mag=     2.0000
   3 F= -.97404794E+03 E0= -.97404794E+03  d E =-.974048E+03  mag=     2.0000
   4 F= -.97414884E+03 E0= -.97414884E+03  d E =-.974149E+03  mag=     2.0000
   5 F= -.97421742E+03 E0= -.97421742E+03  d E =-.974217E+03  mag=     2.0000
   6 F= -.97404810E+03 E0= -.97404810E+03  d E =-.974048E+03  mag=     2.0000
   7 F= -.97433617E+03 E0= -.97433617E+03  d E =-.974336E+03  mag=     2.0000
   8 F= -.97427650E+03 E0= -.97427650E+03  d E =-.974277E+03  mag=     2.0000
   9 F= -.97447254E+03 E0= -.97447254E+03  d E =-.974473E+03  mag=     2.0000
  10 F= -.97435917E+03 E0= -.97435917E+03  d E =-.974359E+03  mag=     2.0000
  11 F= -.97451293E+03 E0= -.97451293E+03  d E =-.974513E+03  mag=     2.0000
  12 F= -.97446978E+03 E0= -.97446978E+03  d E =-.974470E+03  mag=     2.0000
  13 F= -.97453441E+03 E0= -.97453441E+03  d E =-.974534E+03  mag=     2.0000
  14 F= -.97451689E+03 E0= -.97451689E+03  d E =-.974517E+03  mag=     2.0000
  15 F= -.97454053E+03 E0= -.97454053E+03  d E =-.974541E+03  mag=     2.0000
  16 F= -.97451374E+03 E0= -.97451374E+03  d E =-.974514E+03  mag=     2.0000
  17 F= -.97453981E+03 E0= -.97453981E+03  d E =-.974540E+03  mag=     2.0000
  18 F= -.97452907E+03 E0= -.97452907E+03  d E =-.974529E+03  mag=     2.0000
  19 F= -.97454062E+03 E0= -.97454062E+03  d E =-.974541E+03  mag=     2.0000
  20 F= -.97453592E+03 E0= -.97453592E+03  d E =-.974536E+03  mag=     2.0000
  21 F= -.97454283E+03 E0= -.97454283E+03  d E =-.974543E+03  mag=     2.0000
  22 F= -.97453172E+03 E0= -.97453172E+03  d E =-.974532E+03  mag=     2.0000
   1 F= -.97453215E+03 E0= -.97453215E+03  d E =-.221942E-50  mag=     2.0000

       N       E                     dE             d eps       ncg     rms          rms(c)
DAV:   1    -0.974532143345E+03   -0.97453E+03   -0.10620E-04   696   0.374E-02    0.147E-02
DAV:   2    -0.974532145191E+03   -0.18455E-05   -0.15541E-05   656   0.196E-02    0.780E-03
DAV:   3    -0.974532146672E+03   -0.14815E-05   -0.10381E-05   656   0.143E-02    0.125E-02
DAV:   4    -0.974532148194E+03   -0.15219E-05   -0.86939E-06   632   0.143E-02
   1 F= -.97453215E+03 E0= -.97453215E+03  d E =-.221942E-50  mag=     2.0000

  free  energy   TOTEN  =      -974.53214819 eV
  energy  without entropy=     -974.53214819  energy(sigma->0) =     -974.53214819
```

It has 2 electrons more than the nominal charges would give. It started from PET-OMat's structure, with the bonds round one or two ions bent to hold the extra charge, slightly shaken. In 24 steps F fell by 1.88 eV, E0 ended at −974.5322 eV, and the largest force ended at 0.296 eV/Å. The cell's moment is 2.00 μB, against 2.00 without the defect. The relaxation and the second sampling of k took 124 min of wall time on 16 CPU cores.

Its atoms are O 1 to 48, Al 49 to 64, Sc 65 to 75 and Ce 76 to 81. These are the relaxed atoms nearest to the defect, and any others that moved far, with the moments that VASP found in their spheres.

| Atom | From the defect (Å) | Offset x, y, z (Å) | Moved (Å) | Moment (μB) |
|---|---|---|---|---|
| Sc75 (the defect's) | 0.00 | 0.00 0.00 0.00 |  | 0.12 |
| O15 | 2.05 | 0.53 1.05 −1.69 | 0.51 | 0.00 |
| O22 | 2.15 | −1.57 0.26 1.46 | 0.19 | 0.00 |
| O38 | 2.29 | 0.19 −2.21 −0.59 | 0.05 | 0.00 |
| O7 | 2.34 | −1.93 −0.20 −1.31 | 0.31 | 0.00 |
| O40 | 2.35 | 2.23 −0.69 0.19 | 0.55 | 0.00 |
| O6 | 2.37 | 0.96 1.42 1.64 | 0.15 | 0.00 |
| O25 | 2.44 | 0.40 −1.32 2.01 | 0.08 | 0.00 |
| Al50 | 2.53 | −0.13 0.32 2.50 | 0.36 | 0.00 |
| Al61 | 2.67 | 1.38 −2.15 0.77 | 0.11 | 0.00 |
| Sc67 | 2.71 | −2.01 −1.77 0.45 | 0.32 | 0.43 |
| Al51 | 2.76 | −1.12 0.98 −2.33 | 0.33 | 0.00 |
| Sc69 | 2.94 | 0.75 2.82 −0.29 | 0.16 | −0.45 |
| Sc71 | 3.07 | 2.57 0.42 −1.64 | 0.24 | −0.01 |
| Ce77 | 4.30 | −2.45 −1.94 −2.96 | 0.33 | −0.98 |

These pairs are much closer than any of their kind in the perfect crystal: Al–Sc at 2.53 Å.

VASP's levels round the last filled one were these, in eV.

```
 spin component 1
 k-point     1 :       0.2300   -0.1880   -0.3330
  band No.  band energies     occupation
    260       3.4573      1.00000
    261       4.3140      1.00000
    262       4.3410      1.00000
    263       4.3851      1.00000
    264       4.6349      1.00000
    265       7.2589      1.00000
    266       8.4507      0.00000
    267       8.4965      0.00000
    268       8.5856      0.00000
    269       8.6319      0.00000
    270       8.6788      0.00000
    271       8.7156      0.00000
 spin component 2
 k-point     1 :       0.2300   -0.1880   -0.3330
  band No.  band energies     occupation
    258       3.3411      1.00000
    259       3.4191      1.00000
    260       3.4508      1.00000
    261       4.9048      1.00000
    262       4.9959      1.00000
    263       7.6482      1.00000
    264       8.3382      0.00000
    265       8.4704      0.00000
    266       8.5505      0.00000
    267       8.6050      0.00000
    268       8.6599      0.00000
    269       8.7203      0.00000
```

The mean potential at the atoms differs from the perfect cell's so that −0.183 eV is added to each, and the perfect cell's highest filled level, 4.804 eV, is taken away. The shares are from VASP's projections on the atoms.

| Spin | Band | Level (eV) | Filling | Atoms spanned | Largest shares |
|---|---|---|---|---|---|
| up | 265 | 2.27 | 1.00 | 2.6 | Sc67 47%, Sc75 39% |
| up | 266 | 3.46 | 0.00 | 6.9 | Sc74 31%, Sc66 16%, Sc73 11% |
| down | 263 | 2.66 | 1.00 | 2.7 | Sc69 54%, Sc75 28%, Sc65 3% |
| down | 264 | 3.35 | 0.00 | 9.8 | Sc75 22%, Sc71 14%, Sc67 12% |

VASP's potentials at the atoms were these, in eV.

```
       1 -73.3113       2 -73.7690       3 -72.5197       4 -73.1262       5 -72.6595
       6 -73.4220       7 -73.3348       8 -72.6406       9 -73.0381      10 -72.5847
      11 -73.6771      12 -73.2152      13 -73.1712      14 -73.3988      15 -73.3423
      16 -73.3480      17 -72.5039      18 -73.2331      19 -73.2183      20 -72.4897
      21 -73.2644      22 -73.0558      23 -73.1611      24 -73.5488      25 -73.2742
      26 -73.6262      27 -72.7149      28 -72.8647      29 -72.5692      30 -73.3720
      31 -73.2109      32 -72.6001      33 -73.1808      34 -72.5932      35 -73.4652
      36 -73.2919      37 -73.4304      38 -73.3447      39 -73.0737      40 -73.2131
      41 -72.6680      42 -73.1514      43 -73.1168      44 -72.9268      45 -73.1984
      46 -72.8149      47 -72.9111      48 -73.4614      49 -76.4350      50 -76.8107
      51 -76.7165      52 -76.4979      53 -76.2988      54 -76.2261      55 -76.3793
      56 -76.1972      57 -76.4958      58 -76.5484      59 -76.5180      60 -76.4337
      61 -76.6685      62 -76.3857      63 -76.2982      64 -76.2969      65 -48.8105
      66 -49.0452      67 -48.7997      68 -48.9407      69 -48.6403      70 -49.0112
      71 -49.0643      72 -49.8776      73 -49.0642      74 -50.0188      75 -48.1271
      76 -82.4013      77 -82.0617      78 -82.7522      79 -82.6535      80 -81.9612
      81 -82.7233
```

The point-charge model gives +0.158 eV for the images. Beyond 5.09 Å the 34 far atoms' potentials differ from the model's by −0.132 V, with a scatter of 0.117 V. So E_corr = 0.158 − (+1)(−0.132) = +0.290 eV.

E_defect − E_perfect = −974.5322 − (−958.9641) = −15.568 eV.

With the second sampling of k the same atoms gave this.

```
   1 F= -.97445186E+03 E0= -.97445186E+03  d E =-.212508E-34  mag=     2.0000
```

There the difference is −974.4519 − (−958.9397) = −15.512 eV. The error bar is √(0.056² + 0.117² + 0.017²), which is rounded to 0.13 eV.

Against the pure elements, with E_F = 0, E_f = −15.568 + (0.290) − (−11.084) + (+1)(4.807) = 0.61 ± 0.13 eV. It becomes 0.61 − (−7.99) = 8.61 eV when O-rich and 0.61 − (−1.36) = 1.97 eV when O-poor.

##### Its transition levels

Its lowest states cross where E_F = (−2.07 − (−3.72))/1 = 1.64 eV, from +3 to +2 and E_F = (0.61 − (−2.07))/1 = 2.68 eV, from +2 to +1.

#### The Sc-on-Ce antisite, on site Ce2

##### Charge +1

VASP printed this energy after each step of the relaxation, in eV, and then these last iterations.

```
   1 F= -.94354059E+03 E0= -.94354059E+03  d E =-.970052E-18  mag=     2.0000
   1 F= -.94541325E+03 E0= -.94541325E+03  d E =-.945413E+03  mag=     2.0000
   2 F= -.94505516E+03 E0= -.94505516E+03  d E =-.945055E+03  mag=     2.0000
   3 F= -.94557414E+03 E0= -.94557414E+03  d E =-.945574E+03  mag=     2.0000
   4 F= -.94514281E+03 E0= -.94514281E+03  d E =-.945143E+03  mag=     2.0000
   5 F= -.94557376E+03 E0= -.94557376E+03  d E =-.945574E+03  mag=     2.0000
   6 F= -.94553053E+03 E0= -.94553053E+03  d E =-.945531E+03  mag=     2.0000
   7 F= -.94564147E+03 E0= -.94564147E+03  d E =-.945641E+03  mag=     2.0000
   8 F= -.94555956E+03 E0= -.94555956E+03  d E =-.945560E+03  mag=     2.0000
   9 F= -.94566215E+03 E0= -.94566215E+03  d E =-.945662E+03  mag=     2.0000
  10 F= -.94562225E+03 E0= -.94562225E+03  d E =-.945622E+03  mag=     2.0000
  11 F= -.94566429E+03 E0= -.94566429E+03  d E =-.945664E+03  mag=     2.0000
  12 F= -.94564592E+03 E0= -.94564592E+03  d E =-.945646E+03  mag=     2.0000
  13 F= -.94566697E+03 E0= -.94566697E+03  d E =-.945667E+03  mag=     2.0000
  14 F= -.94564826E+03 E0= -.94564826E+03  d E =-.945648E+03  mag=     2.0000
  15 F= -.94565905E+03 E0= -.94565905E+03  d E =-.945659E+03  mag=     2.0000
  16 F= -.94562538E+03 E0= -.94562538E+03  d E =-.945625E+03  mag=     2.0000
   1 F= -.94566072E+03 E0= -.94566072E+03  d E =-.575611E-59  mag=     2.0000

       N       E                     dE             d eps       ncg     rms          rms(c)
DAV:   1    -0.945660691277E+03   -0.94566E+03   -0.84005E-04   780   0.975E-02    0.334E-02
DAV:   2    -0.945660712736E+03   -0.21458E-04   -0.21754E-04   690   0.788E-02    0.216E-02
DAV:   3    -0.945660723506E+03   -0.10770E-04   -0.11103E-04   660   0.452E-02
   1 F= -.94566072E+03 E0= -.94566072E+03  d E =-.575611E-59  mag=     2.0000

  free  energy   TOTEN  =      -945.66072351 eV
  energy  without entropy=     -945.66072351  energy(sigma->0) =     -945.66072351
```

It has 1 hole more than the nominal charges would give. It started from the perfect crystal's positions, with the bonds round one or two ions bent to hold the extra charge, slightly shaken. In 18 steps F fell by 2.12 eV, E0 ended at −945.6607 eV, and the largest force ended at 0.289 eV/Å. The cell's moment is 2.00 μB, against 2.00 without the defect. The relaxation and the second sampling of k took 63 min of wall time on 60 CPU cores.

Its atoms are O 1 to 48, Al 49 to 64, Sc 65 to 75 and Ce 76 to 80. These are the relaxed atoms nearest to the defect, and any others that moved far, with the moments that VASP found in their spheres.

| Atom | From the defect (Å) | Offset x, y, z (Å) | Moved (Å) | Moment (μB) |
|---|---|---|---|---|
| Sc75 (the defect's) | 0.00 | 0.00 0.00 0.00 | 0.06 | 0.00 |
| O41 | 2.08 | 0.08 −1.02 1.81 | 0.34 | 0.00 |
| O34 | 2.09 | 1.96 −0.60 −0.40 | 0.26 | 0.00 |
| O31 | 2.12 | 0.53 1.64 1.24 | 0.27 | 0.00 |
| O42 | 2.13 | −2.01 0.66 0.26 | 0.24 | 0.00 |
| O28 | 2.15 | −0.43 −1.73 −1.21 | 0.23 | 0.00 |
| O9 | 2.21 | −0.23 0.98 −1.97 | 0.21 | 0.00 |
| Sc72 | 3.20 | 0.83 0.49 3.06 | 0.22 | 0.00 |
| Sc71 | 3.21 | −1.60 2.42 1.36 | 0.08 | 0.00 |
| Sc65 | 3.36 | −0.73 −0.64 −3.21 | 0.05 | 0.00 |
| Al62 | 3.39 | −3.28 −0.51 0.68 | 0.05 | 0.00 |
| O35 | 3.40 | 1.96 2.59 −1.00 | 0.10 | 0.00 |
| Al52 | 3.42 | 0.97 2.16 −2.46 | 0.05 | 0.00 |
| Al59 | 3.42 | 1.70 2.87 0.75 | 0.08 | 0.00 |
| Ce79 | 3.44 | 1.75 −2.63 −1.38 | 0.11 | 0.00 |

VASP's levels round the last filled one were these, in eV.

```
 spin component 1
 k-point     1 :       0.2300   -0.1880   -0.3330
  band No.  band energies     occupation
    254       2.9839      1.00000
    255       3.0446      1.00000
    256       3.1387      1.00000
    257       4.0623      1.00000
    258       4.2245      1.00000
    259       4.3449      1.00000
    260       5.2096      0.00000
    261       5.2649      0.00000
    262       5.3166      0.00000
    263       5.3235      0.00000
    264       5.3334      0.00000
    265       5.4271      0.00000
 spin component 2
 k-point     1 :       0.2300   -0.1880   -0.3330
  band No.  band energies     occupation
    252       2.8910      1.00000
    253       2.9321      1.00000
    254       2.9835      1.00000
    255       3.0371      1.00000
    256       3.1413      1.00000
    257       4.5986      1.00000
    258       5.2071      0.00000
    259       5.2651      0.00000
    260       5.3180      0.00000
    261       5.3234      0.00000
    262       5.3337      0.00000
    263       5.4276      0.00000
```

The mean potential at the atoms differs from the perfect cell's so that +0.260 eV is added to each, and the perfect cell's highest filled level, 4.804 eV, is taken away. The shares are from VASP's projections on the atoms.

| Spin | Band | Level (eV) | Filling | Atoms spanned | Largest shares |
|---|---|---|---|---|---|
| up | 259 | −0.20 | 1.00 | 1.1 | Ce80 97% |
| up | 260 | 0.67 | 0.00 | 1 | Ce79 98% |
| up | 261 | 0.72 | 0.00 | 1 | Ce79 98% |
| up | 262 | 0.77 | 0.00 | 1.1 | Ce79 94% |
| up | 263 | 0.78 | 0.00 | 1.1 | Ce79 96% |
| up | 264 | 0.79 | 0.00 | 1 | Ce79 98% |
| up | 265 | 0.88 | 0.00 | 1.1 | Ce79 97% |
| down | 257 | 0.06 | 1.00 | 1 | Ce77 100% |
| down | 258 | 0.66 | 0.00 | 1 | Ce79 98% |
| down | 259 | 0.72 | 0.00 | 1 | Ce79 98% |
| down | 260 | 0.77 | 0.00 | 1.1 | Ce79 94% |
| down | 261 | 0.78 | 0.00 | 1.1 | Ce79 96% |
| down | 262 | 0.79 | 0.00 | 1 | Ce79 98% |
| down | 263 | 0.88 | 0.00 | 1.1 | Ce79 97% |

VASP's potentials at the atoms were these, in eV.

```
       1 -73.2741       2 -73.6674       3 -73.0112       4 -73.4325       5 -72.8668
       6 -73.7831       7 -73.4113       8 -73.1307       9 -73.6516      10 -72.8696
      11 -73.8740      12 -73.4262      13 -73.7914      14 -73.4768      15 -73.2702
      16 -73.3906      17 -72.9631      18 -73.4729      19 -73.9498      20 -73.1778
      21 -73.7375      22 -73.0523      23 -73.4486      24 -73.7087      25 -73.3393
      26 -74.0824      27 -72.8927      28 -73.9314      29 -73.7409      30 -73.6084
      31 -73.7871      32 -72.8933      33 -73.5053      34 -73.6250      35 -73.6911
      36 -73.7930      37 -73.6282      38 -73.3736      39 -73.1526      40 -73.5976
      41 -73.0820      42 -73.6660      43 -73.3892      44 -72.9997      45 -73.5087
      46 -73.2082      47 -73.4563      48 -73.6868      49 -76.9767      50 -76.7420
      51 -76.8712      52 -76.8539      53 -76.6198      54 -76.8904      55 -76.8122
      56 -76.5943      57 -76.9023      58 -76.9062      59 -76.8397      60 -77.1038
      61 -76.5581      62 -76.6157      63 -76.7575      64 -76.7399      65 -49.6778
      66 -49.3485      67 -50.3014      68 -49.6987      69 -50.4901      70 -49.4009
      71 -49.6777      72 -50.3599      73 -49.3572      74 -50.1658      75 -49.8242
      76 -82.8184      77 -82.3506      78 -83.0126      79 -87.5832      80 -82.7061
```

Ce79, 3.4 Å away, lies 4.7 V from the far atoms' median, and its moment has gone from 0.98 to 0.00 μB, so it holds a carrier. So the alignment leaves out O11 and O26.

The point-charge model gives +0.158 eV for the images. Beyond 5.09 Å the 29 remaining far atoms' potentials differ from the model's by +0.218 V, with a scatter of 0.102 V. So E_corr = 0.158 − (+1)(0.218) = −0.060 eV.

E_defect − E_perfect = −945.6607 − (−958.9641) = 13.303 eV.

With the second sampling of k the same atoms gave this.

```
   1 F= -.94560730E+03 E0= -.94560730E+03  d E =-.335414E-11  mag=     2.0000
```

There the difference is −945.6073 − (−958.9397) = 13.332 eV. The error bar is √(0.029² + 0.102² + 0.012²), which is rounded to 0.11 eV.

Against the pure elements, with E_F = 0, E_f = 13.303 + (−0.060) + (−28.928) − (−11.084) + (+1)(4.807) = 0.21 ± 0.11 eV. It becomes 0.21 + (−9.11) − (−7.99) = −0.91 eV when O-rich and 0.21 + (−2.47) − (−1.36) = −0.91 eV when O-poor.

##### Charge 0

VASP printed this energy after each step of the relaxation, in eV, and then these last iterations.

```
   1 F= -.94112619E+03 E0= -.94112619E+03  d E =-.427860E-20  mag=     3.0000
   1 F= -.94082737E+03 E0= -.94082737E+03  d E =-.940827E+03  mag=     3.0000
   2 F= -.94136373E+03 E0= -.94136373E+03  d E =-.941364E+03  mag=     3.0000
   3 F= -.94116477E+03 E0= -.94116477E+03  d E =-.941165E+03  mag=     3.0000
   4 F= -.94139963E+03 E0= -.94139963E+03  d E =-.941400E+03  mag=     3.0000
   5 F= -.94139595E+03 E0= -.94139595E+03  d E =-.941396E+03  mag=     3.0000
   6 F= -.94140763E+03 E0= -.94140763E+03  d E =-.941408E+03  mag=     3.0000
   7 F= -.94138711E+03 E0= -.94138711E+03  d E =-.941387E+03  mag=     3.0000
   8 F= -.94141694E+03 E0= -.94141694E+03  d E =-.941417E+03  mag=     3.0000
   9 F= -.94140421E+03 E0= -.94140421E+03  d E =-.941404E+03  mag=     3.0000
  10 F= -.94141652E+03 E0= -.94141652E+03  d E =-.941417E+03  mag=     3.0000
  11 F= -.94140437E+03 E0= -.94140437E+03  d E =-.941404E+03  mag=     3.0000
  12 F= -.94142167E+03 E0= -.94142167E+03  d E =-.941422E+03  mag=     3.0000
  13 F= -.94138931E+03 E0= -.94138931E+03  d E =-.941389E+03  mag=     3.0000
  14 F= -.94142248E+03 E0= -.94142248E+03  d E =-.941422E+03  mag=     3.0000
  15 F= -.94141387E+03 E0= -.94141387E+03  d E =-.941414E+03  mag=     3.0000
   1 F= -.94141450E+03 E0= -.94141450E+03  d E =-.304504E-45  mag=     3.0000

       N       E                     dE             d eps       ncg     rms          rms(c)
DAV:   1    -0.941414490619E+03   -0.94141E+03   -0.92891E-05   640   0.347E-02    0.147E-02
DAV:   2    -0.941414493139E+03   -0.25197E-05   -0.20782E-05   640   0.238E-02    0.714E-03
DAV:   3    -0.941414495069E+03   -0.19297E-05   -0.13988E-05   616   0.148E-02    0.124E-02
DAV:   4    -0.941414496043E+03   -0.97457E-06   -0.11097E-05   616   0.170E-02
   1 F= -.94141450E+03 E0= -.94141450E+03  d E =-.304504E-45  mag=     3.0000

  free  energy   TOTEN  =      -941.41449604 eV
  energy  without entropy=     -941.41449604  energy(sigma->0) =     -941.41449604
```

At this charge every ion could keep its nominal one. It started from PET-OMat's structure, slightly shaken. In 17 steps F fell by 0.29 eV, E0 ended at −941.4145 eV, and the largest force ended at 0.586 eV/Å. The cell's moment is 3.00 μB, against 2.00 without the defect. The relaxation and the second sampling of k took 93 min of wall time on 16 CPU cores.

Its atoms are O 1 to 48, Al 49 to 64, Sc 65 to 75 and Ce 76 to 80. These are the relaxed atoms nearest to the defect, and any others that moved far, with the moments that VASP found in their spheres.

| Atom | From the defect (Å) | Offset x, y, z (Å) | Moved (Å) | Moment (μB) |
|---|---|---|---|---|
| Sc75 (the defect's) | 0.00 | 0.00 0.00 0.00 | 0.06 | 0.00 |
| O34 | 2.03 | 1.95 −0.42 −0.38 | 0.27 | 0.00 |
| O41 | 2.09 | 0.06 −0.99 1.84 | 0.33 | 0.00 |
| O28 | 2.12 | −0.51 −1.66 −1.21 | 0.25 | 0.00 |
| O31 | 2.16 | 0.50 1.67 1.27 | 0.24 | 0.00 |
| O42 | 2.16 | −2.03 0.69 0.27 | 0.22 | 0.00 |
| O9 | 2.24 | −0.27 1.01 −1.98 | 0.18 | 0.00 |
| Sc72 | 3.23 | 0.81 0.50 3.08 | 0.20 | 0.00 |
| Sc71 | 3.23 | −1.61 2.43 1.39 | 0.07 | 0.00 |
| Sc65 | 3.34 | −0.76 −0.63 −3.19 | 0.05 | 0.00 |
| Al62 | 3.38 | −3.28 −0.50 0.68 | 0.06 | 0.00 |
| Al57 | 3.40 | −1.68 −2.87 −0.71 | 0.08 | 0.00 |
| Al52 | 3.41 | 0.95 2.18 −2.44 | 0.05 | 0.00 |
| O35 | 3.42 | 1.94 2.63 −0.98 | 0.11 | 0.00 |

VASP's levels round the last filled one were these, in eV.

```
 spin component 1
 k-point     1 :       0.2300   -0.1880   -0.3330
  band No.  band energies     occupation
    255       3.0349      1.00000
    256       3.0805      1.00000
    257       4.1165      1.00000
    258       4.1413      1.00000
    259       4.1820      1.00000
    260       4.1932      1.00000
    261       7.9569      0.00000
    262       8.0141      0.00000
    263       8.0459      0.00000
    264       8.1199      0.00000
    265       8.1698      0.00000
    266       8.2104      0.00000
 spin component 2
 k-point     1 :       0.2300   -0.1880   -0.3330
  band No.  band energies     occupation
    252       2.8609      1.00000
    253       2.9031      1.00000
    254       2.9555      1.00000
    255       3.0351      1.00000
    256       3.0803      1.00000
    257       4.5828      1.00000
    258       7.9553      0.00000
    259       8.0167      0.00000
    260       8.0493      0.00000
    261       8.1196      0.00000
    262       8.1642      0.00000
    263       8.2131      0.00000
```

The mean potential at the atoms differs from the perfect cell's so that +0.191 eV is added to each, and the perfect cell's highest filled level, 4.804 eV, is taken away. The shares are from VASP's projections on the atoms.

| Spin | Band | Level (eV) | Filling | Atoms spanned | Largest shares |
|---|---|---|---|---|---|
| up | 260 | −0.42 | 1.00 | 1.1 | Ce76 94% |
| up | 261 | 3.34 | 0.00 | 9 | Sc69 26%, Sc72 11%, Sc67 10% |
| down | 257 | −0.03 | 1.00 | 1 | Ce77 99% |
| down | 258 | 3.34 | 0.00 | 9.8 | Sc69 23%, Sc67 12%, Sc72 10% |

E_defect − E_perfect = −941.4145 − (−958.9641) = 17.550 eV.

With the second sampling of k the same atoms gave this.

```
   1 F= -.94140264E+03 E0= -.94140264E+03  d E =-.123082E-38  mag=     3.0000
```

There the difference is −941.4026 − (−958.9397) = 17.537 eV. The error bar is √(0.013² + 0.014²), which is rounded to 0.02 eV.

Against the pure elements, with E_F = 0, E_f = 17.550 + (−28.928) − (−11.084) = −0.29 ± 0.02 eV. It becomes −0.29 + (−9.11) − (−7.99) = −1.41 eV when O-rich and −0.29 + (−2.47) − (−1.36) = −1.41 eV when O-poor.

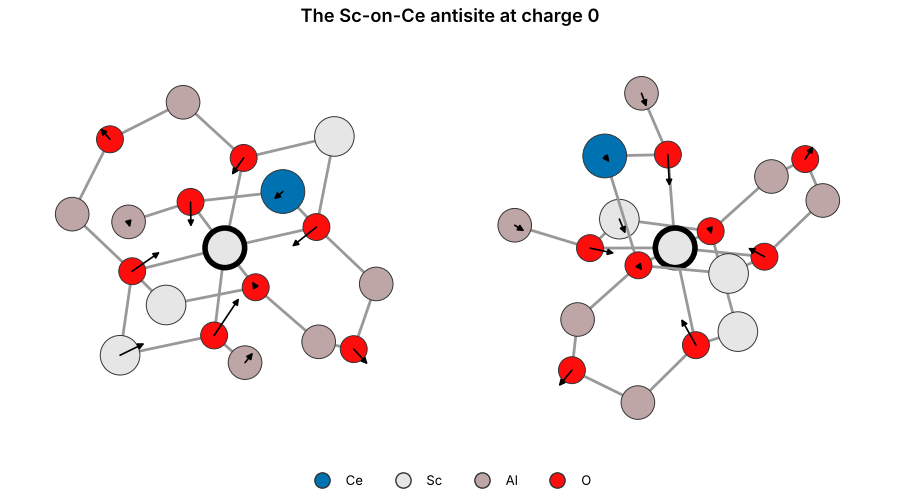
The relaxed atoms within 3.5 Å of the Sc-on-Ce antisite at charge 0, in two views. The defect's own atom has a thick black ring. An arrow starts at an atom's new place and shows the move that brought it there, 3 times enlarged, where that is over 0.1 Å.

##### Charge −1

VASP printed this energy after each step of the relaxation, in eV, and then these last iterations.

```
   1 F= -.93089946E+03 E0= -.93089946E+03  d E =-.399170E-15  mag=     4.0000
   1 F= -.93274449E+03 E0= -.93274449E+03  d E =-.932744E+03  mag=     4.0000
   2 F= -.93303327E+03 E0= -.93303327E+03  d E =-.933033E+03  mag=     4.0000
   3 F= -.93319515E+03 E0= -.93319515E+03  d E =-.933195E+03  mag=     4.0000
   4 F= -.93299286E+03 E0= -.93299286E+03  d E =-.932993E+03  mag=     4.0000
   5 F= -.93334496E+03 E0= -.93334496E+03  d E =-.933345E+03  mag=     4.0000
   6 F= -.93323835E+03 E0= -.93323835E+03  d E =-.933238E+03  mag=     4.0000
   7 F= -.93342880E+03 E0= -.93342880E+03  d E =-.933429E+03  mag=     4.0000
   8 F= -.93338984E+03 E0= -.93338984E+03  d E =-.933390E+03  mag=     4.0000
   9 F= -.93345661E+03 E0= -.93345661E+03  d E =-.933457E+03  mag=     4.0000
  10 F= -.93341414E+03 E0= -.93341414E+03  d E =-.933414E+03  mag=     4.0000
  11 F= -.93347185E+03 E0= -.93347185E+03  d E =-.933472E+03  mag=     4.0000
  12 F= -.93345368E+03 E0= -.93345368E+03  d E =-.933454E+03  mag=     4.0000
  13 F= -.93347475E+03 E0= -.93347475E+03  d E =-.933475E+03  mag=     4.0000
  14 F= -.93344585E+03 E0= -.93344585E+03  d E =-.933446E+03  mag=     4.0000
  15 F= -.93347760E+03 E0= -.93347760E+03  d E =-.933478E+03  mag=     4.0000
  16 F= -.93346855E+03 E0= -.93346855E+03  d E =-.933469E+03  mag=     4.0000
  17 F= -.93348022E+03 E0= -.93348022E+03  d E =-.933480E+03  mag=     4.0000
  18 F= -.93347363E+03 E0= -.93347363E+03  d E =-.933474E+03  mag=     4.0000
  19 F= -.93348249E+03 E0= -.93348249E+03  d E =-.933482E+03  mag=     4.0000
  20 F= -.93346105E+03 E0= -.93346105E+03  d E =-.933461E+03  mag=     4.0000
  21 F= -.93348455E+03 E0= -.93348455E+03  d E =-.933485E+03  mag=     4.0000
  22 F= -.93348031E+03 E0= -.93348031E+03  d E =-.933480E+03  mag=     4.0000
  23 F= -.93348758E+03 E0= -.93348758E+03  d E =-.933488E+03  mag=     4.0000
  24 F= -.93348272E+03 E0= -.93348272E+03  d E =-.933483E+03  mag=     4.0000
  25 F= -.93349047E+03 E0= -.93349047E+03  d E =-.933490E+03  mag=     4.0000
  26 F= -.93348535E+03 E0= -.93348535E+03  d E =-.933485E+03  mag=     4.0000
  27 F= -.93349185E+03 E0= -.93349185E+03  d E =-.933492E+03  mag=     4.0000
  28 F= -.93348562E+03 E0= -.93348562E+03  d E =-.933486E+03  mag=     4.0000
  29 F= -.93349309E+03 E0= -.93349309E+03  d E =-.933493E+03  mag=     4.0000
  30 F= -.93349099E+03 E0= -.93349099E+03  d E =-.933491E+03  mag=     4.0000
   1 F= -.93349304E+03 E0= -.93349304E+03  d E =-.233910E-08  mag=     4.0000

       N       E                     dE             d eps       ncg     rms          rms(c)
DAV:   1    -0.933493040066E+03   -0.93349E+03   -0.19391E-03  1216   0.142E-01    0.631E-02
DAV:   2    -0.933493041389E+03   -0.13229E-05   -0.22578E-04   704   0.777E-02    0.400E-02
DAV:   3    -0.933493039611E+03    0.17780E-05   -0.11824E-04   624   0.425E-02    0.295E-02
DAV:   4    -0.933493041591E+03   -0.19800E-05   -0.64179E-05   624   0.422E-02
   1 F= -.93349304E+03 E0= -.93349304E+03  d E =-.233910E-08  mag=     4.0000

  free  energy   TOTEN  =      -933.49304159 eV
  energy  without entropy=     -933.49304159  energy(sigma->0) =     -933.49304159
```

It started from the perfect crystal's positions, with the bonds round one or two ions bent to hold the extra charge, slightly shaken. In 32 steps F fell by 2.59 eV, E0 ended at −933.4930 eV, and the largest force ended at 0.075 eV/Å. The cell's moment is 4.00 μB, against 2.00 without the defect. The relaxation took 164 min of wall time on 16 CPU cores.

Its atoms are O 1 to 48, Al 49 to 64, Sc 65 to 75 and Ce 76 to 80. These are the relaxed atoms nearest to the defect, and any others that moved far, with the moments that VASP found in their spheres.

| Atom | From the defect (Å) | Offset x, y, z (Å) | Moved (Å) | Moment (μB) |
|---|---|---|---|---|
| Sc75 (the defect's) | 0.00 | 0.00 0.00 0.00 | 0.05 | 0.04 |
| O34 | 2.03 | 1.95 −0.41 −0.39 | 0.27 | 0.00 |
| O41 | 2.08 | 0.05 −1.00 1.82 | 0.34 | 0.00 |
| O28 | 2.13 | −0.50 −1.67 −1.22 | 0.24 | 0.00 |
| O31 | 2.15 | 0.50 1.67 1.26 | 0.25 | 0.00 |
| O42 | 2.16 | −2.03 0.68 0.25 | 0.23 | 0.00 |
| O9 | 2.23 | −0.26 1.02 −1.97 | 0.19 | 0.00 |
| Sc71 | 3.22 | −1.60 2.42 1.39 | 0.07 | 0.05 |
| Sc72 | 3.23 | 0.80 0.51 3.09 | 0.20 | 0.09 |
| Sc65 | 3.35 | −0.75 −0.64 −3.20 | 0.05 | 0.05 |
| Al62 | 3.39 | −3.28 −0.50 0.68 | 0.06 | 0.00 |
| Al57 | 3.41 | −1.68 −2.87 −0.73 | 0.07 | 0.00 |
| Al52 | 3.41 | 0.96 2.19 −2.44 | 0.05 | 0.00 |
| Al54 | 3.42 | 3.32 −0.43 0.68 | 0.10 | 0.00 |

VASP's levels round the last filled one were these, in eV.

```
 spin component 1
 k-point     1 :       0.2300   -0.1880   -0.3330
  band No.  band energies     occupation
    256       3.0840      1.00000
    257       4.0826      1.00000
    258       4.1283      1.00000
    259       4.1366      1.00000
    260       4.1487      1.00000
    261       7.9085      1.00000
    262       8.0655      0.00000
    263       8.0918      0.00000
    264       8.1622      0.00000
    265       8.2265      0.00000
    266       8.2471      0.00000
    267       8.3182      0.00000
 spin component 2
 k-point     1 :       0.2300   -0.1880   -0.3330
  band No.  band energies     occupation
    252       2.8566      1.00000
    253       2.9007      1.00000
    254       2.9478      1.00000
    255       3.0329      1.00000
    256       3.0842      1.00000
    257       4.5783      1.00000
    258       8.1007      0.00000
    259       8.1924      0.00000
    260       8.2340      0.00000
    261       8.2749      0.00000
    262       8.3341      0.00000
    263       8.3785      0.00000
```

The mean potential at the atoms differs from the perfect cell's so that +0.166 eV is added to each, and the perfect cell's highest filled level, 4.804 eV, is taken away. The shares are from VASP's projections on the atoms.

| Spin | Band | Level (eV) | Filling | Atoms spanned | Largest shares |
|---|---|---|---|---|---|
| up | 261 | 3.27 | 1.00 | 11.9 | Sc69 17%, Sc67 12%, Sc72 10% |
| up | 262 | 3.43 | 0.00 | 6.9 | Sc69 27%, Sc72 22%, Sc75 7% |
| down | 257 | −0.06 | 1.00 | 1 | Ce77 100% |
| down | 258 | 3.46 | 0.00 | 13.7 | Sc66 12%, Sc74 11%, Sc72 10% |

The orbital that holds the electron, or part of it, spans 11.9 atoms and lies near the conduction band's edge, so the electron has gone to the band. From this start the defect doesn't localise that carrier, so this isn't counted as a charge state of its own. The carrier is taken as free, which leaves out any weaker binding.

##### Its transition levels

Of these states, that at 0 is lowest for every Fermi level in the gap.

#### The Sc-on-Al antisite, on site Al1

##### Charge +1

VASP printed this energy after each step of the relaxation, in eV, and then these last iterations.

```
   1 F= -.96558266E+03 E0= -.96558266E+03  d E =-.103984E-30  mag=     1.0000
   1 F= -.96809454E+03 E0= -.96809454E+03  d E =-.968095E+03  mag=     1.0000
   2 F= -.96754382E+03 E0= -.96754382E+03  d E =-.967544E+03  mag=     1.0000
   3 F= -.96827903E+03 E0= -.96827903E+03  d E =-.968279E+03  mag=     1.0000
   4 F= -.96821627E+03 E0= -.96821627E+03  d E =-.968216E+03  mag=     1.0000
   5 F= -.96837598E+03 E0= -.96837598E+03  d E =-.968376E+03  mag=     1.0000
   6 F= -.96833409E+03 E0= -.96833409E+03  d E =-.968334E+03  mag=     1.0000
   7 F= -.96842460E+03 E0= -.96842460E+03  d E =-.968425E+03  mag=     1.0000
   8 F= -.96843176E+03 E0= -.96843176E+03  d E =-.968432E+03  mag=     1.0000
   9 F= -.96843028E+03 E0= -.96843028E+03  d E =-.968430E+03  mag=     1.0000
  10 F= -.96842511E+03 E0= -.96842511E+03  d E =-.968425E+03  mag=     1.0000
  11 F= -.96844010E+03 E0= -.96844010E+03  d E =-.968440E+03  mag=     1.0000
  12 F= -.96841918E+03 E0= -.96841918E+03  d E =-.968419E+03  mag=     1.0000
  13 F= -.96846533E+03 E0= -.96846533E+03  d E =-.968465E+03  mag=     1.0000
  14 F= -.96846231E+03 E0= -.96846231E+03  d E =-.968462E+03  mag=     1.0000
  15 F= -.96846369E+03 E0= -.96846369E+03  d E =-.968464E+03  mag=     1.0000
  16 F= -.96845869E+03 E0= -.96845869E+03  d E =-.968459E+03  mag=     1.0000
  17 F= -.96846674E+03 E0= -.96846674E+03  d E =-.968467E+03  mag=     1.0000
  18 F= -.96845186E+03 E0= -.96845186E+03  d E =-.968452E+03  mag=     1.0000
  19 F= -.96846753E+03 E0= -.96846753E+03  d E =-.968468E+03  mag=     1.0000
  20 F= -.96842922E+03 E0= -.96842922E+03  d E =-.968429E+03  mag=     1.0000
   1 F= -.96847009E+03 E0= -.96847009E+03  d E =-.239579E-12  mag=     1.0000

       N       E                     dE             d eps       ncg     rms          rms(c)
DAV:   1    -0.968470046684E+03   -0.96847E+03   -0.27189E-03   915   0.152E-01    0.568E-02
DAV:   2    -0.968470079633E+03   -0.32948E-04   -0.29792E-04   660   0.859E-02    0.480E-02
DAV:   3    -0.968470094683E+03   -0.15051E-04   -0.14919E-04   660   0.621E-02
   1 F= -.96847009E+03 E0= -.96847009E+03  d E =-.239579E-12  mag=     1.0000

  free  energy   TOTEN  =      -968.47009468 eV
  energy  without entropy=     -968.47009468  energy(sigma->0) =     -968.47009468
```

It has 1 hole more than the nominal charges would give. It started from the perfect crystal's positions, with the bonds round one or two ions bent to hold the extra charge, slightly shaken. In 22 steps F fell by 2.89 eV, E0 ended at −968.4701 eV, and the largest force ended at 0.408 eV/Å. The cell's moment is 1.00 μB, against 2.00 without the defect. The relaxation and the second sampling of k took 76 min of wall time on 60 CPU cores.

Its atoms are O 1 to 48, Al 49 to 63, Sc 64 to 74 and Ce 75 to 80. These are the relaxed atoms nearest to the defect, and any others that moved far, with the moments that VASP found in their spheres.

| Atom | From the defect (Å) | Offset x, y, z (Å) | Moved (Å) | Moment (μB) |
|---|---|---|---|---|
| Sc69 (the defect's) | 0.00 | 0.00 0.00 0.00 | 0.15 | 0.00 |
| O32 | 1.92 | 0.62 −1.80 0.27 | 0.26 | −0.01 |
| O28 | 1.94 | 1.27 1.24 −0.78 | 0.15 | 0.00 |
| O37 | 2.02 | −0.87 0.90 1.59 | 0.37 | 0.00 |
| O2 | 2.03 | −1.25 −0.41 −1.54 | 0.20 | 0.00 |
| Al61 | 3.31 | −1.66 2.47 1.45 | 0.14 | 0.00 |
| O36 | 3.32 | 2.97 −0.36 1.43 | 0.11 | 0.00 |
| O39 | 3.33 | −1.57 −1.87 2.27 | 0.09 | 0.00 |
| Sc65 | 3.35 | 0.34 −2.58 2.10 | 0.09 | 0.00 |
| Al50 | 3.43 | −0.80 −0.56 −3.28 | 0.05 | 0.00 |
| O45 | 3.45 | 0.86 −0.83 3.24 | 0.02 | 0.00 |
| Ce80 | 3.46 | −0.69 −3.17 −1.20 | 0.15 | 0.98 |
| Ce75 | 3.48 | −3.38 0.24 −0.79 | 0.11 | 0.00 |
| O29 | 3.50 | 2.43 −1.13 −2.24 | 0.11 | −0.01 |

VASP's levels round the last filled one were these, in eV.

```
 spin component 1
 k-point     1 :       0.2300   -0.1880   -0.3330
  band No.  band energies     occupation
    258       3.1693      1.00000
    259       3.1851      1.00000
    260       3.2958      1.00000
    261       4.3124      1.00000
    262       4.4150      1.00000
    263       4.4201      1.00000
    264       5.6016      0.00000
    265       5.6435      0.00000
    266       5.6928      0.00000
    267       5.7063      0.00000
    268       5.7269      0.00000
    269       5.8308      0.00000
 spin component 2
 k-point     1 :       0.2300   -0.1880   -0.3330
  band No.  band energies     occupation
    257       3.1151      1.00000
    258       3.1590      1.00000
    259       3.1844      1.00000
    260       3.2931      1.00000
    261       4.6409      1.00000
    262       4.8445      1.00000
    263       5.5980      0.00000
    264       5.6383      0.00000
    265       5.6923      0.00000
    266       5.7016      0.00000
    267       5.7201      0.00000
    268       5.8313      0.00000
```

The mean potential at the atoms differs from the perfect cell's so that +0.065 eV is added to each, and the perfect cell's highest filled level, 4.804 eV, is taken away. The shares are from VASP's projections on the atoms.

| Spin | Band | Level (eV) | Filling | Atoms spanned | Largest shares |
|---|---|---|---|---|---|
| up | 263 | −0.32 | 1.00 | 2.1 | Ce77 57%, Ce78 41% |
| up | 264 | 0.86 | 0.00 | 1 | Ce75 98% |
| up | 265 | 0.90 | 0.00 | 1.1 | Ce75 97% |
| up | 266 | 0.95 | 0.00 | 1.1 | Ce75 97% |
| up | 267 | 0.97 | 0.00 | 1 | Ce75 98% |
| up | 268 | 0.99 | 0.00 | 1.1 | Ce75 95% |
| up | 269 | 1.09 | 0.00 | 1.1 | Ce75 96% |
| down | 262 | 0.10 | 1.00 | 1 | Ce79 99% |
| down | 263 | 0.86 | 0.00 | 1 | Ce75 98% |
| down | 264 | 0.90 | 0.00 | 1.1 | Ce75 97% |
| down | 265 | 0.95 | 0.00 | 1.1 | Ce75 97% |
| down | 266 | 0.96 | 0.00 | 1 | Ce75 98% |
| down | 267 | 0.98 | 0.00 | 1.1 | Ce75 94% |
| down | 268 | 1.09 | 0.00 | 1.1 | Ce75 96% |

VASP's potentials at the atoms were these, in eV.

```
       1 -73.1754       2 -73.8008       3 -72.7059       4 -73.6736       5 -73.5121
       6 -73.4505       7 -73.3610       8 -72.7953       9 -73.3915      10 -73.5766
      11 -73.7147      12 -73.6677      13 -73.4981      14 -73.2825      15 -73.0485
      16 -73.3885      17 -72.7279      18 -73.3119      19 -73.2463      20 -72.8992
      21 -73.3391      22 -72.9640      23 -73.3082      24 -73.7021      25 -73.0862
      26 -73.6453      27 -72.8928      28 -73.2724      29 -72.7924      30 -73.5662
      31 -73.2660      32 -72.8751      33 -73.4442      34 -72.7949      35 -73.7911
      36 -73.3165      37 -73.4064      38 -73.3862      39 -73.1792      40 -73.1911
      41 -72.6855      42 -73.3732      43 -73.6789      44 -72.9423      45 -73.4799
      46 -72.9048      47 -73.2638      48 -73.5608      49 -76.7759      50 -76.5854
      51 -76.6976      52 -76.9565      53 -76.3701      54 -76.3793      55 -76.6020
      56 -76.5233      57 -76.5828      58 -76.7264      59 -76.7623      60 -76.4340
      61 -76.6463      62 -76.6431      63 -76.4205      64 -49.0869      65 -49.2710
      66 -49.9585      67 -49.1165      68 -50.0022      69 -48.9816      70 -49.2908
      71 -49.2176      72 -50.0487      73 -49.3511      74 -49.7871      75 -87.1801
      76 -82.3377      77 -82.6390      78 -82.6001      79 -82.1039      80 -82.7633
```

Ce75, 3.5 Å away, lies 4.5 V from the far atoms' median, and its moment has gone from 0.98 to 0.00 μB, so it holds a carrier. So the alignment leaves out O4.

The point-charge model gives +0.158 eV for the images. Beyond 5.09 Å the 34 remaining far atoms' potentials differ from the model's by +0.031 V, with a scatter of 0.093 V. So E_corr = 0.158 − (+1)(0.031) = +0.127 eV.

E_defect − E_perfect = −968.4701 − (−958.9641) = −9.506 eV.

With the second sampling of k the same atoms gave this.

```
   1 F= -.96845436E+03 E0= -.96845436E+03  d E =-.130864E-12  mag=     1.0000
```

There the difference is −968.4544 − (−958.9397) = −9.515 eV. The error bar is √(0.009² + 0.093² + 0.006²), which is rounded to 0.10 eV.

Against the pure elements, with E_F = 0, E_f = −9.506 + (0.127) − (−11.084) + (−6.668) + (+1)(4.807) = −0.16 ± 0.10 eV. It becomes −0.16 − (−7.99) + (−6.72) = 1.12 eV when O-rich and −0.16 − (−1.36) + (−0.08) = 1.12 eV when O-poor.

##### Charge 0

VASP printed this energy after each step of the relaxation, in eV, and then these last iterations.

```
   1 F= -.96330072E+03 E0= -.96330072E+03  d E =-.145383E-11  mag=     2.0000
   1 F= -.96282450E+03 E0= -.96282450E+03  d E =-.962825E+03  mag=     2.0000
   2 F= -.96355642E+03 E0= -.96355642E+03  d E =-.963556E+03  mag=     2.0000
   3 F= -.96349861E+03 E0= -.96349861E+03  d E =-.963499E+03  mag=     2.0000
   4 F= -.96377524E+03 E0= -.96377524E+03  d E =-.963775E+03  mag=     2.0000
   5 F= -.96370486E+03 E0= -.96370486E+03  d E =-.963705E+03  mag=     2.0000
   6 F= -.96385188E+03 E0= -.96385188E+03  d E =-.963852E+03  mag=     2.0000
   7 F= -.96381444E+03 E0= -.96381444E+03  d E =-.963814E+03  mag=     2.0000
   8 F= -.96387185E+03 E0= -.96387185E+03  d E =-.963872E+03  mag=     2.0000
   9 F= -.96387746E+03 E0= -.96387746E+03  d E =-.963877E+03  mag=     2.0000
  10 F= -.96382762E+03 E0= -.96382762E+03  d E =-.963828E+03  mag=     2.0000
  11 F= -.96386008E+03 E0= -.96386008E+03  d E =-.963860E+03  mag=     2.0000
  12 F= -.96390686E+03 E0= -.96390686E+03  d E =-.963907E+03  mag=     2.0000
  13 F= -.96391779E+03 E0= -.96391779E+03  d E =-.963918E+03  mag=     2.0000
  14 F= -.96391046E+03 E0= -.96391046E+03  d E =-.963910E+03  mag=     2.0000
  15 F= -.96391864E+03 E0= -.96391864E+03  d E =-.963919E+03  mag=     2.0000
  16 F= -.96391072E+03 E0= -.96391072E+03  d E =-.963911E+03  mag=     2.0000
  17 F= -.96392024E+03 E0= -.96392024E+03  d E =-.963920E+03  mag=     2.0000
  18 F= -.96390472E+03 E0= -.96390472E+03  d E =-.963905E+03  mag=     2.0000
  19 F= -.96391992E+03 E0= -.96391992E+03  d E =-.963920E+03  mag=     2.0000
  20 F= -.96391181E+03 E0= -.96391181E+03  d E =-.963912E+03  mag=     2.0000
   1 F= -.96391203E+03 E0= -.96391203E+03  d E =-.186320E-14  mag=     2.0000

       N       E                     dE             d eps       ncg     rms          rms(c)
DAV:   1    -0.963911971625E+03   -0.96391E+03   -0.53914E-04   656   0.732E-02    0.321E-02
DAV:   2    -0.963912012100E+03   -0.40476E-04   -0.17792E-04   656   0.548E-02    0.222E-02
DAV:   3    -0.963912031297E+03   -0.19197E-04   -0.66634E-05   656   0.341E-02    0.204E-02
DAV:   4    -0.963912026823E+03    0.44740E-05   -0.26793E-05   624   0.249E-02
   1 F= -.96391203E+03 E0= -.96391203E+03  d E =-.186320E-14  mag=     2.0000

  free  energy   TOTEN  =      -963.91202682 eV
  energy  without entropy=     -963.91202682  energy(sigma->0) =     -963.91202682
```

At this charge every ion could keep its nominal one. It started from PET-OMat's structure, slightly shaken. In 22 steps F fell by 0.61 eV, E0 ended at −963.9120 eV, and the largest force ended at 0.171 eV/Å. The cell's moment is 2.00 μB, against 2.00 without the defect. The relaxation and the second sampling of k took 170 min of wall time on 16 CPU cores.

Its atoms are O 1 to 48, Al 49 to 63, Sc 64 to 74 and Ce 75 to 80. These are the relaxed atoms nearest to the defect, and any others that moved far, with the moments that VASP found in their spheres.

| Atom | From the defect (Å) | Offset x, y, z (Å) | Moved (Å) | Moment (μB) |
|---|---|---|---|---|
| Sc69 (the defect's) | 0.00 | 0.00 0.00 0.00 | 0.21 | 0.00 |
| O32 | 1.93 | 0.61 −1.81 0.26 | 0.32 | 0.00 |
| O28 | 1.95 | 1.22 1.30 −0.79 | 0.19 | 0.00 |
| O2 | 2.01 | −1.18 −0.47 −1.56 | 0.11 | −0.01 |
| O37 | 2.03 | −1.01 0.92 1.50 | 0.32 | 0.00 |
| O36 | 3.22 | 2.89 −0.32 1.39 | 0.13 | 0.00 |
| Sc65 | 3.31 | 0.27 −2.57 2.08 | 0.11 | 0.00 |
| O39 | 3.32 | −1.63 −1.86 2.21 | 0.11 | 0.00 |
| Al61 | 3.37 | −1.72 2.53 1.39 | 0.13 | 0.00 |
| O45 | 3.37 | 0.77 −0.80 3.18 | 0.03 | 0.00 |
| Ce80 | 3.44 | −0.76 −3.12 −1.22 | 0.14 | 0.98 |
| O29 | 3.44 | 2.33 −1.09 −2.29 | 0.10 | 0.00 |
| Al50 | 3.46 | −0.83 −0.56 −3.31 | 0.08 | 0.00 |
| Ce75 | 3.47 | −3.35 0.32 −0.85 | 0.04 | 0.98 |

On the way, 2 of the magnetic ions' moments turned over, so this energy also has that change of spin order in it.

VASP's levels round the last filled one were these, in eV.

```
 spin component 1
 k-point     1 :       0.2300   -0.1880   -0.3330
  band No.  band energies     occupation
    259       3.2007      1.00000
    260       3.2560      1.00000
    261       4.3089      1.00000
    262       4.3534      1.00000
    263       4.3746      1.00000
    264       4.8789      1.00000
    265       8.1838      0.00000
    266       8.2803      0.00000
    267       8.3384      0.00000
    268       8.3920      0.00000
    269       8.4606      0.00000
    270       8.5159      0.00000
 spin component 2
 k-point     1 :       0.2300   -0.1880   -0.3330
  band No.  band energies     occupation
    257       3.1437      1.00000
    258       3.1559      1.00000
    259       3.2046      1.00000
    260       3.2576      1.00000
    261       4.2093      1.00000
    262       4.8278      1.00000
    263       8.2006      0.00000
    264       8.2835      0.00000
    265       8.3450      0.00000
    266       8.3947      0.00000
    267       8.4707      0.00000
    268       8.5196      0.00000
```

The mean potential at the atoms differs from the perfect cell's so that −0.006 eV is added to each, and the perfect cell's highest filled level, 4.804 eV, is taken away. The shares are from VASP's projections on the atoms.

| Spin | Band | Level (eV) | Filling | Atoms spanned | Largest shares |
|---|---|---|---|---|---|
| up | 264 | 0.07 | 1.00 | 1 | Ce76 99% |
| up | 265 | 3.37 | 0.00 | 14.1 | Sc69 14%, Sc72 13%, Sc74 8% |
| down | 262 | 0.02 | 1.00 | 1 | Ce79 99% |
| down | 263 | 3.39 | 0.00 | 12.4 | Sc72 19%, Sc69 10%, Sc71 9% |

E_defect − E_perfect = −963.9120 − (−958.9641) = −4.948 eV.

With the second sampling of k the same atoms gave this.

```
   1 F= -.96389989E+03 E0= -.96389989E+03  d E =-.357077E-26  mag=     2.0000
```

There the difference is −963.8999 − (−958.9397) = −4.960 eV. The error bar is √(0.012² + 0.014²), which is rounded to 0.02 eV.

Against the pure elements, with E_F = 0, E_f = −4.948 − (−11.084) + (−6.668) = −0.53 ± 0.02 eV. It becomes −0.53 − (−7.99) + (−6.72) = 0.74 eV when O-rich and −0.53 − (−1.36) + (−0.08) = 0.74 eV when O-poor.

##### Charge −1

VASP printed this energy after each step of the relaxation, in eV, and then these last iterations.

```
   1 F= -.95484375E+03 E0= -.95484375E+03  d E =-.164220E-06  mag=     3.0000
   1 F= -.95482513E+03 E0= -.95482513E+03  d E =-.954825E+03  mag=     3.0000
   2 F= -.95525625E+03 E0= -.95525625E+03  d E =-.955256E+03  mag=     3.0000
   3 F= -.95523602E+03 E0= -.95523602E+03  d E =-.955236E+03  mag=     3.0000
   4 F= -.95570113E+03 E0= -.95570113E+03  d E =-.955701E+03  mag=     3.0000
   5 F= -.95553430E+03 E0= -.95553430E+03  d E =-.955534E+03  mag=     3.0000
   6 F= -.95581351E+03 E0= -.95581351E+03  d E =-.955814E+03  mag=     3.0000
   7 F= -.95573606E+03 E0= -.95573606E+03  d E =-.955736E+03  mag=     3.0000
   8 F= -.95587722E+03 E0= -.95587722E+03  d E =-.955877E+03  mag=     3.0000
   9 F= -.95582857E+03 E0= -.95582857E+03  d E =-.955829E+03  mag=     3.0000
  10 F= -.95590437E+03 E0= -.95590437E+03  d E =-.955904E+03  mag=     3.0000
  11 F= -.95588484E+03 E0= -.95588484E+03  d E =-.955885E+03  mag=     3.0000
  12 F= -.95589425E+03 E0= -.95589425E+03  d E =-.955894E+03  mag=     3.0000
  13 F= -.95588722E+03 E0= -.95588722E+03  d E =-.955887E+03  mag=     3.0000
  14 F= -.95589987E+03 E0= -.95589987E+03  d E =-.955900E+03  mag=     3.0000
  15 F= -.95587901E+03 E0= -.95587901E+03  d E =-.955879E+03  mag=     3.0000
  16 F= -.95590922E+03 E0= -.95590922E+03  d E =-.955909E+03  mag=     3.0000
  17 F= -.95589124E+03 E0= -.95589124E+03  d E =-.955891E+03  mag=     3.0000
   1 F= -.95589268E+03 E0= -.95589268E+03  d E =-.112902E-21  mag=     3.0000
   1 F= -.95591140E+03 E0= -.95591140E+03  d E =-.262670E-40  mag=     3.0000

       N       E                     dE             d eps       ncg     rms          rms(c)
DAV:   1    -0.955911367095E+03   -0.95591E+03   -0.14312E-03   795   0.109E-01    0.300E-02
DAV:   2    -0.955911386452E+03   -0.19356E-04   -0.18530E-04   660   0.678E-02    0.262E-02
DAV:   3    -0.955911396616E+03   -0.10164E-04   -0.10104E-04   660   0.467E-02
   1 F= -.95591140E+03 E0= -.95591140E+03  d E =-.262670E-40  mag=     3.0000

  free  energy   TOTEN  =      -955.91139662 eV
  energy  without entropy=     -955.91139662  energy(sigma->0) =     -955.91139662
```

It has 1 electron more than the nominal charges would give. It started from the perfect crystal's positions, with the bonds round one or two ions bent to hold the extra charge, slightly shaken. In 20 steps F fell by 1.07 eV, E0 ended at −955.9114 eV, and the largest force ended at 0.240 eV/Å. The relaxation hadn't ended, with about 0.05 eV still to gain, so the energy is an upper bound. The cell's moment is 3.00 μB, against 2.00 without the defect. The relaxation and the second sampling of k took 55 min of wall time on 60 CPU cores.

Its atoms are O 1 to 48, Al 49 to 63, Sc 64 to 74 and Ce 75 to 80. These are the relaxed atoms nearest to the defect, and any others that moved far, with the moments that VASP found in their spheres.

| Atom | From the defect (Å) | Offset x, y, z (Å) | Moved (Å) | Moment (μB) |
|---|---|---|---|---|
| Sc69 (the defect's) | 0.00 | 0.00 0.00 0.00 | 0.24 | 0.35 |
| O32 | 1.96 | 0.79 −1.77 0.23 | 0.24 | −0.01 |
| O28 | 2.02 | 1.35 1.26 −0.82 | 0.14 | 0.01 |
| O2 | 2.05 | −0.97 −0.54 −1.73 | 0.17 | 0.00 |
| O37 | 2.07 | −0.65 1.03 1.68 | 0.56 | 0.01 |
| O39 | 3.21 | −1.40 −1.86 2.22 | 0.09 | 0.01 |
| Ce75 | 3.22 | −3.08 0.24 −0.88 | 0.05 | 1.17 |
| Al61 | 3.26 | −1.50 2.53 1.39 | 0.16 | 0.00 |
| Sc65 | 3.32 | 0.51 −2.59 2.02 | 0.08 | 0.01 |
| Ce80 | 3.38 | −0.51 −3.08 −1.28 | 0.06 | 0.99 |
| O45 | 3.44 | 1.01 −0.84 3.18 | 0.03 | 0.00 |
| O36 | 3.49 | 3.17 −0.38 1.43 | 0.04 | 0.00 |
| Sc74 | 3.52 | −1.11 −0.09 3.34 | 0.04 | 0.01 |
| Al50 | 3.53 | −0.62 −0.59 −3.43 | 0.07 | 0.00 |

VASP's levels round the last filled one were these, in eV.

```
 spin component 1
 k-point     1 :       0.2300   -0.1880   -0.3330
  band No.  band energies     occupation
    260       3.2419      1.00000
    261       4.1760      1.00000
    262       4.3208      1.00000
    263       4.3942      1.00000
    264       4.7457      1.00000
    265       7.6202      1.00000
    266       8.2167      0.00000
    267       8.2727      0.00000
    268       8.3315      0.00000
    269       8.4239      0.00000
    270       8.4890      0.00000
    271       8.5069      0.00000
 spin component 2
 k-point     1 :       0.2300   -0.1880   -0.3330
  band No.  band energies     occupation
    257       3.1156      1.00000
    258       3.1245      1.00000
    259       3.1920      1.00000
    260       3.2448      1.00000
    261       4.7573      1.00000
    262       4.7964      1.00000
    263       8.1945      0.00000
    264       8.2685      0.00000
    265       8.3339      0.00000
    266       8.4241      0.00000
    267       8.4681      0.00000
    268       8.5087      0.00000
```

The mean potential at the atoms differs from the perfect cell's so that −0.002 eV is added to each, and the perfect cell's highest filled level, 4.804 eV, is taken away. The shares are from VASP's projections on the atoms.

| Spin | Band | Level (eV) | Filling | Atoms spanned | Largest shares |
|---|---|---|---|---|---|
| up | 265 | 2.81 | 1.00 | 3.3 | Sc69 47%, Ce75 28% |
| up | 266 | 3.41 | 0.00 | 5.1 | Sc72 37%, Sc68 19%, Sc71 10% |
| down | 262 | −0.01 | 1.00 | 1 | Ce76 99% |
| down | 263 | 3.39 | 0.00 | 7.5 | Sc72 28%, Sc68 15%, Sc71 14% |

VASP's potentials at the atoms were these, in eV.

```
       1 -73.3635       2 -73.0649       3 -72.8363       4 -73.2448       5 -72.8549
       6 -73.5627       7 -73.3737       8 -72.9239       9 -73.5030      10 -72.7725
      11 -73.8148      12 -73.2506      13 -73.6333      14 -73.4513      15 -73.1360
      16 -73.3939      17 -72.8627      18 -73.3182      19 -73.4025      20 -72.9889
      21 -73.5439      22 -72.9760      23 -73.3223      24 -73.7432      25 -73.0611
      26 -73.7771      27 -72.7982      28 -73.0825      29 -72.9747      30 -73.5684
      31 -73.3478      32 -72.7299      33 -73.4281      34 -72.8739      35 -73.7685
      36 -73.4233      37 -73.1153      38 -73.3499      39 -73.1975      40 -73.3387
      41 -72.8426      42 -73.4537      43 -73.3656      44 -72.9006      45 -73.4452
      46 -73.0267      47 -73.3760      48 -73.7482      49 -76.8187      50 -76.3354
      51 -76.8384      52 -76.8268      53 -76.5628      54 -76.5359      55 -76.6602
      56 -76.4913      57 -76.7435      58 -76.7413      59 -76.9043      60 -76.4396
      61 -76.3173      62 -76.6933      63 -76.5794      64 -49.1881      65 -49.1668
      66 -49.9738      67 -49.2541      68 -50.1134      69 -48.0315      70 -49.1928
      71 -49.3374      72 -50.2002      73 -49.2056      74 -49.6293      75 -82.2113
      76 -82.1518      77 -82.8878      78 -82.7012      79 -82.1990      80 -82.6935
```

The point-charge model gives +0.158 eV for the images. Beyond 5.09 Å the 34 far atoms' potentials differ from the model's by −0.005 V, with a scatter of 0.062 V. So E_corr = 0.158 − (−1)(−0.005) = +0.153 eV.

E_defect − E_perfect = −955.9114 − (−958.9641) = 3.053 eV.

With the second sampling of k the same atoms gave this.

```
   1 F= -.95584428E+03 E0= -.95584428E+03  d E =-.552131E-32  mag=     3.0000
```

There the difference is −955.8443 − (−958.9397) = 3.095 eV. The error bar is √(0.043² + 0.062² + 0.053²), which is rounded to 0.09 eV.

Against the pure elements, with E_F = 0, E_f = 3.053 + (0.153) − (−11.084) + (−6.668) + (−1)(4.807) = 2.81 ± 0.09 eV. It becomes 2.81 − (−7.99) + (−6.72) = 4.09 eV when O-rich and 2.81 − (−1.36) + (−0.08) = 4.09 eV when O-poor.

##### Its transition levels

Its lowest states cross where E_F = (2.81 − (−0.53))/1 = 3.35 eV, from 0 to −1.

#### The Al vacancy, on site Al4

##### Charge +1

VASP printed this energy after each step of the relaxation, in eV, and then these last iterations.

```
   1 F= -.94363100E+03 E0= -.94363100E+03  d E =-.117434E-06  mag=     0.0000
   1 F= -.94672649E+03 E0= -.94672226E+03  d E =-.946726E+03  mag=     0.4482
   2 F= -.94565424E+03 E0= -.94564858E+03  d E =-.945654E+03  mag=     0.9347
   3 F= -.94434090E+03 E0= -.94434090E+03  d E =-.944341E+03  mag=     0.0000
   4 F= -.94751495E+03 E0= -.94751495E+03  d E =-.947515E+03  mag=    -0.0000
   5 F= -.94787129E+03 E0= -.94787129E+03  d E =-.947871E+03  mag=    -0.0000
   6 F= -.94786631E+03 E0= -.94786631E+03  d E =-.947866E+03  mag=    -0.0000
   7 F= -.94777060E+03 E0= -.94777060E+03  d E =-.947771E+03  mag=     0.0000
   8 F= -.94813807E+03 E0= -.94813807E+03  d E =-.948138E+03  mag=    -0.0000
   9 F= -.94806958E+03 E0= -.94806958E+03  d E =-.948070E+03  mag=    -0.0000
  10 F= -.94824419E+03 E0= -.94824419E+03  d E =-.948244E+03  mag=     0.0000
  11 F= -.94828431E+03 E0= -.94828431E+03  d E =-.948284E+03  mag=    -0.0000
  12 F= -.94825213E+03 E0= -.94825213E+03  d E =-.948252E+03  mag=     0.0000
  13 F= -.94832116E+03 E0= -.94832116E+03  d E =-.948321E+03  mag=    -0.0000
  14 F= -.94827557E+03 E0= -.94827557E+03  d E =-.948276E+03  mag=     0.0000
  15 F= -.94834174E+03 E0= -.94834174E+03  d E =-.948342E+03  mag=     0.0000
  16 F= -.94830444E+03 E0= -.94830444E+03  d E =-.948304E+03  mag=     0.0000
  17 F= -.94833253E+03 E0= -.94833253E+03  d E =-.948333E+03  mag=     0.0000
  18 F= -.94832429E+03 E0= -.94832429E+03  d E =-.948324E+03  mag=    -0.0000
  19 F= -.94833312E+03 E0= -.94833312E+03  d E =-.948333E+03  mag=     0.0000
  20 F= -.94832565E+03 E0= -.94832565E+03  d E =-.948326E+03  mag=     0.0000
  21 F= -.94833116E+03 E0= -.94833116E+03  d E =-.948331E+03  mag=    -0.0000
  22 F= -.94831799E+03 E0= -.94831799E+03  d E =-.948318E+03  mag=     0.0000
   1 F= -.94835226E+03 E0= -.94835226E+03  d E =-.230173E-50  mag=    -0.0000
   1 F= -.94507860E+03 E0= -.94507860E+03  d E =-.527771E-73  mag=     0.0000
   1 F= -.94828886E+03 E0= -.94828886E+03  d E =-.580829E-47  mag=    -0.0000
   1 F= -.94836173E+03 E0= -.94836173E+03  d E =-.589467E-44  mag=    -0.0000
   1 F= -.94836411E+03 E0= -.94836411E+03  d E =-.123207E-52  mag=    -0.0000
   1 F= -.94838191E+03 E0= -.94838191E+03  d E =-.365143E-49  mag=    -0.0000
   1 F= -.94837488E+03 E0= -.94837488E+03  d E =-.105187E-41  mag=    -0.0000
   1 F= -.94839042E+03 E0= -.94839042E+03  d E =-.134338E-49  mag=    -0.0000
   1 F= -.94838043E+03 E0= -.94838043E+03  d E =-.100255E-58  mag=    -0.0000
   1 F= -.94839486E+03 E0= -.94839486E+03  d E =-.110740E-44  mag=    -0.0000
   1 F= -.94837792E+03 E0= -.94837792E+03  d E =-.184745E-57  mag=    -0.0000
   1 F= -.94840118E+03 E0= -.94840118E+03  d E =-.737044E-52  mag=    -0.0000
   1 F= -.94838714E+03 E0= -.94838714E+03  d E =-.262068E-49  mag=    -0.0000
   1 F= -.94840300E+03 E0= -.94840300E+03  d E =-.756201E-57  mag=    -0.0000
   1 F= -.94839370E+03 E0= -.94839370E+03  d E =-.314963E-54  mag=    -0.0000
   1 F= -.94840451E+03 E0= -.94840451E+03  d E =-.628682E-50  mag=    -0.0000
   1 F= -.94839287E+03 E0= -.94839287E+03  d E =-.493692E-57  mag=    -0.0000
   1 F= -.94840584E+03 E0= -.94840584E+03  d E =-.825436E-56  mag=    -0.0000
   1 F= -.94839660E+03 E0= -.94839660E+03  d E =-.386745E-48  mag=    -0.0000

       N       E                     dE             d eps       ncg     rms          rms(c)
DAV:   1    -0.948396571468E+03   -0.94840E+03   -0.53595E-04   630   0.113E-01    0.574E-02
DAV:   2    -0.948396591903E+03   -0.20435E-04   -0.21074E-04   630   0.792E-02    0.328E-02
DAV:   3    -0.948396603542E+03   -0.11639E-04   -0.12035E-04   630   0.504E-02
   1 F= -.94839660E+03 E0= -.94839660E+03  d E =-.386745E-48  mag=    -0.0000

  free  energy   TOTEN  =      -948.39660354 eV
  energy  without entropy=     -948.39660354  energy(sigma->0) =     -948.39660354
```

It has 4 holes more than the nominal charges would give. It started from the perfect crystal's positions, with the bonds round one or two ions bent to hold the extra charge, slightly shaken. In 42 steps F fell by 4.77 eV, E0 ended at −948.3966 eV, and the largest force ended at 0.236 eV/Å. The cell's moment is 0.00 μB, against 2.00 without the defect. The relaxation and the second sampling of k took 153 min of wall time on 60 CPU cores.

Its atoms are O 1 to 48, Al 49 to 63, Sc 64 to 73 and Ce 74 to 79. These are the relaxed atoms nearest to the defect, and any others that moved far, with the moments that VASP found in their spheres.

| Atom | From the defect (Å) | Offset x, y, z (Å) | Moved (Å) | Moment (μB) |
|---|---|---|---|---|
| O33 | 1.88 | −1.40 −1.16 0.48 | 0.19 | 0.00 |
| O29 | 2.00 | −0.75 1.82 −0.37 | 0.33 | 0.00 |
| O11 | 2.14 | 1.14 0.59 1.71 | 0.37 | 0.00 |
| O48 | 2.25 | 1.41 −0.81 −1.56 | 0.45 | 0.00 |
| Ce77 | 2.93 | 0.39 2.72 1.03 | 0.35 | 0.00 |
| Ce76 | 3.01 | 2.94 −0.32 0.57 | 0.26 | −0.98 |
| Sc69 | 3.30 | −1.62 −2.77 −0.77 | 0.12 | 0.00 |
| Ce75 | 3.30 | −0.88 −2.07 2.42 | 0.19 | 0.00 |
| Al62 | 3.42 | 1.79 −2.50 −1.49 | 0.14 | 0.00 |
| Ce79 | 3.42 | −3.37 −0.21 0.54 | 0.20 | 0.00 |
| Sc67 | 3.46 | −0.42 2.70 −2.14 | 0.05 | 0.00 |
| Sc71 | 3.48 | 1.29 0.23 −3.22 | 0.14 | 0.00 |
| O46 | 3.50 | 1.54 2.11 −2.33 | 0.03 | 0.00 |
| O10 | 3.50 | 1.20 −2.59 2.04 | 0.18 | 0.00 |
| O1 | 4.12 | 3.77 0.71 −1.50 | 0.31 | 0.00 |
| Ce78 | 6.34 | −1.19 5.71 2.49 | 0.10 | 0.00 |

On the way, 1 of the magnetic ions' moments turned over, so this energy also has that change of spin order in it.

VASP's levels round the last filled one were these, in eV.

```
 spin component 1
 k-point     1 :       0.2300   -0.1880   -0.3330
  band No.  band energies     occupation
    252       2.9170      1.00000
    253       2.9785      1.00000
    254       3.0258      1.00000
    255       3.0965      1.00000
    256       3.3203      1.00000
    257       4.0136      1.00000
    258       5.4304      0.00000
    259       5.4627      0.00000
    260       5.4975      0.00000
    261       5.5040      0.00000
    262       5.5192      0.00000
    263       5.5995      0.00000
 spin component 2
 k-point     1 :       0.2300   -0.1880   -0.3330
  band No.  band energies     occupation
    252       2.9169      1.00000
    253       2.9777      1.00000
    254       3.0252      1.00000
    255       3.0956      1.00000
    256       3.3242      1.00000
    257       4.2417      1.00000
    258       5.4306      0.00000
    259       5.4628      0.00000
    260       5.4976      0.00000
    261       5.5040      0.00000
    262       5.5191      0.00000
    263       5.5996      0.00000
```

The mean potential at the atoms differs from the perfect cell's so that +0.457 eV is added to each, and the perfect cell's highest filled level, 4.804 eV, is taken away. The shares are from VASP's projections on the atoms.

| Spin | Band | Level (eV) | Filling | Atoms spanned | Largest shares |
|---|---|---|---|---|---|
| up | 257 | −0.33 | 1.00 | 1.1 | Ce74 98% |
| up | 258 | 1.08 | 0.00 | 1.1 | Ce79 97% |
| up | 259 | 1.12 | 0.00 | 1.1 | Ce79 95%, Ce75 3% |
| up | 260 | 1.15 | 0.00 | 1.1 | Ce79 94%, Ce75 3% |
| up | 261 | 1.16 | 0.00 | 1.1 | Ce79 95% |
| up | 262 | 1.17 | 0.00 | 1.1 | Ce79 94% |
| up | 263 | 1.25 | 0.00 | 1.1 | Ce79 96% |
| down | 257 | −0.10 | 1.00 | 1.1 | Ce76 96% |
| down | 258 | 1.08 | 0.00 | 1.1 | Ce79 97% |
| down | 259 | 1.12 | 0.00 | 1.1 | Ce79 95%, Ce75 3% |
| down | 260 | 1.15 | 0.00 | 1.1 | Ce79 94%, Ce75 3% |
| down | 261 | 1.16 | 0.00 | 1.1 | Ce79 95% |
| down | 262 | 1.17 | 0.00 | 1.1 | Ce79 94% |
| down | 263 | 1.25 | 0.00 | 1.1 | Ce79 96% |

VASP's potentials at the atoms were these, in eV.

```
       1 -73.1613       2 -74.0437       3 -72.8291       4 -73.7670       5 -73.1533
       6 -73.6291       7 -73.9247       8 -72.8264       9 -73.7258      10 -73.6462
      11 -72.8508      12 -73.5829      13 -73.6490      14 -73.4167      15 -73.1641
      16 -73.6222      17 -73.4865      18 -74.0323      19 -73.4033      20 -73.2117
      21 -73.6214      22 -73.2070      23 -73.6107      24 -73.8451      25 -73.8404
      26 -73.8018      27 -73.4048      28 -73.9450      29 -72.9131      30 -73.7975
      31 -73.7785      32 -73.6443      33 -73.6465      34 -73.4911      35 -74.0300
      36 -73.4937      37 -73.9443      38 -73.5815      39 -73.4365      40 -73.3839
      41 -73.4044      42 -73.7922      43 -73.6044      44 -73.2433      45 -73.7099
      46 -73.0719      47 -73.3477      48 -72.5147      49 -76.9197      50 -77.0061
      51 -76.5026      52 -77.0715      53 -76.6291      54 -76.9497      55 -76.8728
      56 -76.8216      57 -77.2608      58 -76.6839      59 -77.0226      60 -76.7291
      61 -76.9723      62 -76.2704      63 -76.6804      64 -49.4876      65 -49.7752
      66 -50.5178      67 -49.1937      68 -50.0220      69 -49.6378      70 -49.4975
      71 -49.6962      72 -49.6096      73 -50.4308      74 -83.0229      75 -86.8082
      76 -82.8732      77 -86.7866      78 -86.8262      79 -87.3743
```

Ce78, 6.3 Å away, lies 4.4 V from the far atoms' median, and its moment has gone from −0.98 to 0.00 μB, so it holds a carrier. So the alignment leaves out O9, O31, O34 and Ce78. Ce75, 3.3 Å away, lies 4.3 V from the far atoms' median, and its moment has gone from −0.98 to 0.00 μB, so it holds a carrier. So the alignment leaves out O17. Ce79, 3.4 Å away, lies 4.2 V from the far atoms' median, and its moment has gone from 0.98 to 0.00 μB, so it holds a carrier. So the alignment leaves out O35.

The point-charge model gives +0.158 eV for the images. Beyond 5.09 Å the 28 remaining far atoms' potentials differ from the model's by +0.316 V, with a scatter of 0.117 V. So E_corr = 0.158 − (+1)(0.316) = −0.158 eV.

E_defect − E_perfect = −948.3966 − (−958.9641) = 10.568 eV.

With the second sampling of k the same atoms gave this.

```
   1 F= -.94834552E+03 E0= -.94834552E+03  d E =-.981535E-13  mag=    -0.0000
```

There the difference is −948.3455 − (−958.9397) = 10.594 eV. The error bar is √(0.027² + 0.117² + 0.015²), which is rounded to 0.12 eV.

Against the pure elements, with E_F = 0, E_f = 10.568 + (−0.158) + (−6.668) + (+1)(4.807) = 8.55 ± 0.12 eV. It becomes 8.55 + (−6.72) = 1.83 eV when O-rich and 8.55 + (−0.08) = 8.47 eV when O-poor.

##### Charge 0

VASP printed this energy after each step of the relaxation, in eV, and then these last iterations.

```
   1 F= -.94208632E+03 E0= -.94208464E+03  d E =-.335964E-02  mag=     1.0000
   1 F= -.93957206E+03 E0= -.93957206E+03  d E =-.939572E+03  mag=     1.0000
   2 F= -.94300920E+03 E0= -.94300920E+03  d E =-.943009E+03  mag=     1.0000
   3 F= -.94226177E+03 E0= -.94226177E+03  d E =-.942262E+03  mag=     1.0000
   4 F= -.94333387E+03 E0= -.94333387E+03  d E =-.943334E+03  mag=     1.0000
   5 F= -.94308931E+03 E0= -.94308931E+03  d E =-.943089E+03  mag=     1.0000
   6 F= -.94342152E+03 E0= -.94342152E+03  d E =-.943422E+03  mag=     1.0000
   7 F= -.94334907E+03 E0= -.94334907E+03  d E =-.943349E+03  mag=     1.0000
   8 F= -.94344164E+03 E0= -.94344164E+03  d E =-.943442E+03  mag=     1.0000
   9 F= -.94342411E+03 E0= -.94342411E+03  d E =-.943424E+03  mag=     1.0000
  10 F= -.94344876E+03 E0= -.94344876E+03  d E =-.943449E+03  mag=     1.0000
  11 F= -.94342552E+03 E0= -.94342552E+03  d E =-.943426E+03  mag=     1.0000
  12 F= -.94345622E+03 E0= -.94345622E+03  d E =-.943456E+03  mag=     1.0000
  13 F= -.94344478E+03 E0= -.94344478E+03  d E =-.943445E+03  mag=     1.0000
  14 F= -.94345711E+03 E0= -.94345711E+03  d E =-.943457E+03  mag=     1.0000
  15 F= -.94344050E+03 E0= -.94344050E+03  d E =-.943440E+03  mag=     1.0000
  16 F= -.94346037E+03 E0= -.94346037E+03  d E =-.943460E+03  mag=     1.0000
  17 F= -.94344496E+03 E0= -.94344496E+03  d E =-.943445E+03  mag=     1.0000
  18 F= -.94346153E+03 E0= -.94346153E+03  d E =-.943462E+03  mag=     1.0000
  19 F= -.94345001E+03 E0= -.94345001E+03  d E =-.943450E+03  mag=     1.0000
   1 F= -.94345022E+03 E0= -.94345022E+03  d E =-.275467E-22  mag=     1.0000

       N       E                     dE             d eps       ncg     rms          rms(c)
DAV:   1    -0.943450217175E+03   -0.94345E+03   -0.53592E-05   584   0.303E-02    0.209E-02
DAV:   2    -0.943450218752E+03   -0.15775E-05   -0.15452E-05   592   0.203E-02    0.724E-03
DAV:   3    -0.943450219822E+03   -0.10703E-05   -0.98908E-06   592   0.140E-02    0.144E-02
DAV:   4    -0.943450220714E+03   -0.89200E-06   -0.72861E-06   592   0.144E-02
   1 F= -.94345022E+03 E0= -.94345022E+03  d E =-.275467E-22  mag=     1.0000

  free  energy   TOTEN  =      -943.45022071 eV
  energy  without entropy=     -943.45022071  energy(sigma->0) =     -943.45022071
```

It has 3 holes more than the nominal charges would give. It started from PET-OMat's structure, with the bonds round one or two ions bent to hold the extra charge, slightly shaken. In 21 steps F fell by 1.36 eV, E0 ended at −943.4502 eV, and the largest force ended at 0.253 eV/Å. The cell's moment is 1.00 μB, against 2.00 without the defect. The relaxation and the second sampling of k took 141 min of wall time on 16 CPU cores.

Its atoms are O 1 to 48, Al 49 to 63, Sc 64 to 73 and Ce 74 to 79. These are the relaxed atoms nearest to the defect, and any others that moved far, with the moments that VASP found in their spheres.

| Atom | From the defect (Å) | Offset x, y, z (Å) | Moved (Å) | Moment (μB) |
|---|---|---|---|---|
| O33 | 1.90 | −1.32 −1.26 0.52 | 0.21 | 0.00 |
| O29 | 1.94 | −0.67 1.78 −0.36 | 0.26 | 0.00 |
| O11 | 2.17 | 1.25 0.51 1.70 | 0.40 | 0.00 |
| O48 | 2.17 | 1.42 −0.73 −1.47 | 0.40 | 0.00 |
| Ce77 | 2.99 | 0.37 2.78 1.05 | 0.30 | 0.00 |
| Ce76 | 3.03 | 2.96 −0.29 0.56 | 0.23 | 0.00 |
| Sc69 | 3.33 | −1.66 −2.79 −0.75 | 0.08 | 0.00 |
| Ce75 | 3.34 | −0.91 −2.10 2.43 | 0.16 | 0.00 |
| Al62 | 3.34 | 1.76 −2.44 −1.46 | 0.09 | 0.00 |
| Sc67 | 3.45 | −0.42 2.68 −2.12 | 0.04 | 0.00 |
| Sc71 | 3.49 | 1.27 0.24 −3.24 | 0.15 | 0.00 |
| O46 | 3.50 | 1.54 2.12 −2.32 | 0.03 | 0.00 |
| O32 | 3.51 | −2.43 1.24 2.20 | 0.07 | 0.00 |
| Ce79 | 3.51 | −3.46 −0.24 0.57 | 0.11 | 0.98 |
| O1 | 4.08 | 3.75 0.67 −1.47 | 0.31 | 0.00 |
| O34 | 5.35 | 0.93 4.87 2.01 | 0.33 | 0.01 |

VASP's levels round the last filled one were these, in eV.

```
 spin component 1
 k-point     1 :       0.2300   -0.1880   -0.3330
  band No.  band energies     occupation
    253       2.9743      1.00000
    254       3.0075      1.00000
    255       3.1096      1.00000
    256       3.2356      1.00000
    257       4.0539      1.00000
    258       4.2028      1.00000
    259       5.2110      0.00000
    260       5.2486      0.00000
    261       5.3190      0.00000
    262       5.3392      0.00000
    263       5.3605      0.00000
    264       5.3950      0.00000
 spin component 2
 k-point     1 :       0.2300   -0.1880   -0.3330
  band No.  band energies     occupation
    252       2.9204      1.00000
    253       2.9720      1.00000
    254       3.0008      1.00000
    255       3.1046      1.00000
    256       3.2377      1.00000
    257       4.5154      1.00000
    258       5.2098      0.00000
    259       5.2495      0.00000
    260       5.3204      0.00000
    261       5.3399      0.00000
    262       5.3605      0.00000
    263       5.3955      0.00000
```

The mean potential at the atoms differs from the perfect cell's so that +0.386 eV is added to each, and the perfect cell's highest filled level, 4.804 eV, is taken away. The shares are from VASP's projections on the atoms.

| Spin | Band | Level (eV) | Filling | Atoms spanned | Largest shares |
|---|---|---|---|---|---|
| up | 258 | −0.22 | 1.00 | 1.1 | Ce79 97% |
| up | 259 | 0.79 | 0.00 | 1.1 | Ce76 97% |
| up | 260 | 0.83 | 0.00 | 1 | Ce76 99% |
| up | 261 | 0.90 | 0.00 | 1.1 | Ce76 96% |
| up | 262 | 0.92 | 0.00 | 1.1 | Ce76 96% |
| up | 263 | 0.94 | 0.00 | 1.1 | Ce76 96% |
| up | 264 | 0.98 | 0.00 | 1.1 | Ce76 97% |
| down | 257 | 0.10 | 1.00 | 1 | Ce78 99% |
| down | 258 | 0.79 | 0.00 | 1.1 | Ce76 97% |
| down | 259 | 0.83 | 0.00 | 1 | Ce76 99% |
| down | 260 | 0.90 | 0.00 | 1.1 | Ce76 96% |
| down | 261 | 0.92 | 0.00 | 1.1 | Ce76 96% |
| down | 262 | 0.94 | 0.00 | 1.1 | Ce76 96% |
| down | 263 | 0.98 | 0.00 | 1.1 | Ce76 97% |

E_defect − E_perfect = −943.4502 − (−958.9641) = 15.514 eV.

With the second sampling of k the same atoms gave this.

```
   1 F= -.94342306E+03 E0= -.94342306E+03  d E =-.667589E-13  mag=     1.0000
```

There the difference is −943.4231 − (−958.9397) = 15.517 eV. The error bar is √(0.003² + 0.017²), which is rounded to 0.02 eV.

Against the pure elements, with E_F = 0, E_f = 15.514 + (−6.668) = 8.85 ± 0.02 eV. It becomes 8.85 + (−6.72) = 2.13 eV when O-rich and 8.85 + (−0.08) = 8.77 eV when O-poor.

##### Charge −1

VASP printed this energy after each step of the relaxation, in eV, and then these last iterations.

```
   1 F= -.93427174E+03 E0= -.93427174E+03  d E =-.456976E-09  mag=     0.0000
   1 F= -.93714167E+03 E0= -.93713763E+03  d E =-.937142E+03  mag=     0.3240
   2 F= -.93749172E+03 E0= -.93748432E+03  d E =-.937492E+03  mag=     1.6018
   3 F= -.93730666E+03 E0= -.93730641E+03  d E =-.937307E+03  mag=     2.0000
   1 F= -.93747963E+03 E0= -.93747239E+03  d E =-.144892E-01  mag=     1.6854
   1 F= -.93755559E+03 E0= -.93754995E+03  d E =-.937556E+03  mag=     2.0000
   2 F= -.93662263E+03 E0= -.93662263E+03  d E =-.936623E+03  mag=     2.0000
   3 F= -.93885750E+03 E0= -.93885750E+03  d E =-.938858E+03  mag=     2.0000
   1 F= -.93885806E+03 E0= -.93885806E+03  d E =-.571448E-23  mag=     2.0000
   1 F= -.93885471E+03 E0= -.93885471E+03  d E =-.187343E-42  mag=     2.0000
   1 F= -.93635443E+03 E0= -.93635443E+03  d E =-.936354E+03  mag=     2.0000
   2 F= -.93900913E+03 E0= -.93900913E+03  d E =-.939009E+03  mag=     2.0000
   3 F= -.93885271E+03 E0= -.93885271E+03  d E =-.938853E+03  mag=     2.0000
   4 F= -.93911339E+03 E0= -.93911339E+03  d E =-.939113E+03  mag=     2.0000
   5 F= -.93894695E+03 E0= -.93894695E+03  d E =-.938947E+03  mag=     2.0000
   6 F= -.93915226E+03 E0= -.93915226E+03  d E =-.939152E+03  mag=     2.0000
   7 F= -.93905331E+03 E0= -.93905331E+03  d E =-.939053E+03  mag=     2.0000
   8 F= -.93916745E+03 E0= -.93916745E+03  d E =-.939167E+03  mag=     2.0000
   9 F= -.93911467E+03 E0= -.93911467E+03  d E =-.939115E+03  mag=     2.0000
  10 F= -.93917621E+03 E0= -.93917621E+03  d E =-.939176E+03  mag=     2.0000
  11 F= -.93915527E+03 E0= -.93915527E+03  d E =-.939155E+03  mag=     2.0000
  12 F= -.93917467E+03 E0= -.93917467E+03  d E =-.939175E+03  mag=     2.0000
  13 F= -.93916249E+03 E0= -.93916249E+03  d E =-.939162E+03  mag=     2.0000
  14 F= -.93917440E+03 E0= -.93917440E+03  d E =-.939174E+03  mag=     2.0000
  15 F= -.93915988E+03 E0= -.93915988E+03  d E =-.939160E+03  mag=     2.0000
  16 F= -.93917765E+03 E0= -.93917765E+03  d E =-.939178E+03  mag=     2.0000
  17 F= -.93915042E+03 E0= -.93915042E+03  d E =-.939150E+03  mag=     2.0000
   1 F= -.93917930E+03 E0= -.93917930E+03  d E =-.931626E-13  mag=     2.0000

       N       E                     dE             d eps       ncg     rms          rms(c)
DAV:   1    -0.939179263827E+03   -0.93918E+03   -0.13277E-03   810   0.109E-01    0.363E-02
DAV:   2    -0.939179285756E+03   -0.21929E-04   -0.21193E-04   660   0.782E-02    0.278E-02
DAV:   3    -0.939179297138E+03   -0.11383E-04   -0.11539E-04   660   0.499E-02
   1 F= -.93917930E+03 E0= -.93917930E+03  d E =-.931626E-13  mag=     2.0000

  free  energy   TOTEN  =      -939.17929714 eV
  energy  without entropy=     -939.17929714  energy(sigma->0) =     -939.17929714
```

It has 2 holes more than the nominal charges would give. It started from the perfect crystal's positions, with the bonds round one or two ions bent to hold the extra charge, slightly shaken. In 28 steps F fell by 4.91 eV, E0 ended at −939.1793 eV, and the largest force ended at 0.177 eV/Å. The cell's moment is 2.00 μB, against 2.00 without the defect. The last 19 of those steps, a run of their own, and the second sampling of k took 58 min of wall time on 60 CPU cores.

Its atoms are O 1 to 48, Al 49 to 63, Sc 64 to 73 and Ce 74 to 79. These are the relaxed atoms nearest to the defect, and any others that moved far, with the moments that VASP found in their spheres.

| Atom | From the defect (Å) | Offset x, y, z (Å) | Moved (Å) | Moment (μB) |
|---|---|---|---|---|
| O33 | 1.86 | −1.32 −1.23 0.47 | 0.16 | 0.00 |
| O29 | 1.97 | −0.73 1.79 −0.38 | 0.29 | 0.00 |
| O11 | 2.11 | 1.10 0.57 1.72 | 0.34 | 0.00 |
| O48 | 2.22 | 1.38 −0.81 −1.55 | 0.42 | 0.00 |
| Ce77 | 2.95 | 0.38 2.74 1.03 | 0.34 | 0.00 |
| Ce76 | 3.01 | 2.94 −0.33 0.58 | 0.26 | 0.98 |
| Ce75 | 3.23 | −0.83 −2.02 2.38 | 0.26 | 0.00 |
| Sc69 | 3.33 | −1.67 −2.78 −0.76 | 0.08 | 0.00 |
| Al62 | 3.39 | 1.76 −2.49 −1.49 | 0.12 | 0.00 |
| Sc67 | 3.45 | −0.42 2.69 −2.13 | 0.04 | 0.00 |
| O46 | 3.48 | 1.53 2.13 −2.29 | 0.05 | 0.00 |
| Sc71 | 3.48 | 1.26 0.23 −3.24 | 0.17 | 0.00 |
| Ce79 | 3.51 | −3.45 −0.24 0.56 | 0.11 | 0.98 |
| O32 | 3.51 | −2.43 1.23 2.21 | 0.09 | 0.00 |
| O34 | 5.34 | 0.98 4.87 1.98 | 0.34 | 0.01 |

VASP's levels round the last filled one were these, in eV.

```
 spin component 1
 k-point     1 :       0.2300   -0.1880   -0.3330
  band No.  band energies     occupation
    254       3.0378      1.00000
    255       3.1191      1.00000
    256       3.3177      1.00000
    257       3.8683      1.00000
    258       4.0999      1.00000
    259       4.1761      1.00000
    260       5.9718      0.00000
    261       6.0078      0.00000
    262       6.0483      0.00000
    263       6.0583      0.00000
    264       6.0690      0.00000
    265       6.0999      0.00000
 spin component 2
 k-point     1 :       0.2300   -0.1880   -0.3330
  band No.  band energies     occupation
    252       2.9607      1.00000
    253       2.9912      1.00000
    254       3.0333      1.00000
    255       3.1168      1.00000
    256       3.3214      1.00000
    257       4.6092      1.00000
    258       5.9719      0.00000
    259       6.0065      0.00000
    260       6.0488      0.00000
    261       6.0592      0.00000
    262       6.0693      0.00000
    263       6.1012      0.00000
```

The mean potential at the atoms differs from the perfect cell's so that +0.314 eV is added to each, and the perfect cell's highest filled level, 4.804 eV, is taken away. The shares are from VASP's projections on the atoms.

| Spin | Band | Level (eV) | Filling | Atoms spanned | Largest shares |
|---|---|---|---|---|---|
| up | 259 | −0.31 | 1.00 | 1.1 | Ce76 96% |
| up | 260 | 1.48 | 0.00 | 1.5 | Ce75 80%, Ce77 19% |
| up | 261 | 1.52 | 0.00 | 1.5 | Ce77 79%, Ce75 18% |
| up | 262 | 1.56 | 0.00 | 2 | Ce77 58%, Ce75 40% |
| up | 263 | 1.57 | 0.00 | 2.1 | Ce75 49%, Ce77 48% |
| up | 264 | 1.58 | 0.00 | 1.4 | Ce77 83%, Ce75 14% |
| up | 265 | 1.61 | 0.00 | 1.2 | Ce75 93%, Ce77 4% |
| down | 257 | 0.12 | 1.00 | 1 | Ce78 99% |
| down | 258 | 1.48 | 0.00 | 1.6 | Ce75 77%, Ce77 21% |
| down | 259 | 1.52 | 0.00 | 1.6 | Ce77 77%, Ce75 20% |
| down | 260 | 1.56 | 0.00 | 2 | Ce77 62%, Ce75 35% |
| down | 261 | 1.57 | 0.00 | 2.1 | Ce75 51%, Ce77 46% |
| down | 262 | 1.58 | 0.00 | 1.5 | Ce77 81%, Ce75 17% |
| down | 263 | 1.61 | 0.00 | 1.1 | Ce75 93%, Ce77 4% |

VASP's potentials at the atoms were these, in eV.

```
       1 -73.1957       2 -74.0526       3 -72.9337       4 -73.7582       5 -73.2571
       6 -73.6379       7 -73.9597       8 -72.8503       9 -73.4942      10 -73.7428
      11 -72.8695      12 -73.7043      13 -73.6774      14 -73.4645      15 -73.2313
      16 -73.5889      17 -73.4173      18 -73.8967      19 -73.4695      20 -73.1651
      21 -73.5628      22 -73.2910      23 -73.6402      24 -73.8885      25 -73.6013
      26 -73.8363      27 -72.9384      28 -73.6279      29 -72.9306      30 -73.8070
      31 -73.4016      32 -73.1955      33 -73.3015      34 -73.0298      35 -73.9919
      36 -73.5652      37 -73.9641      38 -73.6655      39 -73.5258      40 -73.4737
      41 -72.8989      42 -73.4858      43 -73.6109      44 -73.2798      45 -73.7567
      46 -73.0612      47 -73.3862      48 -72.4934      49 -77.0094      50 -77.0569
      51 -76.5653      52 -77.1142      53 -76.7302      54 -76.9022      55 -76.8459
      56 -76.9035      57 -77.1215      58 -76.7756      59 -77.0209      60 -76.7563
      61 -76.9410      62 -76.3476      63 -76.6284      64 -49.4732      65 -49.7161
      66 -50.6334      67 -49.2004      68 -49.9841      69 -49.4007      70 -49.4598
      71 -49.6963      72 -49.5883      73 -50.5162      74 -83.1699      75 -86.7452
      76 -82.9341      77 -86.7382      78 -82.3572      79 -82.9559
```

Ce75, 3.2 Å away, lies 4.4 V from the far atoms' median, and its moment has gone from −0.98 to 0.00 μB, so it holds a carrier. So the alignment leaves out O17. Ce77, 2.9 Å away, lies 3.9 V from the far atoms' median, and its moment has gone from 0.98 to 0.00 μB, so it holds a carrier. So the alignment leaves out O34.

The point-charge model gives +0.158 eV for the images. Beyond 5.09 Å the 32 remaining far atoms' potentials differ from the model's by +0.216 V, with a scatter of 0.131 V. So E_corr = 0.158 − (−1)(0.216) = +0.374 eV.

E_defect − E_perfect = −939.1793 − (−958.9641) = 19.785 eV.

With the second sampling of k the same atoms gave this.

```
   1 F= -.93915750E+03 E0= -.93915750E+03  d E =-.189826E-15  mag=     2.0000
```

There the difference is −939.1575 − (−958.9397) = 19.782 eV. The error bar is √(0.003² + 0.131² + 0.006²), which is rounded to 0.13 eV.

Against the pure elements, with E_F = 0, E_f = 19.785 + (0.374) + (−6.668) + (−1)(4.807) = 8.68 ± 0.13 eV. It becomes 8.68 + (−6.72) = 1.97 eV when O-rich and 8.68 + (−0.08) = 8.60 eV when O-poor.

##### Charge −2

VASP printed this energy after each step of the relaxation, in eV, and then these last iterations.

```
   1 F= -.92935759E+03 E0= -.92935759E+03  d E =-.143030E-13  mag=     1.0000
   1 F= -.93256941E+03 E0= -.93256424E+03  d E =-.932569E+03  mag=     1.5047
   2 F= -.93316074E+03 E0= -.93315375E+03  d E =-.933161E+03  mag=     1.9060
   3 F= -.93256483E+03 E0= -.93255835E+03  d E =-.932565E+03  mag=     1.7819
   1 F= -.93319031E+03 E0= -.93318369E+03  d E =-.132353E-01  mag=     1.8597
   1 F= -.93320435E+03 E0= -.93319736E+03  d E =-.139730E-01  mag=     1.8793
   1 F= -.93193285E+03 E0= -.93193285E+03  d E =-.931933E+03  mag=     1.0000
   2 F= -.93388847E+03 E0= -.93388847E+03  d E =-.933888E+03  mag=     1.0000
   3 F= -.93370265E+03 E0= -.93370265E+03  d E =-.933703E+03  mag=     1.0000
   4 F= -.93414261E+03 E0= -.93414261E+03  d E =-.934143E+03  mag=     1.0000
   1 F= -.93414295E+03 E0= -.93414295E+03  d E =-.987758E-31  mag=     1.0000
   1 F= -.93413632E+03 E0= -.93413632E+03  d E =-.944648E-34  mag=     1.0000
   1 F= -.93316802E+03 E0= -.93316802E+03  d E =-.933168E+03  mag=     1.0000
   2 F= -.93420033E+03 E0= -.93420033E+03  d E =-.934200E+03  mag=     1.0000
   3 F= -.93398120E+03 E0= -.93398120E+03  d E =-.933981E+03  mag=     1.0000
   4 F= -.93420736E+03 E0= -.93420736E+03  d E =-.934207E+03  mag=     1.0000
   5 F= -.93408340E+03 E0= -.93408340E+03  d E =-.934083E+03  mag=     1.0000
   6 F= -.93421365E+03 E0= -.93421365E+03  d E =-.934214E+03  mag=     1.0000
   7 F= -.93417618E+03 E0= -.93417618E+03  d E =-.934176E+03  mag=     1.0000
   8 F= -.93423084E+03 E0= -.93423084E+03  d E =-.934231E+03  mag=     1.0000
   9 F= -.93417411E+03 E0= -.93417411E+03  d E =-.934174E+03  mag=     1.0000
  10 F= -.93423276E+03 E0= -.93423276E+03  d E =-.934233E+03  mag=     1.0000
  11 F= -.93418908E+03 E0= -.93418908E+03  d E =-.934189E+03  mag=     1.0000
  12 F= -.93423958E+03 E0= -.93423958E+03  d E =-.934240E+03  mag=     1.0000
  13 F= -.93422087E+03 E0= -.93422087E+03  d E =-.934221E+03  mag=     1.0000
  14 F= -.93424337E+03 E0= -.93424337E+03  d E =-.934243E+03  mag=     1.0000
  15 F= -.93422329E+03 E0= -.93422329E+03  d E =-.934223E+03  mag=     1.0000
  16 F= -.93425247E+03 E0= -.93425247E+03  d E =-.934252E+03  mag=     1.0000
  17 F= -.93422931E+03 E0= -.93422931E+03  d E =-.934229E+03  mag=     1.0000
  18 F= -.93425324E+03 E0= -.93425324E+03  d E =-.934253E+03  mag=     1.0000
  19 F= -.93422164E+03 E0= -.93422164E+03  d E =-.934222E+03  mag=     1.0000
  20 F= -.93425308E+03 E0= -.93425308E+03  d E =-.934253E+03  mag=     1.0000
  21 F= -.93423497E+03 E0= -.93423497E+03  d E =-.934235E+03  mag=     1.0000
  22 F= -.93425035E+03 E0= -.93425035E+03  d E =-.934250E+03  mag=     1.0000
  23 F= -.93421718E+03 E0= -.93421718E+03  d E =-.934217E+03  mag=     1.0000
   1 F= -.93425134E+03 E0= -.93425134E+03  d E =-.753047E-13  mag=     1.0000

       N       E                     dE             d eps       ncg     rms          rms(c)
DAV:   1    -0.934251302962E+03   -0.93425E+03   -0.79074E-04   765   0.887E-02    0.254E-02
DAV:   2    -0.934251326401E+03   -0.23439E-04   -0.22773E-04   660   0.761E-02    0.178E-02
DAV:   3    -0.934251338377E+03   -0.11976E-04   -0.11864E-04   660   0.426E-02
   1 F= -.93425134E+03 E0= -.93425134E+03  d E =-.753047E-13  mag=     1.0000

  free  energy   TOTEN  =      -934.25133838 eV
  energy  without entropy=     -934.25133838  energy(sigma->0) =     -934.25133838
```

It has 1 hole more than the nominal charges would give. It started from the perfect crystal's positions, with the bonds round one or two ions bent to hold the extra charge, slightly shaken. In 36 steps F fell by 4.89 eV, E0 ended at −934.2513 eV, and the largest force ended at 0.197 eV/Å. The cell's moment is 1.00 μB, against 2.00 without the defect. The last 25 of those steps, a run of their own, and the second sampling of k took 52 min of wall time on 60 CPU cores.

Its atoms are O 1 to 48, Al 49 to 63, Sc 64 to 73 and Ce 74 to 79. These are the relaxed atoms nearest to the defect, and any others that moved far, with the moments that VASP found in their spheres.

| Atom | From the defect (Å) | Offset x, y, z (Å) | Moved (Å) | Moment (μB) |
|---|---|---|---|---|
| O33 | 1.82 | −1.38 −1.15 0.27 | 0.13 | 0.00 |
| O29 | 1.97 | −0.71 1.80 −0.38 | 0.28 | 0.00 |
| O11 | 2.11 | 1.04 0.49 1.77 | 0.31 | 0.00 |
| O48 | 2.21 | 1.35 −0.82 −1.54 | 0.41 | 0.00 |
| Ce77 | 2.94 | 0.36 2.72 1.05 | 0.36 | 0.00 |
| Ce76 | 2.98 | 2.90 −0.36 0.60 | 0.30 | 0.98 |
| Ce75 | 3.05 | −0.71 −1.87 2.30 | 0.46 | −0.98 |
| Sc69 | 3.33 | −1.68 −2.77 −0.77 | 0.09 | 0.00 |
| Al62 | 3.41 | 1.76 −2.50 −1.50 | 0.14 | 0.00 |
| Sc67 | 3.46 | −0.43 2.69 −2.14 | 0.04 | 0.00 |
| O46 | 3.47 | 1.52 2.11 −2.29 | 0.06 | 0.00 |
| Sc71 | 3.47 | 1.25 0.22 −3.23 | 0.18 | 0.00 |
| O32 | 3.47 | −2.39 1.22 2.20 | 0.07 | 0.00 |
| Ce79 | 3.51 | −3.46 −0.26 0.55 | 0.11 | 0.98 |
| O34 | 5.32 | 0.99 4.84 1.98 | 0.37 | 0.01 |

VASP's levels round the last filled one were these, in eV.

```
 spin component 1
 k-point     1 :       0.2300   -0.1880   -0.3330
  band No.  band energies     occupation
    254       3.0677      1.00000
    255       3.0966      1.00000
    256       3.3103      1.00000
    257       3.9513      1.00000
    258       4.0123      1.00000
    259       4.2858      1.00000
    260       5.8956      0.00000
    261       5.9474      0.00000
    262       5.9630      0.00000
    263       6.0246      0.00000
    264       6.0722      0.00000
    265       6.1548      0.00000
 spin component 2
 k-point     1 :       0.2300   -0.1880   -0.3330
  band No.  band energies     occupation
    253       3.0101      1.00000
    254       3.0614      1.00000
    255       3.0848      1.00000
    256       3.3075      1.00000
    257       4.4820      1.00000
    258       4.6373      1.00000
    259       5.8952      0.00000
    260       5.9468      0.00000
    261       5.9635      0.00000
    262       6.0252      0.00000
    263       6.0729      0.00000
    264       6.1534      0.00000
```

The mean potential at the atoms differs from the perfect cell's so that +0.243 eV is added to each, and the perfect cell's highest filled level, 4.804 eV, is taken away. The shares are from VASP's projections on the atoms.

| Spin | Band | Level (eV) | Filling | Atoms spanned | Largest shares |
|---|---|---|---|---|---|
| up | 259 | −0.27 | 1.00 | 1.1 | Ce79 97% |
| up | 260 | 1.34 | 0.00 | 1.1 | Ce77 97% |
| up | 261 | 1.39 | 0.00 | 1 | Ce77 98% |
| up | 262 | 1.40 | 0.00 | 1.1 | Ce77 97% |
| up | 263 | 1.46 | 0.00 | 1 | Ce77 98% |
| up | 264 | 1.51 | 0.00 | 1.1 | Ce77 97% |
| up | 265 | 1.59 | 0.00 | 1.1 | Ce77 95% |
| down | 258 | 0.08 | 1.00 | 1 | Ce75 98% |
| down | 259 | 1.33 | 0.00 | 1.1 | Ce77 97% |
| down | 260 | 1.39 | 0.00 | 1 | Ce77 98% |
| down | 261 | 1.40 | 0.00 | 1.1 | Ce77 97% |
| down | 262 | 1.46 | 0.00 | 1.1 | Ce77 98% |
| down | 263 | 1.51 | 0.00 | 1.1 | Ce77 97% |
| down | 264 | 1.59 | 0.00 | 1.1 | Ce77 95% |

VASP's potentials at the atoms were these, in eV.

```
       1 -73.2920       2 -74.0546       3 -72.9792       4 -73.3353       5 -73.2130
       6 -73.7251       7 -73.6442       8 -72.9225       9 -73.5391      10 -73.2258
      11 -73.0090      12 -73.7484      13 -73.6902      14 -73.5114      15 -73.3467
      16 -73.5979      17 -72.9370      18 -73.5559      19 -73.5507      20 -73.2582
      21 -73.6564      22 -73.1587      23 -73.6413      24 -73.9008      25 -73.5508
      26 -73.9408      27 -72.8065      28 -73.7256      29 -73.0442      30 -73.7198
      31 -73.4982      32 -73.2078      33 -72.5638      34 -73.1223      35 -74.0187
      36 -73.6808      37 -73.9467      38 -73.5870      39 -73.5318      40 -73.5240
      41 -73.0147      42 -73.5265      43 -73.6093      44 -73.1908      45 -73.7231
      46 -73.1356      47 -73.4643      48 -72.5922      49 -77.0100      50 -77.0620
      51 -76.6002      52 -77.1435      53 -76.8039      54 -76.9140      55 -76.8381
      56 -76.8376      57 -77.1867      58 -76.8654      59 -77.0759      60 -76.7679
      61 -76.8551      62 -76.4208      63 -76.7564      64 -49.4821      65 -49.6777
      66 -50.4333      67 -49.3101      68 -50.0940      69 -49.0588      70 -49.5317
      71 -49.7681      72 -49.5172      73 -50.3957      74 -83.0688      75 -82.3614
      76 -83.1225      77 -86.8422      78 -82.4890      79 -82.7543
```

Ce77, 2.9 Å away, lies 4.1 V from the far atoms' median, and its moment has gone from 0.98 to 0.00 μB, so it holds a carrier. So the alignment leaves out O34.

The point-charge model gives +0.631 eV for the images. Beyond 5.09 Å the 33 remaining far atoms' potentials differ from the model's by +0.163 V, with a scatter of 0.102 V. So E_corr = 0.631 − (−2)(0.163) = +0.956 eV.

E_defect − E_perfect = −934.2513 − (−958.9641) = 24.713 eV.

With the second sampling of k the same atoms gave this.

```
   1 F= -.93421591E+03 E0= -.93421591E+03  d E =-.653178E-17  mag=     1.0000
```

There the difference is −934.2159 − (−958.9397) = 24.724 eV. The error bar is √(0.011² + 0.204² + 0.008²), which is rounded to 0.21 eV.

Against the pure elements, with E_F = 0, E_f = 24.713 + (0.956) + (−6.668) + (−2)(4.807) = 9.39 ± 0.21 eV. It becomes 9.39 + (−6.72) = 2.67 eV when O-rich and 9.39 + (−0.08) = 9.31 eV when O-poor.

##### Charge −3

VASP printed this energy after each step of the relaxation, in eV, and then these last iterations.

```
   1 F= -.92487361E+03 E0= -.92487361E+03  d E =-.139155E-22  mag=     2.0000
   1 F= -.92833707E+03 E0= -.92833707E+03  d E =-.928337E+03  mag=     2.0000
   2 F= -.92881837E+03 E0= -.92881837E+03  d E =-.928818E+03  mag=     2.0000
   3 F= -.92835967E+03 E0= -.92835967E+03  d E =-.928360E+03  mag=     2.0000
   4 F= -.92917627E+03 E0= -.92917627E+03  d E =-.929176E+03  mag=     2.0000
   5 F= -.92901835E+03 E0= -.92901835E+03  d E =-.929018E+03  mag=     2.0000
   6 F= -.92932175E+03 E0= -.92932175E+03  d E =-.929322E+03  mag=     2.0000
   7 F= -.92929055E+03 E0= -.92929055E+03  d E =-.929291E+03  mag=     2.0000
   8 F= -.92938208E+03 E0= -.92938208E+03  d E =-.929382E+03  mag=     2.0000
   9 F= -.92931162E+03 E0= -.92931162E+03  d E =-.929312E+03  mag=     2.0000
  10 F= -.92938779E+03 E0= -.92938779E+03  d E =-.929388E+03  mag=     2.0000
  11 F= -.92936102E+03 E0= -.92936102E+03  d E =-.929361E+03  mag=     2.0000
  12 F= -.92940359E+03 E0= -.92940359E+03  d E =-.929404E+03  mag=     2.0000
  13 F= -.92939014E+03 E0= -.92939014E+03  d E =-.929390E+03  mag=     2.0000
  14 F= -.92940519E+03 E0= -.92940519E+03  d E =-.929405E+03  mag=     2.0000
   1 F= -.92940559E+03 E0= -.92940559E+03  d E =-.289126E-11  mag=     2.0000
   1 F= -.92938896E+03 E0= -.92938896E+03  d E =-.418015E-11  mag=     2.0000
   1 F= -.92925349E+03 E0= -.92925349E+03  d E =-.929253E+03  mag=     2.0000
   2 F= -.92939538E+03 E0= -.92939538E+03  d E =-.929395E+03  mag=     2.0000
   3 F= -.92938823E+03 E0= -.92938823E+03  d E =-.929388E+03  mag=     2.0000
   4 F= -.92939624E+03 E0= -.92939624E+03  d E =-.929396E+03  mag=     2.0000
   5 F= -.92938410E+03 E0= -.92938410E+03  d E =-.929384E+03  mag=     2.0000
   6 F= -.92939799E+03 E0= -.92939799E+03  d E =-.929398E+03  mag=     2.0000
   7 F= -.92937027E+03 E0= -.92937027E+03  d E =-.929370E+03  mag=     2.0000
   8 F= -.92939786E+03 E0= -.92939786E+03  d E =-.929398E+03  mag=     2.0000
   9 F= -.92939109E+03 E0= -.92939109E+03  d E =-.929391E+03  mag=     2.0000
  10 F= -.92939814E+03 E0= -.92939814E+03  d E =-.929398E+03  mag=     2.0000
  11 F= -.92939180E+03 E0= -.92939180E+03  d E =-.929392E+03  mag=     2.0000
  12 F= -.92939879E+03 E0= -.92939879E+03  d E =-.929399E+03  mag=     2.0000
   1 F= -.92939923E+03 E0= -.92939923E+03  d E =-.146962E-13  mag=     2.0000

       N       E                     dE             d eps       ncg     rms          rms(c)
DAV:   1    -0.929399217138E+03   -0.92940E+03   -0.36384E-04   664   0.769E-02    0.285E-02
DAV:   2    -0.929399222351E+03   -0.52130E-05   -0.34708E-05   640   0.266E-02    0.199E-02
DAV:   3    -0.929399227315E+03   -0.49633E-05   -0.18270E-05   592   0.227E-02    0.238E-02
DAV:   4    -0.929399234022E+03   -0.67076E-05   -0.23055E-05   608   0.162E-02
   1 F= -.92939923E+03 E0= -.92939923E+03  d E =-.146962E-13  mag=     2.0000

  free  energy   TOTEN  =      -929.39923402 eV
  energy  without entropy=     -929.39923402  energy(sigma->0) =     -929.39923402
```

At this charge every ion could keep its nominal one. It started from the perfect crystal's positions, slightly shaken. In 30 steps F fell by 4.53 eV, E0 ended at −929.3992 eV, and the largest force ended at 0.151 eV/Å. The cell's moment is 2.00 μB, against 2.00 without the defect. The last 14 of those steps, a run of their own, and the second sampling of k took 138 min of wall time on 16 CPU cores.

Its atoms are O 1 to 48, Al 49 to 63, Sc 64 to 73 and Ce 74 to 79. These are the relaxed atoms nearest to the defect, and any others that moved far, with the moments that VASP found in their spheres.

| Atom | From the defect (Å) | Offset x, y, z (Å) | Moved (Å) | Moment (μB) |
|---|---|---|---|---|
| O33 | 1.82 | −1.37 −1.16 0.27 | 0.14 | 0.00 |
| O11 | 2.11 | 1.04 0.33 1.81 | 0.31 | −0.01 |
| O29 | 2.11 | −1.01 1.80 −0.46 | 0.51 | −0.01 |
| O48 | 2.17 | 1.31 −0.81 −1.54 | 0.38 | 0.00 |
| Ce77 | 2.90 | 0.36 2.69 1.00 | 0.39 | 0.98 |
| Ce75 | 3.01 | −0.64 −1.84 2.29 | 0.52 | −0.98 |
| Ce76 | 3.03 | 2.95 −0.33 0.61 | 0.26 | 0.98 |
| Sc69 | 3.35 | −1.70 −2.79 −0.74 | 0.06 | 0.00 |
| Al62 | 3.37 | 1.74 −2.48 −1.48 | 0.10 | 0.00 |
| O46 | 3.40 | 1.48 2.10 −2.22 | 0.13 | 0.00 |
| Sc67 | 3.42 | −0.51 2.66 −2.09 | 0.08 | 0.00 |
| Sc71 | 3.45 | 1.25 0.23 −3.21 | 0.19 | 0.00 |
| Ce79 | 3.46 | −3.41 −0.24 0.54 | 0.15 | 0.98 |
| O32 | 3.48 | −2.39 1.23 2.22 | 0.08 | 0.00 |

VASP's levels round the last filled one were these, in eV.

```
 spin component 1
 k-point     1 :       0.2300   -0.1880   -0.3330
  band No.  band energies     occupation
    255       3.4180      1.00000
    256       3.6699      1.00000
    257       3.9341      1.00000
    258       3.9838      1.00000
    259       4.1353      1.00000
    260       4.4842      1.00000
    261       7.9696      0.00000
    262       8.0710      0.00000
    263       8.0816      0.00000
    264       8.1760      0.00000
    265       8.2776      0.00000
    266       8.3263      0.00000
 spin component 2
 k-point     1 :       0.2300   -0.1880   -0.3330
  band No.  band energies     occupation
    253       3.2144      1.00000
    254       3.2971      1.00000
    255       3.4508      1.00000
    256       3.6728      1.00000
    257       4.5838      1.00000
    258       4.6023      1.00000
    259       7.9668      0.00000
    260       8.0582      0.00000
    261       8.0896      0.00000
    262       8.1811      0.00000
    263       8.2736      0.00000
    264       8.3170      0.00000
```

The mean potential at the atoms differs from the perfect cell's so that +0.174 eV is added to each, and the perfect cell's highest filled level, 4.804 eV, is taken away. The shares are from VASP's projections on the atoms.

| Spin | Band | Level (eV) | Filling | Atoms spanned | Largest shares |
|---|---|---|---|---|---|
| up | 260 | −0.15 | 1.00 | 1.1 | Ce77 96% |
| up | 261 | 3.34 | 0.00 | 3 | Sc66 51%, Sc73 27%, Sc65 6% |
| down | 258 | −0.03 | 1.00 | 1 | Ce78 99% |
| down | 259 | 3.34 | 0.00 | 3.2 | Sc66 49%, Sc73 25%, Sc65 7% |

VASP's potentials at the atoms were these, in eV.

```
       1 -73.3277       2 -74.0983       3 -72.9525       4 -73.4755       5 -73.3096
       6 -73.6646       7 -73.6243       8 -72.9937       9 -73.5640      10 -73.2638
      11 -72.8623      12 -73.7911      13 -73.7000      14 -73.4989      15 -73.3421
      16 -73.5792      17 -72.8868      18 -73.5504      19 -73.3727      20 -73.2306
      21 -73.5271      22 -73.1774      23 -73.6504      24 -73.9509      25 -73.6918
      26 -73.8476      27 -72.8862      28 -73.4970      29 -71.9245      30 -73.7854
      31 -73.5295      32 -73.2452      33 -72.7336      34 -72.7317      35 -74.0908
      36 -73.4774      37 -73.9352      38 -73.6505      39 -73.5511      40 -73.5589
      41 -73.0215      42 -73.4994      43 -73.6503      44 -73.2792      45 -73.7513
      46 -73.1191      47 -73.4282      48 -72.5954      49 -77.0437      50 -77.1543
      51 -76.5226      52 -77.2229      53 -76.7666      54 -76.7762      55 -76.8618
      56 -76.8559      57 -77.1760      58 -76.8771      59 -77.1521      60 -76.8835
      61 -76.8881      62 -76.4451      63 -76.7339      64 -49.4554      65 -49.6820
      66 -50.4792      67 -48.8216      68 -50.0775      69 -49.1349      70 -49.5281
      71 -49.8254      72 -49.5267      73 -50.4597      74 -83.0874      75 -82.4409
      76 -83.1097      77 -82.6022      78 -82.3565      79 -82.9462
```

The point-charge model gives +1.419 eV for the images. Beyond 5.09 Å the 34 far atoms' potentials differ from the model's by +0.104 V, with a scatter of 0.126 V. So E_corr = 1.419 − (−3)(0.104) = +1.731 eV.

E_defect − E_perfect = −929.3992 − (−958.9641) = 29.565 eV.

With the second sampling of k the same atoms gave this.

```
   1 F= -.92938375E+03 E0= -.92938375E+03  d E =-.215236E-17  mag=     2.0000
```

There the difference is −929.3837 − (−958.9397) = 29.556 eV. The error bar is √(0.009² + 0.378² + 0.006²), which is rounded to 0.38 eV.

Against the pure elements, with E_F = 0, E_f = 29.565 + (1.731) + (−6.668) + (−3)(4.807) = 10.21 ± 0.38 eV. It becomes 10.21 + (−6.72) = 3.49 eV when O-rich and 10.21 + (−0.08) = 10.13 eV when O-poor.

##### Its transition levels

Its lowest states cross where E_F = (8.68 − (8.55))/2 = 0.07 eV, from +1 to −1, E_F = (9.39 − (8.68))/1 = 0.70 eV, from −1 to −2 and E_F = (10.21 − (9.39))/1 = 0.82 eV, from −2 to −3.

#### The Al interstitial, from void 7

##### Charge +3

VASP printed this energy after each step of the relaxation, in eV, and then these last iterations.

```
   1 F= -.97862713E+03 E0= -.97862242E+03  d E =-.941470E-02  mag=     2.0000
   1 F= -.98144190E+03 E0= -.98144190E+03  d E =-.981442E+03  mag=     2.0000
   2 F= -.98236304E+03 E0= -.98236304E+03  d E =-.982363E+03  mag=     2.0000
   3 F= -.98284091E+03 E0= -.98284091E+03  d E =-.982841E+03  mag=     2.0000
   4 F= -.98257739E+03 E0= -.98257739E+03  d E =-.982577E+03  mag=     2.0000
   5 F= -.98330379E+03 E0= -.98330379E+03  d E =-.983304E+03  mag=     2.0000
   6 F= -.98310149E+03 E0= -.98310149E+03  d E =-.983101E+03  mag=     2.0000
   7 F= -.98347923E+03 E0= -.98347923E+03  d E =-.983479E+03  mag=     2.0000
   8 F= -.98364508E+03 E0= -.98364508E+03  d E =-.983645E+03  mag=     2.0000
   9 F= -.98375324E+03 E0= -.98375324E+03  d E =-.983753E+03  mag=     2.0000
  10 F= -.98387264E+03 E0= -.98387264E+03  d E =-.983873E+03  mag=     2.0000
  11 F= -.98386972E+03 E0= -.98386972E+03  d E =-.983870E+03  mag=     2.0000
  12 F= -.98380837E+03 E0= -.98380837E+03  d E =-.983808E+03  mag=     2.0000
  13 F= -.98399257E+03 E0= -.98399257E+03  d E =-.983993E+03  mag=     2.0000
  14 F= -.98391245E+03 E0= -.98391245E+03  d E =-.983912E+03  mag=     2.0000
  15 F= -.98404878E+03 E0= -.98404878E+03  d E =-.984049E+03  mag=     2.0000
  16 F= -.98394847E+03 E0= -.98394847E+03  d E =-.983948E+03  mag=     2.0000
  17 F= -.98406183E+03 E0= -.98406183E+03  d E =-.984062E+03  mag=     2.0000
  18 F= -.98399115E+03 E0= -.98399115E+03  d E =-.983991E+03  mag=     2.0000
  19 F= -.98406741E+03 E0= -.98406741E+03  d E =-.984067E+03  mag=     2.0000
  20 F= -.98403098E+03 E0= -.98403098E+03  d E =-.984031E+03  mag=     2.0000
  21 F= -.98408378E+03 E0= -.98408378E+03  d E =-.984084E+03  mag=     2.0000
  22 F= -.98405635E+03 E0= -.98405635E+03  d E =-.984056E+03  mag=     2.0000
  23 F= -.98408930E+03 E0= -.98408930E+03  d E =-.984089E+03  mag=     2.0000
  24 F= -.98406898E+03 E0= -.98406898E+03  d E =-.984069E+03  mag=     2.0000
  25 F= -.98409200E+03 E0= -.98409200E+03  d E =-.984092E+03  mag=     2.0000
  26 F= -.98407812E+03 E0= -.98407812E+03  d E =-.984078E+03  mag=     2.0000
  27 F= -.98408918E+03 E0= -.98408918E+03  d E =-.984089E+03  mag=     2.0000
   1 F= -.98418721E+03 E0= -.98418721E+03  d E =-.264412E-11  mag=     2.0000
   1 F= -.98419012E+03 E0= -.98419012E+03  d E =-.771593E-12  mag=     2.0000
   1 F= -.98402760E+03 E0= -.98402760E+03  d E =-.984028E+03  mag=     2.0000
   2 F= -.98418543E+03 E0= -.98418543E+03  d E =-.984185E+03  mag=     2.0000
   3 F= -.98414905E+03 E0= -.98414905E+03  d E =-.984149E+03  mag=     2.0000
   4 F= -.98419791E+03 E0= -.98419791E+03  d E =-.984198E+03  mag=     2.0000
   5 F= -.98417158E+03 E0= -.98417158E+03  d E =-.984172E+03  mag=     2.0000
   6 F= -.98419903E+03 E0= -.98419903E+03  d E =-.984199E+03  mag=     2.0000
   7 F= -.98419371E+03 E0= -.98419371E+03  d E =-.984194E+03  mag=     2.0000
   8 F= -.98418834E+03 E0= -.98418834E+03  d E =-.984188E+03  mag=     2.0000
   9 F= -.98418412E+03 E0= -.98418412E+03  d E =-.984184E+03  mag=     2.0000
  10 F= -.98418813E+03 E0= -.98418813E+03  d E =-.984188E+03  mag=     2.0000
  11 F= -.98417743E+03 E0= -.98417743E+03  d E =-.984177E+03  mag=     2.0000
  12 F= -.98419318E+03 E0= -.98419318E+03  d E =-.984193E+03  mag=     2.0000
   1 F= -.98419427E+03 E0= -.98419427E+03  d E =-.255065E-13  mag=     2.0000

       N       E                     dE             d eps       ncg     rms          rms(c)
DAV:   1    -0.984194262027E+03   -0.98419E+03   -0.12527E-04   632   0.536E-02    0.212E-02
DAV:   2    -0.984194266399E+03   -0.43719E-05   -0.42527E-05   592   0.308E-02    0.899E-03
DAV:   3    -0.984194269501E+03   -0.31023E-05   -0.29907E-05   592   0.246E-02
   1 F= -.98419427E+03 E0= -.98419427E+03  d E =-.255065E-13  mag=     2.0000

  free  energy   TOTEN  =      -984.19426950 eV
  energy  without entropy=     -984.19426950  energy(sigma->0) =     -984.19426950
```

At this charge every ion could keep its nominal one. It started from PET-OMat's structure, slightly shaken. In 43 steps F fell by 5.57 eV, E0 ended at −984.1943 eV, and the largest force ended at 0.160 eV/Å. The cell's moment is 2.00 μB, against 2.00 without the defect. The last 14 of those steps, a run of their own, and the second sampling of k took 90 min of wall time on 16 CPU cores.

Its atoms are O 1 to 48, Al 49 to 65, Sc 66 to 75 and Ce 76 to 81. These are the relaxed atoms nearest to the defect, and any others that moved far, with the moments that VASP found in their spheres.

| Atom | From the defect (Å) | Offset x, y, z (Å) | Moved (Å) | Moment (μB) |
|---|---|---|---|---|
| Al65 (the defect's) | 0.00 | 0.00 0.00 0.00 |  | 0.00 |
| O41 | 1.70 | 1.66 0.00 −0.40 | 0.29 | 0.00 |
| O44 | 1.76 | −1.05 −0.44 1.35 | 0.22 | 0.00 |
| O37 | 1.87 | −0.98 −0.72 −1.43 | 0.58 | 0.00 |
| O40 | 1.88 | −0.13 1.80 0.52 | 0.61 | 0.00 |
| Al61 | 2.46 | −1.67 1.29 1.26 | 0.34 | 0.00 |
| O45 | 2.59 | 0.54 −2.53 0.16 | 0.12 | 0.00 |
| Al64 | 2.71 | 2.08 −1.73 −0.21 | 0.29 | 0.00 |
| Al62 | 2.78 | −2.05 0.77 −1.71 | 0.15 | 0.00 |
| Sc75 | 2.92 | −2.00 −2.12 0.30 | 0.41 | 0.00 |
| O38 | 3.01 | −2.76 1.18 −0.11 | 0.24 | 0.00 |
| O42 | 3.06 | −0.84 1.92 −2.23 | 0.09 | 0.00 |
| Sc73 | 3.18 | 2.55 1.71 0.83 | 0.32 | 0.00 |
| Ce80 | 3.30 | 1.58 1.32 −2.59 | 0.39 | −0.98 |

These pairs are much closer than any of their kind in the perfect crystal: Al–Al at 2.46 Å.

VASP's levels round the last filled one were these, in eV.

```
 spin component 1
 k-point     1 :       0.2300   -0.1880   -0.3330
  band No.  band energies     occupation
    255       3.4690      1.00000
    256       3.5313      1.00000
    257       4.5699      1.00000
    258       4.6084      1.00000
    259       4.6702      1.00000
    260       4.6903      1.00000
    261       8.4405      0.00000
    262       8.4780      0.00000
    263       8.5280      0.00000
    264       8.5905      0.00000
    265       8.6391      0.00000
    266       8.6976      0.00000
 spin component 2
 k-point     1 :       0.2300   -0.1880   -0.3330
  band No.  band energies     occupation
    253       3.3275      1.00000
    254       3.3699      1.00000
    255       3.4643      1.00000
    256       3.5307      1.00000
    257       4.8347      1.00000
    258       5.1415      1.00000
    259       8.4338      0.00000
    260       8.4817      0.00000
    261       8.5306      0.00000
    262       8.5867      0.00000
    263       8.6379      0.00000
    264       8.6917      0.00000
```

The mean potential at the atoms differs from the perfect cell's so that −0.161 eV is added to each, and the perfect cell's highest filled level, 4.804 eV, is taken away. The shares are from VASP's projections on the atoms.

| Spin | Band | Level (eV) | Filling | Atoms spanned | Largest shares |
|---|---|---|---|---|---|
| up | 260 | −0.27 | 1.00 | 1.1 | Ce76 98% |
| up | 261 | 3.48 | 0.00 | 7.1 | Sc73 26%, Sc75 21%, Sc69 14% |
| down | 258 | 0.18 | 1.00 | 1 | Ce77 99% |
| down | 259 | 3.47 | 0.00 | 7.2 | Sc73 27%, Sc75 19%, Sc69 13% |

VASP's potentials at the atoms were these, in eV.

```
       1 -73.2703       2 -73.3621       3 -72.4596       4 -73.1009       5 -72.6312
       6 -73.1913       7 -73.0968       8 -72.6164       9 -73.2909      10 -72.6646
      11 -73.4412      12 -73.3862      13 -73.1073      14 -73.1608      15 -72.7591
      16 -73.1295      17 -72.4130      18 -73.0122      19 -73.2587      20 -72.5430
      21 -73.2679      22 -72.5465      23 -73.2279      24 -73.3700      25 -73.1940
      26 -73.5043      27 -72.5336      28 -73.0561      29 -72.6533      30 -73.5046
      31 -73.2257      32 -72.6145      33 -73.1379      34 -72.5859      35 -73.6797
      36 -73.1868      37 -74.4427      38 -73.2891      39 -73.1220      40 -73.5041
      41 -74.0158      42 -73.1131      43 -73.0590      44 -73.9628      45 -73.1760
      46 -72.9069      47 -73.0384      48 -73.3914      49 -76.3614      50 -76.3708
      51 -76.3736      52 -76.4938      53 -76.2222      54 -76.1061      55 -76.2230
      56 -76.2454      57 -77.0255      58 -76.5060      59 -76.6271      60 -76.4602
      61 -76.7025      62 -76.5379      63 -76.2441      64 -76.3713      65 -77.7055
      66 -48.8454      67 -48.9752      68 -49.5798      69 -49.2480      70 -49.6986
      71 -49.1409      72 -48.9973      73 -50.0566      74 -48.8601      75 -49.9741
      76 -82.3233      77 -81.8165      78 -82.4749      79 -82.3449      80 -82.1311
      81 -82.4309
```

The point-charge model gives +1.419 eV for the images. Beyond 5.09 Å the 39 far atoms' potentials differ from the model's by −0.124 V, with a scatter of 0.136 V. So E_corr = 1.419 − (+3)(−0.124) = +1.790 eV.

E_defect − E_perfect = −984.1943 − (−958.9641) = −25.230 eV.

With the second sampling of k the same atoms gave this.

```
   1 F= -.98417643E+03 E0= -.98417643E+03  d E =-.133889E-16  mag=     2.0000
```

There the difference is −984.1764 − (−958.9397) = −25.237 eV. The error bar is √(0.007² + 0.407² + 0.011²), which is rounded to 0.41 eV.

Against the pure elements, with E_F = 0, E_f = −25.230 + (1.790) − (−6.668) + (+3)(4.807) = −2.35 ± 0.41 eV. It becomes −2.35 − (−6.72) = 4.37 eV when O-rich and −2.35 − (−0.08) = −2.27 eV when O-poor.

##### Charge +2

VASP printed this energy after each step of the relaxation, in eV, and then these last iterations.

```
   1 F= -.97313499E+03 E0= -.97313048E+03  d E =-.902226E-02  mag=     1.5328
   1 F= -.97515389E+03 E0= -.97515389E+03  d E =-.975154E+03  mag=     1.0000
   2 F= -.97438695E+03 E0= -.97438695E+03  d E =-.974387E+03  mag=     1.0000
   3 F= -.97588753E+03 E0= -.97588753E+03  d E =-.975888E+03  mag=     1.0000
   4 F= -.97540091E+03 E0= -.97540091E+03  d E =-.975401E+03  mag=     1.0000
   5 F= -.97614407E+03 E0= -.97614407E+03  d E =-.976144E+03  mag=     1.0000
   1 F= -.97615085E+03 E0= -.97615085E+03  d E =-.129209E-14  mag=     1.0000
   1 F= -.97607778E+03 E0= -.97607778E+03  d E =-.144602E-45  mag=     5.0345
   1 F= -.97525991E+03 E0= -.97525991E+03  d E =-.975260E+03  mag=     5.0004
   2 F= -.97612524E+03 E0= -.97612524E+03  d E =-.976125E+03  mag=     5.0000
   3 F= -.97602407E+03 E0= -.97602407E+03  d E =-.976024E+03  mag=     4.9996
   4 F= -.97622271E+03 E0= -.97622271E+03  d E =-.976223E+03  mag=     5.0003
   5 F= -.97621547E+03 E0= -.97621547E+03  d E =-.976215E+03  mag=     5.0000
   6 F= -.97625221E+03 E0= -.97625221E+03  d E =-.976252E+03  mag=     5.0000
   7 F= -.97623066E+03 E0= -.97623066E+03  d E =-.976231E+03  mag=     5.0000
   8 F= -.97626943E+03 E0= -.97626943E+03  d E =-.976269E+03  mag=     5.0000
   9 F= -.97626632E+03 E0= -.97626632E+03  d E =-.976266E+03  mag=     5.0000
  10 F= -.97627227E+03 E0= -.97627227E+03  d E =-.976272E+03  mag=     5.0000
  11 F= -.97626579E+03 E0= -.97626579E+03  d E =-.976266E+03  mag=     5.0000
  12 F= -.97627593E+03 E0= -.97627593E+03  d E =-.976276E+03  mag=     5.0000
  13 F= -.97626729E+03 E0= -.97626729E+03  d E =-.976267E+03  mag=     5.0000
  14 F= -.97627796E+03 E0= -.97627796E+03  d E =-.976278E+03  mag=     5.0000
  15 F= -.97626327E+03 E0= -.97626327E+03  d E =-.976263E+03  mag=     5.0000
  16 F= -.97627890E+03 E0= -.97627890E+03  d E =-.976279E+03  mag=     5.0000
  17 F= -.97626936E+03 E0= -.97626936E+03  d E =-.976269E+03  mag=     5.0000
  18 F= -.97627988E+03 E0= -.97627988E+03  d E =-.976280E+03  mag=     5.0000
  19 F= -.97626807E+03 E0= -.97626807E+03  d E =-.976268E+03  mag=     5.0000
   1 F= -.97626837E+03 E0= -.97626837E+03  d E =-.297321E-21  mag=     5.0000

       N       E                     dE             d eps       ncg     rms          rms(c)
DAV:   1    -0.976268322798E+03   -0.97627E+03   -0.57574E-04   656   0.757E-02    0.327E-02
DAV:   2    -0.976268366322E+03   -0.43524E-04   -0.20232E-04   656   0.577E-02    0.251E-02
DAV:   3    -0.976268385908E+03   -0.19586E-04   -0.74163E-05   656   0.356E-02    0.232E-02
DAV:   4    -0.976268373550E+03    0.12359E-04   -0.51986E-05   648   0.285E-02
   1 F= -.97626837E+03 E0= -.97626837E+03  d E =-.297321E-21  mag=     5.0000

  free  energy   TOTEN  =      -976.26837355 eV
  energy  without entropy=     -976.26837355  energy(sigma->0) =     -976.26837355
```

It has 1 electron more than the nominal charges would give. It started from PET-OMat's structure, with the bonds round one or two ions bent to hold the extra charge, slightly shaken. In 28 steps F fell by 3.13 eV, E0 ended at −976.2684 eV, and the largest force ended at 0.238 eV/Å. The cell's moment is 5.00 μB, against 2.00 without the defect. The last 21 of those steps, a run of their own, and the second sampling of k took 146 min of wall time on 16 CPU cores.

Its atoms are O 1 to 48, Al 49 to 65, Sc 66 to 75 and Ce 76 to 81. These are the relaxed atoms nearest to the defect, and any others that moved far, with the moments that VASP found in their spheres.

| Atom | From the defect (Å) | Offset x, y, z (Å) | Moved (Å) | Moment (μB) |
|---|---|---|---|---|
| Al65 (the defect's) | 0.00 | 0.00 0.00 0.00 |  | 0.15 |
| O41 | 1.70 | 1.62 −0.29 −0.43 | 0.30 | 0.04 |
| O44 | 1.78 | −1.06 −0.68 1.25 | 0.17 | 0.05 |
| O40 | 1.84 | −0.28 1.73 0.55 | 0.28 | 0.03 |
| Al61 | 2.33 | −1.85 0.95 1.05 | 0.43 | 0.00 |
| Al62 | 2.83 | −2.07 0.25 −1.91 | 0.08 | 0.01 |
| Al64 | 2.84 | 1.92 −2.06 −0.38 | 0.21 | 0.00 |
| O45 | 2.94 | 0.39 −2.91 −0.06 | 0.11 | 0.00 |
| O37 | 2.98 | −1.54 −1.49 −2.08 | 0.25 | 0.08 |
| O42 | 2.99 | −0.93 1.53 −2.40 | 0.09 | 0.04 |
| Sc73 | 3.00 | 2.57 1.39 0.68 | 0.45 | 0.00 |
| O38 | 3.01 | −2.89 0.78 −0.35 | 0.25 | 0.03 |
| Sc75 | 3.06 | −1.91 −2.39 0.02 | 0.22 | 0.01 |
| O48 | 3.19 | 1.85 0.28 2.58 | 0.10 | 0.00 |
| Ce80 | 3.22 | 1.43 0.89 −2.75 | 0.32 | 1.00 |

On the way, 1 of the magnetic ions' moments turned over, so this energy also has that change of spin order in it.

These pairs are much closer than any of their kind in the perfect crystal: Al–Al at 2.33 Å.

VASP's levels round the last filled one were these, in eV.

```
 spin component 1
 k-point     1 :       0.2300   -0.1880   -0.3330
  band No.  band energies     occupation
    257       4.5222      1.00000
    258       4.6315      1.00000
    259       4.6551      1.00000
    260       4.6985      1.00000
    261       4.7663      1.00000
    262       6.2786      1.00000
    263       8.3154      0.00000
    264       8.4111      0.00000
    265       8.4643      0.00000
    266       8.5082      0.00000
    267       8.5717      0.00000
    268       8.6444      0.00000
 spin component 2
 k-point     1 :       0.2300   -0.1880   -0.3330
  band No.  band energies     occupation
    252       3.2798      1.00000
    253       3.3467      1.00000
    254       3.3581      1.00000
    255       3.4840      1.00000
    256       3.5897      1.00000
    257       5.1497      1.00000
    258       7.9586      0.00000
    259       8.3985      0.00000
    260       8.4363      0.00000
    261       8.5151      0.00000
    262       8.5772      0.00000
    263       8.6265      0.00000
```

The mean potential at the atoms differs from the perfect cell's so that −0.166 eV is added to each, and the perfect cell's highest filled level, 4.804 eV, is taken away. The shares are from VASP's projections on the atoms.

| Spin | Band | Level (eV) | Filling | Atoms spanned | Largest shares |
|---|---|---|---|---|---|
| up | 262 | 1.31 | 1.00 | 8.8 | Al65 24%, O37 16%, O42 10% |
| up | 263 | 3.34 | 0.00 | 3.4 | Sc75 52%, Sc73 13%, Sc67 5% |
| down | 257 | 0.18 | 1.00 | 1 | Ce77 99% |
| down | 258 | 2.99 | 0.00 | 7.5 | Sc75 32%, Al65 11%, O37 8% |

VASP's potentials at the atoms were these, in eV.

```
       1 -73.4192       2 -73.3202       3 -72.4551       4 -73.0389       5 -72.5853
       6 -73.2232       7 -73.1161       8 -72.6281       9 -73.1800      10 -72.3322
      11 -73.5049      12 -73.1263      13 -73.2028      14 -73.3059      15 -72.8525
      16 -73.2346      17 -72.4445      18 -73.0529      19 -73.0864      20 -72.6175
      21 -73.2525      22 -72.6291      23 -73.1420      24 -73.2773      25 -73.2985
      26 -73.4968      27 -72.5106      28 -73.0032      29 -72.6831      30 -73.4508
      31 -73.2102      32 -72.5619      33 -73.1084      34 -72.5933      35 -73.6000
      36 -73.2541      37 -73.1882      38 -73.2670      39 -73.0903      40 -73.8924
      41 -74.2733      42 -73.1125      43 -73.0663      44 -73.9807      45 -73.2743
      46 -72.9348      47 -73.0774      48 -73.5311      49 -76.3905      50 -76.2864
      51 -76.4770      52 -76.4733      53 -76.3477      54 -76.1803      55 -76.2861
      56 -76.1894      57 -76.2856      58 -76.5735      59 -76.5668      60 -76.5544
      61 -76.8382      62 -76.3257      63 -76.3154      64 -76.6044      65 -77.3243
      66 -48.8819      67 -49.0655      68 -49.6216      69 -49.2240      70 -49.7620
      71 -49.1357      72 -49.0005      73 -50.0165      74 -48.8746      75 -50.0905
      76 -82.3239      77 -81.7984      78 -82.5478      79 -82.3727      80 -82.2096
      81 -82.4112
```

The point-charge model gives +0.631 eV for the images. Beyond 5.09 Å the 35 far atoms' potentials differ from the model's by −0.168 V, with a scatter of 0.100 V. So E_corr = 0.631 − (+2)(−0.168) = +0.967 eV.

E_defect − E_perfect = −976.2684 − (−958.9641) = −17.304 eV.

With the second sampling of k the same atoms gave this.

```
   1 F= -.97624975E+03 E0= -.97624975E+03  d E =-.473576E-20  mag=     5.0000
```

There the difference is −976.2497 − (−958.9397) = −17.310 eV. The error bar is √(0.006² + 0.200² + 0.018²), which is rounded to 0.20 eV.

Against the pure elements, with E_F = 0, E_f = −17.304 + (0.967) − (−6.668) + (+2)(4.807) = −0.06 ± 0.20 eV. It becomes −0.06 − (−6.72) = 6.66 eV when O-rich and −0.06 − (−0.08) = 0.02 eV when O-poor.

##### Charge +1

VASP printed this energy after each step of the relaxation, in eV, and then these last iterations.

```
   1 F= -.96686924E+03 E0= -.96686924E+03  d E =-.114323E-33  mag=     2.0262
   1 F= -.96803844E+03 E0= -.96803844E+03  d E =-.259653E-17  mag=     2.0000
   1 F= -.96775347E+03 E0= -.96775347E+03  d E =-.327657E-48  mag=     2.0000
   1 F= -.96874474E+03 E0= -.96874474E+03  d E =-.868143E-21  mag=     2.0000
   1 F= -.96846057E+03 E0= -.96846057E+03  d E =-.821585E-14  mag=     2.0000
   1 F= -.96909080E+03 E0= -.96909080E+03  d E =-.589079E-54  mag=     2.0001
   1 F= -.96879977E+03 E0= -.96879977E+03  d E =-.429119E-39  mag=     2.0001
   1 F= -.96912063E+03 E0= -.96912063E+03  d E =-.278361E-51  mag=     2.0000
   1 F= -.96907957E+03 E0= -.96907957E+03  d E =-.341530E-21  mag=     2.0000
   1 F= -.96918669E+03 E0= -.96918669E+03  d E =-.667221E-12  mag=     2.0000
   1 F= -.96919998E+03 E0= -.96919998E+03  d E =-.312683E-79  mag=     2.0000
   1 F= -.96920380E+03 E0= -.96920380E+03  d E =-.188362E-31  mag=     2.0000
   1 F= -.96920184E+03 E0= -.96920184E+03  d E =-.117743E-23  mag=     2.0000
   1 F= -.96920062E+03 E0= -.96920062E+03  d E =-.256116E-13  mag=     2.0000
   1 F= -.96920504E+03 E0= -.96920504E+03  d E =-.592007E-19  mag=     2.0000
   1 F= -.96920491E+03 E0= -.96920491E+03  d E =-.140782E-17  mag=     2.0000
   1 F= -.96921558E+03 E0= -.96921558E+03  d E =-.190745E-18  mag=     2.0000
   1 F= -.96921763E+03 E0= -.96921763E+03  d E =-.175741E-28  mag=     2.0000
   1 F= -.96921968E+03 E0= -.96921968E+03  d E =-.218201E-19  mag=     2.0000
   1 F= -.96922132E+03 E0= -.96922132E+03  d E =-.854369E-17  mag=     2.0000
   1 F= -.96922780E+03 E0= -.96922780E+03  d E =-.281439E-33  mag=     2.0000
   1 F= -.96922837E+03 E0= -.96922837E+03  d E =-.808814E-12  mag=     2.0000
   1 F= -.96923727E+03 E0= -.96923727E+03  d E =-.186017E-13  mag=     2.0000
   1 F= -.96923310E+03 E0= -.96923310E+03  d E =-.176196E-23  mag=     2.0000
   1 F= -.96924016E+03 E0= -.96924016E+03  d E =-.166185E-23  mag=     2.0000
   1 F= -.96923456E+03 E0= -.96923456E+03  d E =-.539179E-11  mag=     2.0000
   1 F= -.96924332E+03 E0= -.96924332E+03  d E =-.126849E-15  mag=     2.0000
   1 F= -.96923772E+03 E0= -.96923772E+03  d E =-.852183E-25  mag=     2.0000
   1 F= -.96924928E+03 E0= -.96924928E+03  d E =-.465441E-20  mag=     2.0000
   1 F= -.96923979E+03 E0= -.96923979E+03  d E =-.479625E-11  mag=     2.0000
   1 F= -.96925111E+03 E0= -.96925111E+03  d E =-.126439E-17  mag=     2.0000
   1 F= -.96924396E+03 E0= -.96924396E+03  d E =-.325580E-19  mag=     2.0000
   1 F= -.96925314E+03 E0= -.96925314E+03  d E =-.364896E-18  mag=     2.0000
   1 F= -.96924238E+03 E0= -.96924238E+03  d E =-.843190E-20  mag=     2.0000
   1 F= -.96925454E+03 E0= -.96925454E+03  d E =-.256060E-16  mag=     2.0000

       N       E                     dE             d eps       ncg     rms          rms(c)
...
DAV:   8    -0.969254811188E+03    0.21050E-03   -0.39833E-03  1680   0.242E-01    0.192E-01
DAV:   9    -0.969254587795E+03    0.22339E-03   -0.66149E-03  1448   0.274E-01    0.170E-01
DAV:  10    -0.969254768738E+03   -0.18094E-03   -0.24995E-03  1456   0.155E-01    0.156E-01
DAV:  11    -0.969254445517E+03    0.32322E-03   -0.82190E-04   992   0.108E-01    0.909E-02
DAV:  12    -0.969254497210E+03   -0.51693E-04   -0.21278E-03  1344   0.128E-01    0.436E-02
DAV:  13    -0.969254538038E+03   -0.40828E-04   -0.28126E-04   672   0.668E-02
   1 F= -.96925454E+03 E0= -.96925454E+03  d E =-.256060E-16  mag=     2.0000

  free  energy   TOTEN  =      -969.25453804 eV
  energy  without entropy=     -969.25453804  energy(sigma->0) =     -969.25453804
```

It has 2 electrons more than the nominal charges would give. It started from PET-OMat's structure, with the bonds round one or two ions bent to hold the extra charge, slightly shaken. In 35 steps F fell by 2.39 eV, E0 ended at −969.2545 eV, and the largest force ended at 0.045 eV/Å. The cell's moment is 2.00 μB, against 2.00 without the defect. The relaxation and the second sampling of k took 125 min of wall time on 16 CPU cores.

Its atoms are O 1 to 48, Al 49 to 65, Sc 66 to 75 and Ce 76 to 81. These are the relaxed atoms nearest to the defect, and any others that moved far, with the moments that VASP found in their spheres.

| Atom | From the defect (Å) | Offset x, y, z (Å) | Moved (Å) | Moment (μB) |
|---|---|---|---|---|
| Al65 (the defect's) | 0.00 | 0.00 0.00 0.00 |  | 0.00 |
| O41 | 1.72 | 1.69 −0.19 −0.29 | 0.33 | 0.00 |
| O44 | 1.82 | −0.95 −0.56 1.44 | 0.17 | 0.00 |
| O40 | 1.93 | −0.22 1.82 0.59 | 0.29 | 0.00 |
| Al61 | 2.33 | −1.78 1.03 1.09 | 0.41 | 0.00 |
| Al62 | 2.68 | −1.95 0.28 −1.81 | 0.17 | 0.00 |
| Al64 | 2.80 | 1.98 −1.96 −0.29 | 0.21 | 0.00 |
| Sc75 | 2.84 | −1.78 −2.21 0.05 | 0.15 | 0.00 |
| O45 | 2.85 | 0.45 −2.81 0.01 | 0.12 | 0.00 |
| O42 | 3.02 | −0.89 1.65 −2.36 | 0.07 | 0.00 |
| O38 | 3.03 | −2.88 0.89 −0.27 | 0.31 | 0.00 |
| Sc73 | 3.08 | 2.60 1.48 0.75 | 0.42 | 0.00 |
| Ce80 | 3.16 | 1.44 0.96 −2.65 | 0.25 | −0.98 |
| O37 | 3.17 | −1.66 −1.52 −2.24 | 0.52 | 0.00 |

These pairs are much closer than any of their kind in the perfect crystal: Al–Al at 2.33 Å.

VASP's levels round the last filled one were these, in eV.

```
 spin component 1
 k-point     1 :       0.2300   -0.1880   -0.3330
  band No.  band energies     occupation
    256       3.6814      1.00000
    257       4.5268      1.00000
    258       4.5649      1.00000
    259       4.6042      1.00000
    260       4.8058      1.00000
    261       6.1797      1.00000
    262       8.3479      0.00000
    263       8.3958      0.00000
    264       8.4504      0.00000
    265       8.4874      0.00000
    266       8.5665      0.00000
    267       8.6381      0.00000
 spin component 2
 k-point     1 :       0.2300   -0.1880   -0.3330
  band No.  band energies     occupation
    254       3.4002      1.00000
    255       3.5034      1.00000
    256       3.6615      1.00000
    257       4.6973      1.00000
    258       5.2182      1.00000
    259       6.1819      1.00000
    260       8.3358      0.00000
    261       8.3884      0.00000
    262       8.4459      0.00000
    263       8.4813      0.00000
    264       8.5587      0.00000
    265       8.6238      0.00000
```

The mean potential at the atoms differs from the perfect cell's so that −0.173 eV is added to each, and the perfect cell's highest filled level, 4.804 eV, is taken away. The shares are from VASP's projections on the atoms.

| Spin | Band | Level (eV) | Filling | Atoms spanned | Largest shares |
|---|---|---|---|---|---|
| up | 261 | 1.20 | 1.00 | 9.9 | Al65 20%, O37 14%, Sc75 13% |
| up | 262 | 3.37 | 0.00 | 5.1 | Sc75 41%, Sc73 10%, Sc67 7% |
| down | 258 | 0.24 | 1.00 | 1 | Ce77 99% |
| down | 259 | 1.21 | 1.00 | 9.9 | Al65 20%, O37 14%, Sc75 13% |
| down | 260 | 3.36 | 0.00 | 6.1 | Sc75 36%, Sc73 13%, Sc67 7% |

VASP's potentials at the atoms were these, in eV.

```
       1 -73.4828       2 -73.2707       3 -72.5410       4 -72.9968       5 -72.5869
       6 -73.3081       7 -73.0868       8 -72.6487       9 -73.3057      10 -72.1214
      11 -73.4836      12 -73.0097      13 -73.2564      14 -73.3677      15 -72.8959
      16 -73.2419      17 -72.4361      18 -73.0644      19 -73.1656      20 -72.7276
      21 -73.3144      22 -72.6720      23 -73.1192      24 -73.3470      25 -73.2685
      26 -73.5085      27 -72.5627      28 -73.0802      29 -72.7124      30 -73.3667
      31 -73.1896      32 -72.5732      33 -73.1290      34 -72.6810      35 -73.5374
      36 -73.2717      37 -72.7387      38 -73.0562      39 -72.9858      40 -73.6542
      41 -74.1035      42 -72.9882      43 -73.1005      44 -73.6351      45 -73.3733
      46 -72.9900      47 -73.1542      48 -73.5384      49 -76.4343      50 -76.2654
      51 -76.5239      52 -76.5305      53 -76.4370      54 -76.2626      55 -76.3938
      56 -76.1916      57 -76.1461      58 -76.6255      59 -76.5253      60 -76.5950
      61 -76.6661      62 -76.1762      63 -76.4069      64 -76.6731      65 -76.5908
      66 -48.9961      67 -49.1058      68 -49.5759      69 -49.2731      70 -49.8356
      71 -49.0664      72 -49.0263      73 -50.0584      74 -48.9072      75 -49.8580
      76 -82.2724      77 -81.7254      78 -82.5466      79 -82.4711      80 -82.2681
      81 -82.5081
```

The point-charge model gives +0.158 eV for the images. Beyond 5.09 Å the 37 far atoms' potentials differ from the model's by −0.181 V, with a scatter of 0.127 V. So E_corr = 0.158 − (+1)(−0.181) = +0.339 eV.

E_defect − E_perfect = −969.2545 − (−958.9641) = −10.290 eV.

With the second sampling of k the same atoms gave this.

```
   1 F= -.96893079E+03 E0= -.96893079E+03  d E =-.955962E-28  mag=     2.0000
```

There the difference is −968.9308 − (−958.9397) = −9.991 eV. The error bar is √(0.299² + 0.127² + 0.003²), which is rounded to 0.33 eV.

Against the pure elements, with E_F = 0, E_f = −10.290 + (0.339) − (−6.668) + (+1)(4.807) = 1.52 ± 0.33 eV. It becomes 1.52 − (−6.72) = 8.24 eV when O-rich and 1.52 − (−0.08) = 1.60 eV when O-poor.

##### Its transition levels

Its lowest states cross where E_F = (1.52 − (−2.35))/2 = 1.94 eV, from +3 to +1.

#### The Al-on-Ce antisite, on site Ce2

##### Charge +1

VASP printed this energy after each step of the relaxation, in eV, and then these last iterations.

```
   1 F= -.93470863E+03 E0= -.93470863E+03  d E =-.311611E-20  mag=     2.0000
   1 F= -.93797825E+03 E0= -.93797825E+03  d E =-.937978E+03  mag=     2.0000
   2 F= -.93892115E+03 E0= -.93892115E+03  d E =-.938921E+03  mag=     2.0000
   3 F= -.93850266E+03 E0= -.93850266E+03  d E =-.938503E+03  mag=     2.0000
   4 F= -.93918403E+03 E0= -.93918403E+03  d E =-.939184E+03  mag=     2.0000
   5 F= -.93885131E+03 E0= -.93885131E+03  d E =-.938851E+03  mag=     2.0000
   6 F= -.93928477E+03 E0= -.93928477E+03  d E =-.939285E+03  mag=     2.0000
   7 F= -.93899086E+03 E0= -.93899086E+03  d E =-.938991E+03  mag=     2.0000
   8 F= -.93928602E+03 E0= -.93928602E+03  d E =-.939286E+03  mag=     2.0000
   9 F= -.93925352E+03 E0= -.93925352E+03  d E =-.939254E+03  mag=     2.0000
  10 F= -.93931743E+03 E0= -.93931743E+03  d E =-.939317E+03  mag=     2.0000
  11 F= -.93931266E+03 E0= -.93931266E+03  d E =-.939313E+03  mag=     2.0000
  12 F= -.93930807E+03 E0= -.93930807E+03  d E =-.939308E+03  mag=     2.0000
  13 F= -.93930970E+03 E0= -.93930970E+03  d E =-.939310E+03  mag=     2.0000
  14 F= -.93930695E+03 E0= -.93930695E+03  d E =-.939307E+03  mag=     2.0000
  15 F= -.93929732E+03 E0= -.93929732E+03  d E =-.939297E+03  mag=     2.0000
  16 F= -.93930755E+03 E0= -.93930755E+03  d E =-.939308E+03  mag=     2.0000
  17 F= -.93929138E+03 E0= -.93929138E+03  d E =-.939291E+03  mag=     2.0000
   1 F= -.93929396E+03 E0= -.93929396E+03  d E =-.245441E-28  mag=     2.0000
   1 F= -.93932032E+03 E0= -.93932032E+03  d E =-.536865E-41  mag=     2.0000

       N       E                     dE             d eps       ncg     rms          rms(c)
DAV:   1    -0.939320282667E+03   -0.93932E+03   -0.76157E-04   720   0.959E-02    0.240E-02
DAV:   2    -0.939320305397E+03   -0.22730E-04   -0.22109E-04   630   0.787E-02    0.191E-02
DAV:   3    -0.939320317384E+03   -0.11987E-04   -0.12081E-04   630   0.458E-02
   1 F= -.93932032E+03 E0= -.93932032E+03  d E =-.536865E-41  mag=     2.0000

  free  energy   TOTEN  =      -939.32031738 eV
  energy  without entropy=     -939.32031738  energy(sigma->0) =     -939.32031738
```

It has 1 hole more than the nominal charges would give. It started from the perfect crystal's positions, with the bonds round one or two ions bent to hold the extra charge, slightly shaken. In 20 steps F fell by 4.61 eV, E0 ended at −939.3203 eV, and the largest force ended at 0.354 eV/Å. The cell's moment is 2.00 μB, against 2.00 without the defect. The relaxation and the second sampling of k took 78 min of wall time on 60 CPU cores.

Its atoms are O 1 to 48, Al 49 to 65, Sc 66 to 75 and Ce 76 to 80. These are the relaxed atoms nearest to the defect, and any others that moved far, with the moments that VASP found in their spheres.

| Atom | From the defect (Å) | Offset x, y, z (Å) | Moved (Å) | Moment (μB) |
|---|---|---|---|---|
| Al65 (the defect's) | 0.00 | 0.00 0.00 0.00 | 0.05 | 0.00 |
| O41 | 1.91 | 0.06 −0.94 1.67 | 0.48 | 0.00 |
| O34 | 1.91 | 1.83 −0.44 −0.36 | 0.40 | 0.00 |
| O42 | 1.96 | −1.84 0.61 0.25 | 0.43 | 0.00 |
| O31 | 1.99 | 0.49 1.58 1.10 | 0.44 | 0.00 |
| O28 | 1.99 | −0.45 −1.59 −1.11 | 0.37 | 0.00 |
| O9 | 2.10 | −0.18 0.98 −1.85 | 0.35 | 0.00 |
| Sc73 | 3.15 | 0.81 0.53 3.00 | 0.27 | 0.00 |
| Sc72 | 3.21 | −1.58 2.45 1.34 | 0.11 | 0.00 |
| Al62 | 3.31 | −3.21 −0.47 0.67 | 0.11 | 0.00 |
| Ce79 | 3.31 | 1.75 −2.48 −1.33 | 0.21 | 0.00 |
| Sc66 | 3.32 | −0.73 −0.59 −3.18 | 0.08 | 0.00 |
| Al57 | 3.35 | −1.66 −2.83 −0.69 | 0.12 | 0.00 |
| Al54 | 3.37 | 3.28 −0.38 0.67 | 0.17 | 0.00 |

VASP's levels round the last filled one were these, in eV.

```
 spin component 1
 k-point     1 :       0.2300   -0.1880   -0.3330
  band No.  band energies     occupation
    250       3.0277      1.00000
    251       3.0868      1.00000
    252       3.1727      1.00000
    253       4.0942      1.00000
    254       4.1984      1.00000
    255       4.3509      1.00000
    256       5.1660      0.00000
    257       5.2158      0.00000
    258       5.2615      0.00000
    259       5.2936      0.00000
    260       5.3075      0.00000
    261       5.3896      0.00000
 spin component 2
 k-point     1 :       0.2300   -0.1880   -0.3330
  band No.  band energies     occupation
    248       2.9059      1.00000
    249       2.9662      1.00000
    250       3.0279      1.00000
    251       3.0901      1.00000
    252       3.1746      1.00000
    253       4.5762      1.00000
    254       5.1627      0.00000
    255       5.2168      0.00000
    256       5.2615      0.00000
    257       5.2939      0.00000
    258       5.3084      0.00000
    259       5.3913      0.00000
```

The mean potential at the atoms differs from the perfect cell's so that +0.257 eV is added to each, and the perfect cell's highest filled level, 4.804 eV, is taken away. The shares are from VASP's projections on the atoms.

| Spin | Band | Level (eV) | Filling | Atoms spanned | Largest shares |
|---|---|---|---|---|---|
| up | 255 | −0.20 | 1.00 | 1.1 | Ce80 97% |
| up | 256 | 0.62 | 0.00 | 1 | Ce79 98% |
| up | 257 | 0.67 | 0.00 | 1 | Ce79 98% |
| up | 258 | 0.71 | 0.00 | 1.1 | Ce79 95% |
| up | 259 | 0.75 | 0.00 | 1.1 | Ce79 95% |
| up | 260 | 0.76 | 0.00 | 1 | Ce79 98% |
| up | 261 | 0.84 | 0.00 | 1 | Ce79 98% |
| down | 253 | 0.03 | 1.00 | 1 | Ce77 100% |
| down | 254 | 0.62 | 0.00 | 1 | Ce79 98% |
| down | 255 | 0.67 | 0.00 | 1 | Ce79 98% |
| down | 256 | 0.71 | 0.00 | 1.1 | Ce79 95% |
| down | 257 | 0.75 | 0.00 | 1.1 | Ce79 95% |
| down | 258 | 0.76 | 0.00 | 1 | Ce79 98% |
| down | 259 | 0.84 | 0.00 | 1 | Ce79 98% |

VASP's potentials at the atoms were these, in eV.

```
       1 -73.2917       2 -73.7348       3 -73.0138       4 -73.3222       5 -72.8227
       6 -73.8135       7 -73.4511       8 -73.0729       9 -73.5473      10 -72.7563
      11 -73.7322      12 -73.3235      13 -73.7771      14 -73.5442      15 -73.2344
      16 -73.4196      17 -72.9617      18 -73.4100      19 -74.0023      20 -73.1811
      21 -73.7310      22 -73.0573      23 -73.4513      24 -73.6586      25 -73.4102
      26 -73.9111      27 -72.8963      28 -73.9759      29 -73.6944      30 -73.5874
      31 -73.6938      32 -72.9417      33 -73.5149      34 -73.6633      35 -73.6099
      36 -73.8626      37 -73.5921      38 -73.3418      39 -73.1017      40 -73.6404
      41 -73.0138      42 -73.5201      43 -73.3676      44 -73.0262      45 -73.4619
      46 -73.2624      47 -73.4396      48 -73.6175      49 -76.8775      50 -76.8004
      51 -76.8627      52 -76.8310      53 -76.6688      54 -76.9545      55 -76.8112
      56 -76.5741      57 -76.9638      58 -76.8832      59 -76.8033      60 -77.0685
      61 -76.5922      62 -76.5734      63 -76.7434      64 -76.7982      65 -77.6223
      66 -49.7965      67 -49.4047      68 -50.3842      69 -49.7830      70 -50.6241
      71 -49.4513      72 -49.7631      73 -50.4306      74 -49.3977      75 -50.1495
      76 -82.8476      77 -82.3764      78 -82.9631      79 -87.6264      80 -82.6931
```

Ce79, 3.3 Å away, lies 4.7 V from the far atoms' median, and its moment has gone from 0.98 to 0.00 μB, so it holds a carrier. So the alignment leaves out O26.

The point-charge model gives +0.158 eV for the images. Beyond 5.09 Å the 30 remaining far atoms' potentials differ from the model's by +0.227 V, with a scatter of 0.123 V. So E_corr = 0.158 − (+1)(0.227) = −0.070 eV.

E_defect − E_perfect = −939.3203 − (−958.9641) = 19.644 eV.

With the second sampling of k the same atoms gave this.

```
   1 F= -.93928317E+03 E0= -.93928317E+03  d E =-.447346E-36  mag=     2.0000
```

There the difference is −939.2832 − (−958.9397) = 19.657 eV. The error bar is √(0.013² + 0.123² + 0.006²), which is rounded to 0.13 eV.

Against the pure elements, with E_F = 0, E_f = 19.644 + (−0.070) + (−28.928) − (−6.668) + (+1)(4.807) = 2.12 ± 0.13 eV. It becomes 2.12 + (−9.11) − (−6.72) = −0.27 eV when O-rich and 2.12 + (−2.47) − (−0.08) = −0.27 eV when O-poor.

##### Charge 0

VASP printed this energy after each step of the relaxation, in eV, and then these last iterations.

```
   1 F= -.93471837E+03 E0= -.93471837E+03  d E =-.199045E-19  mag=     3.0000
   1 F= -.93447908E+03 E0= -.93447908E+03  d E =-.934479E+03  mag=     3.0000
   2 F= -.93499649E+03 E0= -.93499649E+03  d E =-.934996E+03  mag=     3.0000
   3 F= -.93477359E+03 E0= -.93477359E+03  d E =-.934774E+03  mag=     3.0000
   4 F= -.93505065E+03 E0= -.93505065E+03  d E =-.935051E+03  mag=     3.0000
   5 F= -.93503377E+03 E0= -.93503377E+03  d E =-.935034E+03  mag=     3.0000
   6 F= -.93505524E+03 E0= -.93505524E+03  d E =-.935055E+03  mag=     3.0000
   7 F= -.93502820E+03 E0= -.93502820E+03  d E =-.935028E+03  mag=     3.0000
   8 F= -.93508451E+03 E0= -.93508451E+03  d E =-.935085E+03  mag=     3.0000
   9 F= -.93506110E+03 E0= -.93506110E+03  d E =-.935061E+03  mag=     3.0000
  10 F= -.93508453E+03 E0= -.93508453E+03  d E =-.935085E+03  mag=     3.0000
  11 F= -.93508034E+03 E0= -.93508034E+03  d E =-.935080E+03  mag=     3.0000
  12 F= -.93508468E+03 E0= -.93508468E+03  d E =-.935085E+03  mag=     3.0000
  13 F= -.93508042E+03 E0= -.93508042E+03  d E =-.935080E+03  mag=     3.0000
  14 F= -.93508761E+03 E0= -.93508761E+03  d E =-.935088E+03  mag=     3.0000
  15 F= -.93508420E+03 E0= -.93508420E+03  d E =-.935084E+03  mag=     3.0000
   1 F= -.93508449E+03 E0= -.93508449E+03  d E =-.316711E-21  mag=     3.0000

       N       E                     dE             d eps       ncg     rms          rms(c)
DAV:   1    -0.935084482529E+03   -0.93508E+03   -0.61325E-05   640   0.223E-02    0.160E-02
DAV:   2    -0.935084483925E+03   -0.13955E-05   -0.13872E-05   632   0.214E-02    0.583E-03
DAV:   3    -0.935084485029E+03   -0.11039E-05   -0.88209E-06   608   0.117E-02    0.120E-02
DAV:   4    -0.935084485257E+03   -0.22792E-06   -0.68485E-06   584   0.144E-02
   1 F= -.93508449E+03 E0= -.93508449E+03  d E =-.316711E-21  mag=     3.0000

  free  energy   TOTEN  =      -935.08448526 eV
  energy  without entropy=     -935.08448526  energy(sigma->0) =     -935.08448526
```

At this charge every ion could keep its nominal one. It started from PET-OMat's structure, slightly shaken. In 17 steps F fell by 0.37 eV, E0 ended at −935.0845 eV, and the largest force ended at 0.229 eV/Å. The cell's moment is 3.00 μB, against 2.00 without the defect. The relaxation and the second sampling of k took 108 min of wall time on 16 CPU cores.

Its atoms are O 1 to 48, Al 49 to 65, Sc 66 to 75 and Ce 76 to 80. These are the relaxed atoms nearest to the defect, and any others that moved far, with the moments that VASP found in their spheres.

| Atom | From the defect (Å) | Offset x, y, z (Å) | Moved (Å) | Moment (μB) |
|---|---|---|---|---|
| Al65 (the defect's) | 0.00 | 0.00 0.00 0.00 | 0.03 | 0.00 |
| O34 | 1.87 | 1.80 −0.34 −0.34 | 0.45 | 0.00 |
| O41 | 1.92 | 0.05 −0.95 1.67 | 0.47 | 0.00 |
| O28 | 1.96 | −0.50 −1.53 −1.11 | 0.41 | 0.00 |
| O42 | 1.97 | −1.86 0.61 0.24 | 0.42 | 0.00 |
| O31 | 2.02 | 0.49 1.60 1.12 | 0.40 | 0.00 |
| O9 | 2.15 | −0.21 1.01 −1.89 | 0.30 | 0.00 |
| Sc73 | 3.14 | 0.80 0.50 2.99 | 0.27 | 0.00 |
| Sc72 | 3.18 | −1.56 2.42 1.35 | 0.12 | 0.00 |
| Al62 | 3.31 | −3.21 −0.48 0.66 | 0.12 | 0.00 |
| Sc66 | 3.32 | −0.73 −0.59 −3.18 | 0.10 | 0.00 |
| Al57 | 3.34 | −1.65 −2.81 −0.72 | 0.13 | 0.00 |
| Al54 | 3.34 | 3.26 −0.36 0.65 | 0.19 | 0.00 |
| Ce79 | 3.37 | 1.79 −2.52 −1.35 | 0.17 | 0.98 |

VASP's levels round the last filled one were these, in eV.

```
 spin component 1
 k-point     1 :       0.2300   -0.1880   -0.3330
  band No.  band energies     occupation
    251       3.0669      1.00000
    252       3.1430      1.00000
    253       4.0742      1.00000
    254       4.1344      1.00000
    255       4.1561      1.00000
    256       4.1830      1.00000
    257       7.8932      0.00000
    258       7.9631      0.00000
    259       8.0212      0.00000
    260       8.0887      0.00000
    261       8.1432      0.00000
    262       8.1851      0.00000
 spin component 2
 k-point     1 :       0.2300   -0.1880   -0.3330
  band No.  band energies     occupation
    248       2.8855      1.00000
    249       2.9622      1.00000
    250       3.0438      1.00000
    251       3.0698      1.00000
    252       3.1489      1.00000
    253       4.4951      1.00000
    254       7.8958      0.00000
    255       7.9640      0.00000
    256       8.0204      0.00000
    257       8.0887      0.00000
    258       8.1392      0.00000
    259       8.1858      0.00000
```

The mean potential at the atoms differs from the perfect cell's so that +0.186 eV is added to each, and the perfect cell's highest filled level, 4.804 eV, is taken away. The shares are from VASP's projections on the atoms.

| Spin | Band | Level (eV) | Filling | Atoms spanned | Largest shares |
|---|---|---|---|---|---|
| up | 256 | −0.44 | 1.00 | 1.2 | Ce79 89%, Ce80 7% |
| up | 257 | 3.27 | 0.00 | 2.6 | Sc70 60%, Sc66 7%, Sc73 7% |
| down | 253 | −0.12 | 1.00 | 1 | Ce77 100% |
| down | 254 | 3.28 | 0.00 | 2.6 | Sc70 61%, Sc66 7%, Sc73 7% |

E_defect − E_perfect = −935.0845 − (−958.9641) = 23.880 eV.

With the second sampling of k the same atoms gave this.

```
   1 F= -.93504580E+03 E0= -.93504580E+03  d E =-.191585E-16  mag=     3.0000
```

There the difference is −935.0458 − (−958.9397) = 23.894 eV. The error bar is √(0.014² + 0.009²), which is rounded to 0.02 eV.

Against the pure elements, with E_F = 0, E_f = 23.880 + (−28.928) − (−6.668) = 1.62 ± 0.02 eV. It becomes 1.62 + (−9.11) − (−6.72) = −0.78 eV when O-rich and 1.62 + (−2.47) − (−0.08) = −0.78 eV when O-poor.

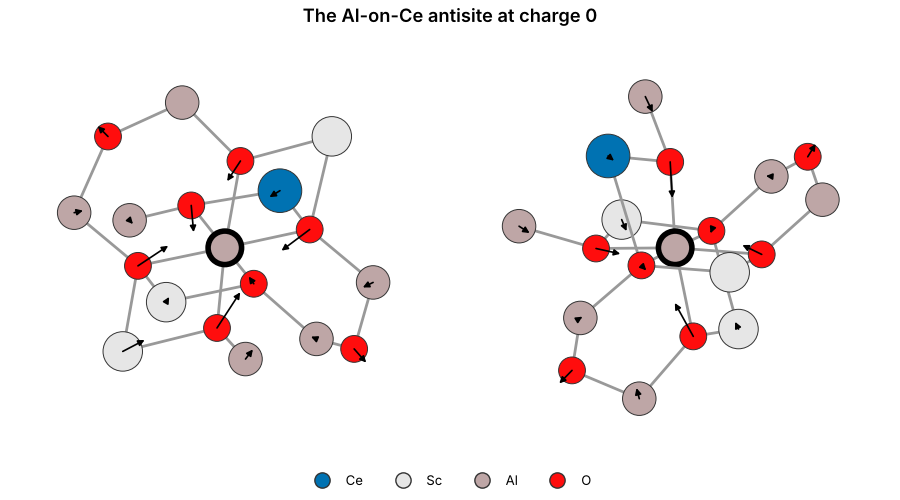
The relaxed atoms within 3.5 Å of the Al-on-Ce antisite at charge 0, in two views. The defect's own atom has a thick black ring. An arrow starts at an atom's new place and shows the move that brought it there, 2 times enlarged, where that is over 0.1 Å.

##### Charge −1

VASP printed this energy after each step of the relaxation, in eV, and then these last iterations.

```
   1 F= -.92268947E+03 E0= -.92268947E+03  d E =-.192085E-11  mag=     4.0000
   1 F= -.92450374E+03 E0= -.92450374E+03  d E =-.924504E+03  mag=     4.0000
   2 F= -.92583942E+03 E0= -.92583851E+03  d E =-.925839E+03  mag=     4.0000
   3 F= -.92566664E+03 E0= -.92566360E+03  d E =-.925667E+03  mag=     4.0000
   4 F= -.92634107E+03 E0= -.92633986E+03  d E =-.926341E+03  mag=     4.0000
   5 F= -.92648893E+03 E0= -.92648893E+03  d E =-.926489E+03  mag=     4.0000
   6 F= -.92668010E+03 E0= -.92668010E+03  d E =-.926680E+03  mag=     4.0000
   7 F= -.92653827E+03 E0= -.92653818E+03  d E =-.926538E+03  mag=     4.0000
   8 F= -.92700457E+03 E0= -.92700457E+03  d E =-.927005E+03  mag=     4.0000
   9 F= -.92682617E+03 E0= -.92682617E+03  d E =-.926826E+03  mag=     4.0000
  10 F= -.92711359E+03 E0= -.92711359E+03  d E =-.927114E+03  mag=     4.0000
  11 F= -.92700589E+03 E0= -.92700589E+03  d E =-.927006E+03  mag=     4.0000
  12 F= -.92715740E+03 E0= -.92715740E+03  d E =-.927157E+03  mag=     4.0000
  13 F= -.92710667E+03 E0= -.92710667E+03  d E =-.927107E+03  mag=     4.0000
  14 F= -.92718400E+03 E0= -.92718400E+03  d E =-.927184E+03  mag=     4.0000
  15 F= -.92717617E+03 E0= -.92717617E+03  d E =-.927176E+03  mag=     4.0000
  16 F= -.92719588E+03 E0= -.92719588E+03  d E =-.927196E+03  mag=     4.0000
  17 F= -.92718120E+03 E0= -.92718120E+03  d E =-.927181E+03  mag=     4.0000
  18 F= -.92719636E+03 E0= -.92719636E+03  d E =-.927196E+03  mag=     4.0000
  19 F= -.92718452E+03 E0= -.92718452E+03  d E =-.927185E+03  mag=     4.0000
  20 F= -.92719876E+03 E0= -.92719876E+03  d E =-.927199E+03  mag=     4.0000
  21 F= -.92718424E+03 E0= -.92718424E+03  d E =-.927184E+03  mag=     4.0000
  22 F= -.92720370E+03 E0= -.92720370E+03  d E =-.927204E+03  mag=     4.0000
  23 F= -.92718397E+03 E0= -.92718397E+03  d E =-.927184E+03  mag=     4.0000
  24 F= -.92720222E+03 E0= -.92720222E+03  d E =-.927202E+03  mag=     4.0000
  25 F= -.92718270E+03 E0= -.92718270E+03  d E =-.927183E+03  mag=     4.0000
  26 F= -.92720720E+03 E0= -.92720720E+03  d E =-.927207E+03  mag=     4.0000
  27 F= -.92719325E+03 E0= -.92719325E+03  d E =-.927193E+03  mag=     4.0000
  28 F= -.92720920E+03 E0= -.92720920E+03  d E =-.927209E+03  mag=     4.0000
  29 F= -.92720071E+03 E0= -.92720071E+03  d E =-.927201E+03  mag=     4.0000
   1 F= -.92720103E+03 E0= -.92720103E+03  d E =-.203786E-06  mag=     4.0000

       N       E                     dE             d eps       ncg     rms          rms(c)
DAV:   1    -0.927201031030E+03   -0.92720E+03   -0.16031E-04   680   0.328E-02    0.379E-02
DAV:   2    -0.927201029956E+03    0.10744E-05   -0.48537E-05   616   0.235E-02    0.109E-02
DAV:   3    -0.927201030706E+03   -0.75041E-06   -0.11476E-05   592   0.146E-02    0.114E-02
DAV:   4    -0.927201031527E+03   -0.82122E-06   -0.82374E-06   592   0.146E-02
   1 F= -.92720103E+03 E0= -.92720103E+03  d E =-.203786E-06  mag=     4.0000

  free  energy   TOTEN  =      -927.20103153 eV
  energy  without entropy=     -927.20103132  energy(sigma->0) =     -927.20103143
```

It started from the perfect crystal's positions, with the bonds round one or two ions bent to hold the extra charge, slightly shaken. In 31 steps F fell by 4.51 eV, E0 ended at −927.2010 eV, and the largest force ended at 0.190 eV/Å. The cell's moment is 4.00 μB, against 2.00 without the defect. The relaxation and the second sampling of k took 164 min of wall time on 16 CPU cores.

Its atoms are O 1 to 48, Al 49 to 65, Sc 66 to 75 and Ce 76 to 80. These are the relaxed atoms nearest to the defect, and any others that moved far, with the moments that VASP found in their spheres.

| Atom | From the defect (Å) | Offset x, y, z (Å) | Moved (Å) | Moment (μB) |
|---|---|---|---|---|
| Al65 (the defect's) | 0.00 | 0.00 0.00 0.00 | 0.04 | 0.00 |
| O34 | 1.87 | 1.81 −0.34 −0.33 | 0.44 | 0.00 |
| O41 | 1.92 | 0.04 −0.96 1.66 | 0.49 | 0.00 |
| O28 | 1.96 | −0.50 −1.55 −1.10 | 0.41 | 0.00 |
| O42 | 1.96 | −1.86 0.59 0.24 | 0.43 | 0.00 |
| O31 | 2.01 | 0.49 1.59 1.14 | 0.40 | 0.00 |
| O9 | 2.10 | −0.20 0.99 −1.84 | 0.34 | 0.00 |
| Sc73 | 3.14 | 0.79 0.48 3.00 | 0.28 | 0.03 |
| Sc72 | 3.19 | −1.57 2.42 1.36 | 0.11 | 0.04 |
| Al62 | 3.31 | −3.20 −0.50 0.66 | 0.12 | 0.00 |
| Sc66 | 3.32 | −0.73 −0.61 −3.18 | 0.08 | 0.07 |
| Al54 | 3.35 | 3.26 −0.37 0.65 | 0.18 | 0.00 |
| Al57 | 3.35 | −1.65 −2.83 −0.71 | 0.12 | 0.00 |
| Ce79 | 3.36 | 1.79 −2.52 −1.32 | 0.19 | 0.99 |
| O13 | 4.47 | 3.97 −2.01 0.37 | 0.32 | 0.00 |
| Sc70 | 5.60 | 3.79 −3.07 2.76 | 0.06 | 0.32 |

VASP's levels round the last filled one were these, in eV.

```
 spin component 1
 k-point     1 :       0.2300   -0.1880   -0.3330
  band No.  band energies     occupation
    252       3.1428      1.00000
    253       4.0457      1.00000
    254       4.0526      1.00000
    255       4.1282      1.00000
    256       4.1635      1.00000
    257       7.8629      1.00000
    258       7.9951      0.00000
    259       8.0577      0.00000
    260       8.1343      0.00000
    261       8.2071      0.00000
    262       8.2389      0.00000
    263       8.3055      0.00000
 spin component 2
 k-point     1 :       0.2300   -0.1880   -0.3330
  band No.  band energies     occupation
    248       2.8752      1.00000
    249       2.9800      1.00000
    250       3.0340      1.00000
    251       3.0871      1.00000
    252       3.1464      1.00000
    253       4.4800      1.00000
    254       8.0481      0.00000
    255       8.1172      0.00000
    256       8.1813      0.00000
    257       8.2631      0.00000
    258       8.2966      0.00000
    259       8.3675      0.00000
```

The mean potential at the atoms differs from the perfect cell's so that +0.158 eV is added to each, and the perfect cell's highest filled level, 4.804 eV, is taken away. The shares are from VASP's projections on the atoms.

| Spin | Band | Level (eV) | Filling | Atoms spanned | Largest shares |
|---|---|---|---|---|---|
| up | 257 | 3.22 | 1.00 | 5.5 | Sc70 37%, Sc68 15%, Sc66 8% |
| up | 258 | 3.35 | 0.00 | 8.7 | Sc70 25%, Sc73 13%, Sc68 10% |
| down | 253 | −0.17 | 1.00 | 1 | Ce77 100% |
| down | 254 | 3.40 | 0.00 | 6.4 | Sc73 32%, Sc75 15%, Sc67 11% |

The orbital that holds the electron, or part of it, spans 5.5 atoms and lies near the conduction band's edge, so the electron has gone to the band. From this start the defect doesn't localise that carrier, so this isn't counted as a charge state of its own. The carrier is taken as free, which leaves out any weaker binding.

##### Its transition levels

Of these states, that at 0 is lowest for every Fermi level in the gap.

#### The Al-on-Sc antisite, on site Sc4

##### Charge +1

VASP printed this energy after each step of the relaxation, in eV, and then these last iterations.

```
   1 F= -.95629709E+03 E0= -.95629709E+03  d E =-.953683E-24  mag=     1.0000
   1 F= -.95700252E+03 E0= -.95700252E+03  d E =-.957003E+03  mag=     1.0000
   2 F= -.95675655E+03 E0= -.95675655E+03  d E =-.956757E+03  mag=     1.0000
   3 F= -.95740469E+03 E0= -.95740469E+03  d E =-.957405E+03  mag=     1.0000
   4 F= -.95717364E+03 E0= -.95717364E+03  d E =-.957174E+03  mag=     1.0000
   5 F= -.95753682E+03 E0= -.95753682E+03  d E =-.957537E+03  mag=     1.0000
   6 F= -.95735147E+03 E0= -.95735147E+03  d E =-.957351E+03  mag=     1.0000
   7 F= -.95754716E+03 E0= -.95754716E+03  d E =-.957547E+03  mag=     1.0000
   8 F= -.95746950E+03 E0= -.95746950E+03  d E =-.957470E+03  mag=     1.0000
   9 F= -.95757322E+03 E0= -.95757322E+03  d E =-.957573E+03  mag=     1.0000
  10 F= -.95752471E+03 E0= -.95752471E+03  d E =-.957525E+03  mag=     1.0000
  11 F= -.95758332E+03 E0= -.95758332E+03  d E =-.957583E+03  mag=     1.0000
  12 F= -.95755316E+03 E0= -.95755316E+03  d E =-.957553E+03  mag=     1.0000
  13 F= -.95758471E+03 E0= -.95758471E+03  d E =-.957585E+03  mag=     1.0000
  14 F= -.95757308E+03 E0= -.95757308E+03  d E =-.957573E+03  mag=     1.0000
  15 F= -.95758766E+03 E0= -.95758766E+03  d E =-.957588E+03  mag=     1.0000
  16 F= -.95756109E+03 E0= -.95756109E+03  d E =-.957561E+03  mag=     1.0000
  17 F= -.95758696E+03 E0= -.95758696E+03  d E =-.957587E+03  mag=     1.0000
  18 F= -.95757648E+03 E0= -.95757648E+03  d E =-.957576E+03  mag=     1.0000
   1 F= -.95757788E+03 E0= -.95757788E+03  d E =-.539381E-42  mag=     1.0000

       N       E                     dE             d eps       ncg     rms          rms(c)
DAV:   1    -0.957577868595E+03   -0.95758E+03   -0.23636E-04   645   0.503E-02    0.191E-02
DAV:   2    -0.957577873279E+03   -0.46841E-05   -0.48391E-05   630   0.340E-02    0.129E-02
DAV:   3    -0.957577876122E+03   -0.28424E-05   -0.28139E-05   630   0.222E-02
   1 F= -.95757788E+03 E0= -.95757788E+03  d E =-.539381E-42  mag=     1.0000

  free  energy   TOTEN  =      -957.57787612 eV
  energy  without entropy=     -957.57787612  energy(sigma->0) =     -957.57787612
```

It has 1 hole more than the nominal charges would give. It started from the perfect crystal's positions, with the bonds round one or two ions bent to hold the extra charge, slightly shaken. In 20 steps F fell by 1.28 eV, E0 ended at −957.5779 eV, and the largest force ended at 0.409 eV/Å. The cell's moment is 1.00 μB, against 2.00 without the defect. The relaxation and the second sampling of k took 80 min of wall time on 60 CPU cores.

Its atoms are O 1 to 48, Al 49 to 65, Sc 66 to 74 and Ce 75 to 80. These are the relaxed atoms nearest to the defect, and any others that moved far, with the moments that VASP found in their spheres.

| Atom | From the defect (Å) | Offset x, y, z (Å) | Moved (Å) | Moment (μB) |
|---|---|---|---|---|
| Al65 (the defect's) | 0.00 | 0.00 0.00 0.00 | 0.03 | 0.00 |
| O22 | 1.88 | 1.82 −0.45 −0.15 | 0.16 | 0.00 |
| O5 | 1.92 | −0.08 −1.03 1.61 | 0.13 | 0.00 |
| O16 | 1.94 | −0.44 −1.58 −1.03 | 0.18 | 0.00 |
| O45 | 1.97 | −0.17 1.13 −1.61 | 0.20 | 0.00 |
| O43 | 2.00 | 0.49 1.58 1.12 | 0.14 | 0.00 |
| O30 | 2.05 | −1.93 0.65 0.18 | 0.18 | 0.00 |
| Sc67 | 3.04 | −0.73 −0.45 −2.92 | 0.05 | 0.00 |
| Sc68 | 3.14 | 1.81 −2.32 −1.10 | 0.08 | 0.00 |
| Sc71 | 3.17 | −1.60 2.37 1.37 | 0.03 | 0.00 |
| Al64 | 3.27 | 1.14 2.27 −2.06 | 0.06 | 0.00 |
| Ce75 | 3.27 | 0.85 0.28 3.15 | 0.16 | 0.00 |
| Al58 | 3.34 | −3.24 −0.44 0.69 | 0.05 | 0.00 |
| Al53 | 3.37 | −1.71 −2.81 −0.74 | 0.07 | 0.00 |

VASP's levels round the last filled one were these, in eV.

```
 spin component 1
 k-point     1 :       0.2300   -0.1880   -0.3330
  band No.  band energies     occupation
    250       3.2291      1.00000
    251       3.2683      1.00000
    252       3.3552      1.00000
    253       4.0980      1.00000
    254       4.3666      1.00000
    255       4.4434      1.00000
    256       5.5306      0.00000
    257       5.5632      0.00000
    258       5.6093      0.00000
    259       5.6207      0.00000
    260       5.6463      0.00000
    261       5.7407      0.00000
 spin component 2
 k-point     1 :       0.2300   -0.1880   -0.3330
  band No.  band energies     occupation
    249       3.2051      1.00000
    250       3.2223      1.00000
    251       3.2630      1.00000
    252       3.3547      1.00000
    253       4.5803      1.00000
    254       4.8158      1.00000
    255       5.5276      0.00000
    256       5.5618      0.00000
    257       5.6109      0.00000
    258       5.6181      0.00000
    259       5.6467      0.00000
    260       5.7414      0.00000
```

The mean potential at the atoms differs from the perfect cell's so that +0.065 eV is added to each, and the perfect cell's highest filled level, 4.804 eV, is taken away. The shares are from VASP's projections on the atoms.

| Spin | Band | Level (eV) | Filling | Atoms spanned | Largest shares |
|---|---|---|---|---|---|
| up | 255 | −0.30 | 1.00 | 1.1 | Ce77 97% |
| up | 256 | 0.79 | 0.00 | 1 | Ce75 98% |
| up | 257 | 0.82 | 0.00 | 1.1 | Ce75 97% |
| up | 258 | 0.87 | 0.00 | 1.1 | Ce75 96% |
| up | 259 | 0.88 | 0.00 | 1 | Ce75 98% |
| up | 260 | 0.91 | 0.00 | 1.1 | Ce75 96% |
| up | 261 | 1.00 | 0.00 | 1.1 | Ce75 96% |
| down | 254 | 0.08 | 1.00 | 1 | Ce79 99% |
| down | 255 | 0.79 | 0.00 | 1 | Ce75 98% |
| down | 256 | 0.82 | 0.00 | 1.1 | Ce75 97% |
| down | 257 | 0.87 | 0.00 | 1.1 | Ce75 96% |
| down | 258 | 0.88 | 0.00 | 1 | Ce75 98% |
| down | 259 | 0.91 | 0.00 | 1.1 | Ce75 96% |
| down | 260 | 1.00 | 0.00 | 1.1 | Ce75 96% |

VASP's potentials at the atoms were these, in eV.

```
       1 -73.1496       2 -73.9000       3 -72.6056       4 -73.8036       5 -73.5726
       6 -73.4031       7 -73.3142       8 -72.8414       9 -73.3641      10 -73.4332
      11 -73.6515      12 -73.5748      13 -73.5219      14 -73.2280      15 -72.9759
      16 -73.2493      17 -72.7586      18 -73.3662      19 -73.2294      20 -72.7931
      21 -73.3603      22 -72.8661      23 -73.2878      24 -73.6448      25 -73.3310
      26 -73.6055      27 -72.8113      28 -73.2303      29 -72.7964      30 -73.5637
      31 -73.1728      32 -72.8161      33 -73.4849      34 -72.6505      35 -73.8710
      36 -73.2094      37 -73.5722      38 -73.2385      39 -73.0699      40 -73.1305
      41 -72.6625      42 -73.3370      43 -73.5593      44 -72.9985      45 -73.4537
      46 -72.8247      47 -73.1408      48 -73.5023      49 -76.7858      50 -76.7989
      51 -76.6180      52 -77.0425      53 -76.4149      54 -76.3856      55 -76.6364
      56 -76.5463      57 -76.7557      58 -76.6234      59 -76.7872      60 -76.7061
      61 -76.4959      62 -76.6652      63 -76.6071      64 -76.3609      65 -77.2783
      66 -49.1496      67 -49.3742      68 -50.1024      69 -49.1452      70 -49.9664
      71 -49.3583      72 -49.2439      73 -50.0974      74 -50.1485      75 -87.2697
      76 -82.3843      77 -82.6081      78 -82.6559      79 -82.1367      80 -82.9832
```

Ce75, 3.3 Å away, lies 4.5 V from the far atoms' median, and its moment has gone from 0.98 to 0.00 μB, so it holds a carrier. So the alignment leaves out O12.

The point-charge model gives +0.158 eV for the images. Beyond 5.09 Å the 29 remaining far atoms' potentials differ from the model's by +0.025 V, with a scatter of 0.098 V. So E_corr = 0.158 − (+1)(0.025) = +0.133 eV.

E_defect − E_perfect = −957.5779 − (−958.9641) = 1.386 eV.

With the second sampling of k the same atoms gave this.

```
   1 F= -.95756821E+03 E0= -.95756821E+03  d E =-.712675E-35  mag=     1.0000
```

There the difference is −957.5682 − (−958.9397) = 1.372 eV. The error bar is √(0.015² + 0.098² + 0.016²), which is rounded to 0.10 eV.

Against the pure elements, with E_F = 0, E_f = 1.386 + (0.133) + (−11.084) − (−6.668) + (+1)(4.807) = 1.91 ± 0.10 eV. It becomes 1.91 + (−7.99) − (−6.72) = 0.63 eV when O-rich and 1.91 + (−1.36) − (−0.08) = 0.63 eV when O-poor.

##### Charge 0

VASP printed this energy after each step of the relaxation, in eV, and then these last iterations.

```
   1 F= -.95286672E+03 E0= -.95286672E+03  d E =-.407913E-13  mag=     2.0000
   1 F= -.95272166E+03 E0= -.95272166E+03  d E =-.952722E+03  mag=     2.0000
   2 F= -.95296460E+03 E0= -.95296460E+03  d E =-.952965E+03  mag=     2.0000
   3 F= -.95290833E+03 E0= -.95290833E+03  d E =-.952908E+03  mag=     2.0000
   4 F= -.95302262E+03 E0= -.95302262E+03  d E =-.953023E+03  mag=     2.0000
   5 F= -.95300268E+03 E0= -.95300268E+03  d E =-.953003E+03  mag=     2.0000
   6 F= -.95303004E+03 E0= -.95303004E+03  d E =-.953030E+03  mag=     2.0000
   7 F= -.95300834E+03 E0= -.95300834E+03  d E =-.953008E+03  mag=     2.0000
   8 F= -.95303203E+03 E0= -.95303203E+03  d E =-.953032E+03  mag=     2.0000
   9 F= -.95302404E+03 E0= -.95302404E+03  d E =-.953024E+03  mag=     2.0000
  10 F= -.95303189E+03 E0= -.95303189E+03  d E =-.953032E+03  mag=     2.0000
  11 F= -.95302393E+03 E0= -.95302393E+03  d E =-.953024E+03  mag=     2.0000
  12 F= -.95303472E+03 E0= -.95303472E+03  d E =-.953035E+03  mag=     2.0000
  13 F= -.95302158E+03 E0= -.95302158E+03  d E =-.953022E+03  mag=     2.0000
   1 F= -.95302213E+03 E0= -.95302213E+03  d E =-.424657E-17  mag=     2.0000

       N       E                     dE             d eps       ncg     rms          rms(c)
DAV:   1    -0.953022114321E+03   -0.95302E+03   -0.26430E-04   672   0.611E-02    0.207E-02
DAV:   2    -0.953022117709E+03   -0.33879E-05   -0.24236E-05   624   0.243E-02    0.133E-02
DAV:   3    -0.953022121164E+03   -0.34545E-05   -0.15540E-05   608   0.188E-02    0.172E-02
DAV:   4    -0.953022127244E+03   -0.60808E-05   -0.23762E-05   624   0.170E-02
   1 F= -.95302213E+03 E0= -.95302213E+03  d E =-.424657E-17  mag=     2.0000

  free  energy   TOTEN  =      -953.02212724 eV
  energy  without entropy=     -953.02212724  energy(sigma->0) =     -953.02212724
```

At this charge every ion could keep its nominal one. It started from PET-OMat's structure, slightly shaken. In 15 steps F fell by 0.16 eV, E0 ended at −953.0221 eV, and the largest force ended at 0.386 eV/Å. The cell's moment is 2.00 μB, against 2.00 without the defect. The relaxation and the second sampling of k took 133 min of wall time on 16 CPU cores.

Its atoms are O 1 to 48, Al 49 to 65, Sc 66 to 74 and Ce 75 to 80. These are the relaxed atoms nearest to the defect, and any others that moved far, with the moments that VASP found in their spheres.

| Atom | From the defect (Å) | Offset x, y, z (Å) | Moved (Å) | Moment (μB) |
|---|---|---|---|---|
| Al65 (the defect's) | 0.00 | 0.00 0.00 0.00 | 0.01 | 0.00 |
| O5 | 1.87 | −0.12 −1.04 1.55 | 0.15 | −0.01 |
| O22 | 1.89 | 1.83 −0.45 −0.17 | 0.15 | 0.00 |
| O16 | 1.96 | −0.45 −1.57 −1.07 | 0.16 | 0.00 |
| O43 | 1.97 | 0.46 1.62 1.03 | 0.15 | 0.00 |
| O45 | 2.01 | −0.17 1.14 −1.65 | 0.18 | 0.00 |
| O30 | 2.07 | −1.96 0.66 0.13 | 0.14 | 0.00 |
| Sc67 | 3.05 | −0.72 −0.45 −2.93 | 0.05 | 0.00 |
| Sc71 | 3.16 | −1.60 2.37 1.36 | 0.03 | 0.00 |
| Sc68 | 3.17 | 1.83 −2.33 −1.12 | 0.07 | 0.00 |
| Ce75 | 3.29 | 0.96 0.36 3.12 | 0.07 | 0.98 |
| Al64 | 3.30 | 1.14 2.28 −2.10 | 0.03 | 0.00 |
| Al58 | 3.34 | −3.24 −0.44 0.66 | 0.04 | 0.00 |
| Al52 | 3.37 | 0.41 −2.62 2.07 | 0.09 | 0.00 |

VASP's levels round the last filled one were these, in eV.

```
 spin component 1
 k-point     1 :       0.2300   -0.1880   -0.3330
  band No.  band energies     occupation
    251       3.2650      1.00000
    252       3.4032      1.00000
    253       4.1397      1.00000
    254       4.2788      1.00000
    255       4.3152      1.00000
    256       4.3968      1.00000
    257       8.2623      0.00000
    258       8.2919      0.00000
    259       8.3368      0.00000
    260       8.3555      0.00000
    261       8.4138      0.00000
    262       8.4800      0.00000
 spin component 2
 k-point     1 :       0.2300   -0.1880   -0.3330
  band No.  band energies     occupation
    249       3.1712      1.00000
    250       3.2372      1.00000
    251       3.2595      1.00000
    252       3.4017      1.00000
    253       4.7335      1.00000
    254       4.7677      1.00000
    255       8.2516      0.00000
    256       8.2851      0.00000
    257       8.3339      0.00000
    258       8.3533      0.00000
    259       8.4094      0.00000
    260       8.4700      0.00000
```

The mean potential at the atoms differs from the perfect cell's so that −0.005 eV is added to each, and the perfect cell's highest filled level, 4.804 eV, is taken away. The shares are from VASP's projections on the atoms.

| Spin | Band | Level (eV) | Filling | Atoms spanned | Largest shares |
|---|---|---|---|---|---|
| up | 256 | −0.41 | 1.00 | 1.1 | Ce75 97% |
| up | 257 | 3.45 | 0.00 | 6.8 | Sc74 27%, Sc73 22%, Sc70 8% |
| down | 254 | −0.04 | 1.00 | 1 | Ce76 99% |
| down | 255 | 3.44 | 0.00 | 8 | Sc73 24%, Sc74 19%, Sc72 11% |

E_defect − E_perfect = −953.0221 − (−958.9641) = 5.942 eV.

With the second sampling of k the same atoms gave this.

```
   1 F= -.95300922E+03 E0= -.95300922E+03  d E =-.532781E-13  mag=     2.0000
```

There the difference is −953.0092 − (−958.9397) = 5.931 eV. The error bar is √(0.011² + 0.019²), which is rounded to 0.02 eV.

Against the pure elements, with E_F = 0, E_f = 5.942 + (−11.084) − (−6.668) = 1.53 ± 0.02 eV. It becomes 1.53 + (−7.99) − (−6.72) = 0.25 eV when O-rich and 1.53 + (−1.36) − (−0.08) = 0.25 eV when O-poor.

##### Charge −1

VASP printed this energy after each step of the relaxation, in eV, and then these last iterations.

```
   1 F= -.94169543E+03 E0= -.94169273E+03  d E =-.540568E-02  mag=     1.0116
   1 F= -.94394625E+03 E0= -.94394612E+03  d E =-.943946E+03  mag=     0.9999
   2 F= -.94308981E+03 E0= -.94308981E+03  d E =-.943090E+03  mag=     1.0003
   3 F= -.94439832E+03 E0= -.94439831E+03  d E =-.944398E+03  mag=     0.9999
   4 F= -.94406101E+03 E0= -.94406101E+03  d E =-.944061E+03  mag=     1.0001
   5 F= -.94430354E+03 E0= -.94430354E+03  d E =-.944304E+03  mag=     1.0000
   6 F= -.94431721E+03 E0= -.94431721E+03  d E =-.944317E+03  mag=     1.0000
   7 F= -.94444602E+03 E0= -.94444602E+03  d E =-.944446E+03  mag=     1.0000
   8 F= -.94443206E+03 E0= -.94443205E+03  d E =-.944432E+03  mag=     1.0000
   9 F= -.94459965E+03 E0= -.94459965E+03  d E =-.944600E+03  mag=     1.0000
  10 F= -.94436257E+03 E0= -.94436257E+03  d E =-.944363E+03  mag=     1.0000
  11 F= -.94460570E+03 E0= -.94460570E+03  d E =-.944606E+03  mag=     1.0000
  12 F= -.94458218E+03 E0= -.94458218E+03  d E =-.944582E+03  mag=     1.0000
  13 F= -.94463524E+03 E0= -.94463524E+03  d E =-.944635E+03  mag=     1.0000
  14 F= -.94464919E+03 E0= -.94464919E+03  d E =-.944649E+03  mag=     1.0000
  15 F= -.94464690E+03 E0= -.94464690E+03  d E =-.944647E+03  mag=     1.0000
  16 F= -.94468326E+03 E0= -.94468326E+03  d E =-.944683E+03  mag=     1.0000
  17 F= -.94460219E+03 E0= -.94460219E+03  d E =-.944602E+03  mag=     1.0000
  18 F= -.94464809E+03 E0= -.94464809E+03  d E =-.944648E+03  mag=     1.0000
  19 F= -.94467546E+03 E0= -.94467546E+03  d E =-.944675E+03  mag=     1.0000
  20 F= -.94461084E+03 E0= -.94461084E+03  d E =-.944611E+03  mag=     1.0000
  21 F= -.94461423E+03 E0= -.94461423E+03  d E =-.944614E+03  mag=     1.0000
   1 F= -.94463041E+03 E0= -.94463041E+03  d E =-.111331E-06  mag=     1.0000
   1 F= -.94463402E+03 E0= -.94463402E+03  d E =-.981889E-07  mag=     1.0000
   1 F= -.94480366E+03 E0= -.94480366E+03  d E =-.120529E-06  mag=     1.0000
   1 F= -.94467549E+03 E0= -.94467549E+03  d E =-.944675E+03  mag=     1.0000
   1 F= -.94480561E+03 E0= -.94480561E+03  d E =-.113985E-06  mag=     1.0000
   1 F= -.94481729E+03 E0= -.94481729E+03  d E =-.398146E-07  mag=     1.0000
   1 F= -.94470851E+03 E0= -.94470851E+03  d E =-.944709E+03  mag=     1.0000
   2 F= -.94481681E+03 E0= -.94481681E+03  d E =-.944817E+03  mag=     1.0000
   3 F= -.94480069E+03 E0= -.94480069E+03  d E =-.944801E+03  mag=     1.0000
   4 F= -.94480922E+03 E0= -.94480922E+03  d E =-.944809E+03  mag=     1.0000
   5 F= -.94479996E+03 E0= -.94479996E+03  d E =-.944800E+03  mag=     1.0000
   6 F= -.94481678E+03 E0= -.94481678E+03  d E =-.944817E+03  mag=     1.0000
   7 F= -.94479634E+03 E0= -.94479634E+03  d E =-.944796E+03  mag=     1.0000
   8 F= -.94481735E+03 E0= -.94481735E+03  d E =-.944817E+03  mag=     1.0000
   9 F= -.94481075E+03 E0= -.94481075E+03  d E =-.944811E+03  mag=     1.0000
  10 F= -.94482078E+03 E0= -.94482078E+03  d E =-.944821E+03  mag=     1.0000
  11 F= -.94480255E+03 E0= -.94480255E+03  d E =-.944803E+03  mag=     1.0000
  12 F= -.94482182E+03 E0= -.94482182E+03  d E =-.944822E+03  mag=     1.0000
   1 F= -.94482342E+03 E0= -.94482342E+03  d E =-.566547E-07  mag=     1.0000
   1 F= -.94326172E+03 E0= -.94326103E+03  d E =-.137700E-02  mag=     1.0000
   1 F= -.94476386E+03 E0= -.94476385E+03  d E =-.315576E-05  mag=     1.0000
   1 F= -.94478302E+03 E0= -.94478302E+03  d E =-.239222E-05  mag=     1.0000

       N       E                     dE             d eps       ncg     rms          rms(c)
DAV:   1    -0.944782992414E+03   -0.94478E+03   -0.63120E-04   630   0.131E-01    0.824E-02
DAV:   2    -0.944783009260E+03   -0.16846E-04   -0.28494E-04   630   0.942E-02    0.656E-02
DAV:   3    -0.944783021155E+03   -0.11895E-04   -0.15914E-04   630   0.576E-02
   1 F= -.94478302E+03 E0= -.94478302E+03  d E =-.239222E-05  mag=     1.0000

  free  energy   TOTEN  =      -944.78302116 eV
  energy  without entropy=     -944.78301876  energy(sigma->0) =     -944.78301996
```

It started from the perfect crystal's positions, with the bonds round one or two ions bent to hold the extra charge, slightly shaken. In 44 steps F fell by 3.09 eV, E0 ended at −944.7830 eV, and the largest force ended at 0.394 eV/Å. The cell's moment is 1.00 μB, against 2.00 without the defect. The last 17 of those steps, a run of their own, and the second sampling of k took 93 min of wall time on 60 CPU cores.

Its atoms are O 1 to 48, Al 49 to 65, Sc 66 to 74 and Ce 75 to 80. These are the relaxed atoms nearest to the defect, and any others that moved far, with the moments that VASP found in their spheres.

| Atom | From the defect (Å) | Offset x, y, z (Å) | Moved (Å) | Moment (μB) |
|---|---|---|---|---|
| Al65 (the defect's) | 0.00 | 0.00 0.00 0.00 | 0.02 | 0.00 |
| O5 | 1.87 | −0.11 −1.04 1.55 | 0.15 | −0.01 |
| O22 | 1.89 | 1.83 −0.43 −0.19 | 0.16 | 0.00 |
| O16 | 1.96 | −0.45 −1.57 −1.08 | 0.17 | 0.00 |
| O43 | 1.98 | 0.48 1.62 1.03 | 0.14 | 0.00 |
| O45 | 2.01 | −0.17 1.13 −1.65 | 0.19 | 0.00 |
| O30 | 2.07 | −1.95 0.66 0.16 | 0.15 | 0.00 |
| Sc67 | 3.07 | −0.70 −0.46 −2.96 | 0.05 | −0.07 |
| Sc71 | 3.16 | −1.57 2.38 1.38 | 0.04 | −0.01 |
| Sc68 | 3.17 | 1.84 −2.32 −1.13 | 0.08 | −0.04 |
| Ce75 | 3.27 | 0.93 0.36 3.12 | 0.08 | 0.98 |
| Al64 | 3.30 | 1.15 2.27 −2.10 | 0.05 | 0.00 |
| Al58 | 3.35 | −3.25 −0.43 0.66 | 0.03 | 0.00 |
| Al52 | 3.37 | 0.41 −2.62 2.08 | 0.08 | 0.00 |

VASP's levels round the last filled one were these, in eV.

```
 spin component 1
 k-point     1 :       0.2300   -0.1880   -0.3330
  band No.  band energies     occupation
    251       3.2790      1.00000
    252       3.3364      1.00000
    253       4.1067      1.00000
    254       4.3417      1.00000
    255       4.3650      1.00000
    256       4.3821      1.00000
    257       8.3290      0.00000
    258       8.3976      0.00000
    259       8.4389      0.00000
    260       8.5041      0.00000
    261       8.5478      0.00000
    262       8.5696      0.00000
 spin component 2
 k-point     1 :       0.2300   -0.1880   -0.3330
  band No.  band energies     occupation
    250       3.2259      1.00000
    251       3.2609      1.00000
    252       3.3322      1.00000
    253       4.7715      1.00000
    254       4.8956      1.00000
    255       8.1496      0.99998
    256       8.2659      0.00002
    257       8.3171      0.00000
    258       8.3958      0.00000
    259       8.4360      0.00000
    260       8.4850      0.00000
    261       8.4888      0.00000
```

The mean potential at the atoms differs from the perfect cell's so that −0.026 eV is added to each, and the perfect cell's highest filled level, 4.804 eV, is taken away. The shares are from VASP's projections on the atoms.

| Spin | Band | Level (eV) | Filling | Atoms spanned | Largest shares |
|---|---|---|---|---|---|
| up | 256 | −0.45 | 1.00 | 1.1 | Ce75 96% |
| up | 257 | 3.50 | 0.00 | 2.9 | Sc68 47%, Sc74 35%, Sc71 4% |
| down | 255 | 3.32 | 1.00 | 9.6 | Sc72 19%, Sc73 17%, Sc74 10% |
| down | 256 | 3.44 | 0.00 | 3.4 | Sc68 42%, Sc74 34%, Sc71 4% |

The orbital that holds the electron, or part of it, spans 9.6 atoms and lies near the conduction band's edge, so the electron has gone to the band. From this start the defect doesn't localise that carrier, so this isn't counted as a charge state of its own. The carrier is taken as free, which leaves out any weaker binding.

##### Its transition levels

Of these states, that at 0 is lowest for every Fermi level in the gap.

#### The O vacancy, on site O14

##### Charge +2

VASP printed this energy after each step of the relaxation, in eV, and then these last iterations.

```
   1 F= -.95569810E+03 E0= -.95569205E+03  d E =-.121012E-01  mag=     2.0000
   1 F= -.95659315E+03 E0= -.95659015E+03  d E =-.956593E+03  mag=     2.0000
   2 F= -.95714968E+03 E0= -.95714968E+03  d E =-.957150E+03  mag=     2.0000
   3 F= -.95732468E+03 E0= -.95732468E+03  d E =-.957325E+03  mag=     2.0000
   4 F= -.95773834E+03 E0= -.95773834E+03  d E =-.957738E+03  mag=     2.0000
   5 F= -.95773482E+03 E0= -.95773482E+03  d E =-.957735E+03  mag=     2.0000
   6 F= -.95771745E+03 E0= -.95771745E+03  d E =-.957717E+03  mag=     2.0000
   7 F= -.95779559E+03 E0= -.95779559E+03  d E =-.957796E+03  mag=     2.0000
   8 F= -.95788853E+03 E0= -.95788853E+03  d E =-.957889E+03  mag=     2.0000
   9 F= -.95782559E+03 E0= -.95782559E+03  d E =-.957826E+03  mag=     2.0000
  10 F= -.95818016E+03 E0= -.95818016E+03  d E =-.958180E+03  mag=     2.0000
  11 F= -.95801508E+03 E0= -.95801508E+03  d E =-.958015E+03  mag=     2.0000
  12 F= -.95828279E+03 E0= -.95828279E+03  d E =-.958283E+03  mag=     2.0000
   1 F= -.95828929E+03 E0= -.95828929E+03  d E =-.260742E-33  mag=     2.0000
   1 F= -.95828620E+03 E0= -.95828620E+03  d E =-.301460E-33  mag=     2.0000
   1 F= -.95720863E+03 E0= -.95720863E+03  d E =-.957209E+03  mag=     2.0000
   2 F= -.95836129E+03 E0= -.95836129E+03  d E =-.958361E+03  mag=     2.0000
   3 F= -.95838298E+03 E0= -.95838298E+03  d E =-.958383E+03  mag=     2.0000
   4 F= -.95850055E+03 E0= -.95850055E+03  d E =-.958501E+03  mag=     2.0000
   5 F= -.95852623E+03 E0= -.95852623E+03  d E =-.958526E+03  mag=     2.0000
   6 F= -.95836820E+03 E0= -.95836820E+03  d E =-.958368E+03  mag=     2.0000
   7 F= -.95866008E+03 E0= -.95866008E+03  d E =-.958660E+03  mag=     2.0000
   8 F= -.95871297E+03 E0= -.95871297E+03  d E =-.958713E+03  mag=     2.0000
   9 F= -.95867018E+03 E0= -.95867018E+03  d E =-.958670E+03  mag=     2.0000
  10 F= -.95874490E+03 E0= -.95874490E+03  d E =-.958745E+03  mag=     2.0000
  11 F= -.95872596E+03 E0= -.95872596E+03  d E =-.958726E+03  mag=     2.0000
  12 F= -.95875453E+03 E0= -.95875453E+03  d E =-.958755E+03  mag=     2.0000
  13 F= -.95871347E+03 E0= -.95871347E+03  d E =-.958713E+03  mag=     2.0000
  14 F= -.95878361E+03 E0= -.95878361E+03  d E =-.958784E+03  mag=     2.0000
  15 F= -.95878639E+03 E0= -.95878639E+03  d E =-.958786E+03  mag=     2.0000
  16 F= -.95878045E+03 E0= -.95878045E+03  d E =-.958780E+03  mag=     2.0000
  17 F= -.95877542E+03 E0= -.95877542E+03  d E =-.958775E+03  mag=     2.0000
  18 F= -.95878285E+03 E0= -.95878285E+03  d E =-.958783E+03  mag=     2.0000
  19 F= -.95878393E+03 E0= -.95878393E+03  d E =-.958784E+03  mag=     2.0000
  20 F= -.95878792E+03 E0= -.95878792E+03  d E =-.958788E+03  mag=     2.0000
  21 F= -.95879301E+03 E0= -.95879301E+03  d E =-.958793E+03  mag=     2.0000
  22 F= -.95879323E+03 E0= -.95879323E+03  d E =-.958793E+03  mag=     2.0000
  23 F= -.95879563E+03 E0= -.95879563E+03  d E =-.958796E+03  mag=     2.0000
  24 F= -.95879517E+03 E0= -.95879517E+03  d E =-.958795E+03  mag=     2.0000
  25 F= -.95879727E+03 E0= -.95879727E+03  d E =-.958797E+03  mag=     2.0000
  26 F= -.95880425E+03 E0= -.95880425E+03  d E =-.958804E+03  mag=     2.0000
  27 F= -.95879634E+03 E0= -.95879634E+03  d E =-.958796E+03  mag=     2.0000
  28 F= -.95880187E+03 E0= -.95880187E+03  d E =-.958802E+03  mag=     2.0000
  29 F= -.95879040E+03 E0= -.95879040E+03  d E =-.958790E+03  mag=     2.0000
  30 F= -.95880601E+03 E0= -.95880601E+03  d E =-.958806E+03  mag=     2.0000
  31 F= -.95879144E+03 E0= -.95879144E+03  d E =-.958791E+03  mag=     2.0000
  32 F= -.95880946E+03 E0= -.95880946E+03  d E =-.958809E+03  mag=     2.0000
  33 F= -.95878774E+03 E0= -.95878774E+03  d E =-.958788E+03  mag=     2.0000
   1 F= -.95881263E+03 E0= -.95881263E+03  d E =-.183875E-21  mag=     2.0000
   1 F= -.95870505E+03 E0= -.95870505E+03  d E =-.266606E-13  mag=     2.0000
   1 F= -.95881813E+03 E0= -.95881813E+03  d E =-.569545E-14  mag=     2.0000
   1 F= -.95881960E+03 E0= -.95881960E+03  d E =-.605983E-11  mag=     2.0000
   1 F= -.95882424E+03 E0= -.95882424E+03  d E =-.167729E-15  mag=     2.0000
   1 F= -.95881946E+03 E0= -.95881946E+03  d E =-.379058E-26  mag=     2.0000
   1 F= -.95882743E+03 E0= -.95882743E+03  d E =-.530338E-13  mag=     2.0000
   1 F= -.95881753E+03 E0= -.95881753E+03  d E =-.160028E-15  mag=     2.0000
   1 F= -.95883030E+03 E0= -.95883030E+03  d E =-.483984E-19  mag=     2.0000
   1 F= -.95881552E+03 E0= -.95881552E+03  d E =-.355393E-13  mag=     2.0000
   1 F= -.95883142E+03 E0= -.95883142E+03  d E =-.341007E-20  mag=     2.0000

       N       E                     dE             d eps       ncg     rms          rms(c)
DAV:   1    -0.958831395583E+03   -0.95883E+03   -0.43306E-04   632   0.106E-01    0.298E-02
DAV:   2    -0.958831410471E+03   -0.14888E-04   -0.15385E-04   560   0.680E-02    0.123E-02
DAV:   3    -0.958831418534E+03   -0.80627E-05   -0.82164E-05   536   0.464E-02
   1 F= -.95883142E+03 E0= -.95883142E+03  d E =-.341007E-20  mag=     2.0000

  free  energy   TOTEN  =      -958.83141853 eV
  energy  without entropy=     -958.83141853  energy(sigma->0) =     -958.83141853
```

At this charge every ion could keep its nominal one. It started from the perfect crystal's positions, slightly shaken. In 59 steps F fell by 3.13 eV, E0 ended at −958.8314 eV, and the largest force ended at 0.117 eV/Å. The cell's moment is 2.00 μB, against 2.00 without the defect. The last 45 of those steps, a run of their own, and the second sampling of k took 160 min of wall time on 16 CPU cores.

Its atoms are O 1 to 47, Al 48 to 63, Sc 64 to 73 and Ce 74 to 79. These are the relaxed atoms nearest to the defect, and any others that moved far, with the moments that VASP found in their spheres.

| Atom | From the defect (Å) | Offset x, y, z (Å) | Moved (Å) | Moment (μB) |
|---|---|---|---|---|
| Al60 | 2.25 | 1.53 0.26 1.63 | 0.45 | 0.00 |
| O25 | 2.36 | 0.04 0.92 2.17 | 0.43 | 0.00 |
| Sc66 | 2.55 | −2.20 0.71 1.07 | 0.29 | 0.00 |
| O43 | 2.74 | 1.63 −1.43 1.66 | 0.06 | 0.00 |
| O17 | 2.77 | −2.61 −0.91 −0.08 | 0.16 | 0.00 |
| O41 | 2.85 | 1.58 0.97 −2.17 | 0.19 | 0.00 |
| O23 | 2.99 | −1.00 −2.54 1.23 | 0.07 | 0.00 |
| Al61 | 2.99 | 0.76 −0.41 −2.87 | 1.27 | 0.00 |
| O39 | 3.03 | 2.57 1.36 0.85 | 0.12 | 0.00 |
| O7 | 3.08 | −2.31 1.86 −0.81 | 0.03 | 0.00 |
| O10 | 3.13 | −0.92 −0.51 −2.94 | 0.26 | 0.00 |
| O37 | 3.15 | 1.35 −1.90 −2.12 | 0.43 | 0.00 |
| Sc73 | 3.15 | 0.95 −2.97 0.45 | 0.03 | 0.00 |
| O15 | 3.21 | 0.33 3.15 −0.52 | 0.07 | 0.00 |
| O3 | 4.85 | 1.09 −0.27 −4.72 | 0.40 | 0.00 |
| Ce76 | 5.07 | 1.44 2.27 −4.30 | 0.34 | 0.98 |

VASP's levels round the last filled one were these, in eV.

```
 spin component 1
 k-point     1 :       0.2300   -0.1880   -0.3330
  band No.  band energies     occupation
    251       3.1324      1.00000
    252       3.2058      1.00000
    253       4.1781      1.00000
    254       4.2522      1.00000
    255       4.2763      1.00000
    256       4.3902      1.00000
    257       7.9528      0.00000
    258       8.1486      0.00000
    259       8.2564      0.00000
    260       8.2826      0.00000
    261       8.3234      0.00000
    262       8.3534      0.00000
 spin component 2
 k-point     1 :       0.2300   -0.1880   -0.3330
  band No.  band energies     occupation
    249       3.0048      1.00000
    250       3.0643      1.00000
    251       3.1219      1.00000
    252       3.2052      1.00000
    253       4.6814      1.00000
    254       4.8909      1.00000
    255       7.9568      0.00000
    256       8.1396      0.00000
    257       8.2542      0.00000
    258       8.2850      0.00000
    259       8.3224      0.00000
    260       8.3509      0.00000
```

The mean potential at the atoms differs from the perfect cell's so that +0.067 eV is added to each, and the perfect cell's highest filled level, 4.804 eV, is taken away. The shares are from VASP's projections on the atoms.

| Spin | Band | Level (eV) | Filling | Atoms spanned | Largest shares |
|---|---|---|---|---|---|
| up | 256 | −0.35 | 1.00 | 1.1 | Ce74 97% |
| up | 257 | 3.22 | 0.00 | 3.5 | Sc66 50%, Sc73 17%, Sc69 3% |
| down | 254 | 0.15 | 1.00 | 1 | Ce75 99% |
| down | 255 | 3.22 | 0.00 | 3.6 | Sc66 49%, Sc73 18%, Sc69 3% |

VASP's potentials at the atoms were these, in eV.

```
       1 -73.5812       2 -73.6309       3 -73.8022       4 -73.3080       5 -72.9440
       6 -73.5540       7 -73.2429       8 -73.0366       9 -73.3992      10 -72.7946
      11 -73.6202      12 -73.2602      13 -73.5907      14 -73.3824      15 -73.0829
      16 -73.6226      17 -72.9801      18 -73.3051      19 -73.4246      20 -73.0534
      21 -73.3979      22 -73.0483      23 -73.3213      24 -73.7433      25 -73.8210
      26 -73.8986      27 -72.8034      28 -73.4008      29 -72.9267      30 -73.8273
      31 -73.1574      32 -72.9387      33 -73.4117      34 -72.6865      35 -73.6735
      36 -73.2157      37 -73.4047      38 -73.1499      39 -73.5807      40 -72.7603
      41 -73.4073      42 -73.2943      43 -73.3529      44 -73.4704      45 -73.0190
      46 -73.2137      47 -73.5843      48 -76.6909      49 -76.7395      50 -76.5965
      51 -76.7107      52 -76.5467      53 -76.3428      54 -76.6226      55 -76.4359
      56 -76.4248      57 -76.7895      58 -76.6076      59 -76.6401      60 -77.4093
      61 -76.6616      62 -76.9334      63 -76.4408      64 -49.4830      65 -49.3456
      66 -50.0861      67 -49.1350      68 -50.2230      69 -49.2568      70 -49.4129
      71 -50.0652      72 -49.2331      73 -50.2561      74 -82.6692      75 -82.0656
      76 -82.9426      77 -82.7668      78 -82.2825      79 -82.8137
```

The point-charge model gives +0.631 eV for the images. Beyond 5.09 Å the 34 far atoms' potentials differ from the model's by +0.137 V, with a scatter of 0.127 V. So E_corr = 0.631 − (+2)(0.137) = +0.356 eV.

E_defect − E_perfect = −958.8314 − (−958.9641) = 0.133 eV.

With the second sampling of k the same atoms gave this.

```
   1 F= -.95879592E+03 E0= -.95879592E+03  d E =-.385950E-17  mag=     2.0000
```

There the difference is −958.7959 − (−958.9397) = 0.144 eV. The error bar is √(0.011² + 0.254² + 0.010²), which is rounded to 0.26 eV.

Against the pure elements, with E_F = 0, E_f = 0.133 + (0.356) + (−5.676) + (+2)(4.807) = 4.43 ± 0.26 eV. It becomes 4.43 + (−1.11) = 3.32 eV when O-rich and 4.43 + (−5.53) = −1.11 eV when O-poor.

##### Charge +2, another start, from the atoms of charge +1

VASP printed this energy after each step of the relaxation, in eV, and then these last iterations.

```
   1 F= -.95675015E+03 E0= -.95674832E+03  d E =-.366132E-02  mag=     2.0000
   1 F= -.95769705E+03 E0= -.95769705E+03  d E =-.957697E+03  mag=     2.0000
   2 F= -.95793584E+03 E0= -.95793584E+03  d E =-.957936E+03  mag=     2.0000
   3 F= -.95772366E+03 E0= -.95772366E+03  d E =-.957724E+03  mag=     2.0000
   4 F= -.95816957E+03 E0= -.95816957E+03  d E =-.958170E+03  mag=     2.0000
   5 F= -.95770319E+03 E0= -.95770319E+03  d E =-.957703E+03  mag=     2.0000
   6 F= -.95825227E+03 E0= -.95825227E+03  d E =-.958252E+03  mag=     2.0000
   7 F= -.95797365E+03 E0= -.95797365E+03  d E =-.957974E+03  mag=     2.0000
   8 F= -.95828642E+03 E0= -.95828642E+03  d E =-.958286E+03  mag=     2.0000
   9 F= -.95826957E+03 E0= -.95826957E+03  d E =-.958270E+03  mag=     2.0000
  10 F= -.95833355E+03 E0= -.95833355E+03  d E =-.958334E+03  mag=     2.0000
  11 F= -.95842388E+03 E0= -.95842388E+03  d E =-.958424E+03  mag=     2.0000
  12 F= -.95840390E+03 E0= -.95840390E+03  d E =-.958404E+03  mag=     2.0000
  13 F= -.95754902E+03 E0= -.95754902E+03  d E =-.957549E+03  mag=     2.0000
  14 F= -.95856641E+03 E0= -.95856641E+03  d E =-.958566E+03  mag=     2.0000
  15 F= -.95816152E+03 E0= -.95816152E+03  d E =-.958162E+03  mag=     2.0000
  16 F= -.95864767E+03 E0= -.95864767E+03  d E =-.958648E+03  mag=     2.0000
  17 F= -.95857090E+03 E0= -.95857090E+03  d E =-.958571E+03  mag=     2.0000
  18 F= -.95871010E+03 E0= -.95871010E+03  d E =-.958710E+03  mag=     2.0000
  19 F= -.95873569E+03 E0= -.95873569E+03  d E =-.958736E+03  mag=     2.0000
  20 F= -.95872039E+03 E0= -.95872039E+03  d E =-.958720E+03  mag=     2.0000
  21 F= -.95873801E+03 E0= -.95873801E+03  d E =-.958738E+03  mag=     2.0000
  22 F= -.95873307E+03 E0= -.95873307E+03  d E =-.958733E+03  mag=     2.0000
  23 F= -.95875953E+03 E0= -.95875953E+03  d E =-.958760E+03  mag=     2.0000
  24 F= -.95873447E+03 E0= -.95873447E+03  d E =-.958734E+03  mag=     2.0000
  25 F= -.95877742E+03 E0= -.95877742E+03  d E =-.958777E+03  mag=     2.0000
  26 F= -.95875565E+03 E0= -.95875565E+03  d E =-.958756E+03  mag=     2.0000
  27 F= -.95878464E+03 E0= -.95878464E+03  d E =-.958785E+03  mag=     2.0000
  28 F= -.95878701E+03 E0= -.95878701E+03  d E =-.958787E+03  mag=     2.0000
  29 F= -.95878941E+03 E0= -.95878941E+03  d E =-.958789E+03  mag=     2.0000
  30 F= -.95878039E+03 E0= -.95878039E+03  d E =-.958780E+03  mag=     2.0000
  31 F= -.95878564E+03 E0= -.95878564E+03  d E =-.958786E+03  mag=     2.0000
  32 F= -.95876296E+03 E0= -.95876296E+03  d E =-.958763E+03  mag=     2.0000
  33 F= -.95879631E+03 E0= -.95879631E+03  d E =-.958796E+03  mag=     2.0000
  34 F= -.95878594E+03 E0= -.95878594E+03  d E =-.958786E+03  mag=     2.0000
  35 F= -.95879514E+03 E0= -.95879514E+03  d E =-.958795E+03  mag=     2.0000
  36 F= -.95876860E+03 E0= -.95876860E+03  d E =-.958769E+03  mag=     2.0000
  37 F= -.95879733E+03 E0= -.95879733E+03  d E =-.958797E+03  mag=     2.0000
  38 F= -.95878522E+03 E0= -.95878522E+03  d E =-.958785E+03  mag=     2.0000
  39 F= -.95879618E+03 E0= -.95879618E+03  d E =-.958796E+03  mag=     2.0000
  40 F= -.95877526E+03 E0= -.95877526E+03  d E =-.958775E+03  mag=     2.0000
   1 F= -.95879902E+03 E0= -.95879902E+03  d E =-.104529E-24  mag=     2.0000

       N       E                     dE             d eps       ncg     rms          rms(c)
DAV:   1    -0.958798990742E+03   -0.95880E+03   -0.74028E-04   660   0.133E-01    0.280E-02
DAV:   2    -0.958799012176E+03   -0.21433E-04   -0.21489E-04   630   0.710E-02    0.184E-02
DAV:   3    -0.958799024336E+03   -0.12161E-04   -0.12071E-04   630   0.525E-02
   1 F= -.95879902E+03 E0= -.95879902E+03  d E =-.104529E-24  mag=     2.0000

  free  energy   TOTEN  =      -958.79902434 eV
  energy  without entropy=     -958.79902434  energy(sigma->0) =     -958.79902434
```

At this charge every ion could keep its nominal one. It started from an earlier relaxed structure of charge +1, whose atoms had ended in other places. In 42 steps F fell by 2.05 eV, E0 ended at −958.7990 eV, and the largest force ended at 0.155 eV/Å. The cell's moment is 2.00 μB, against 2.00 without the defect. The relaxation and the second sampling of k took 77 min of wall time on 60 CPU cores.

Its atoms are O 1 to 47, Al 48 to 63, Sc 64 to 73 and Ce 74 to 79. These are the relaxed atoms nearest to the defect, and any others that moved far, with the moments that VASP found in their spheres.

| Atom | From the defect (Å) | Offset x, y, z (Å) | Moved (Å) | Moment (μB) |
|---|---|---|---|---|
| Al60 | 2.23 | 1.52 0.25 1.61 | 0.43 | 0.00 |
| O25 | 2.36 | 0.05 0.92 2.17 | 0.43 | 0.00 |
| Sc66 | 2.54 | −2.20 0.71 1.06 | 0.28 | 0.00 |
| O43 | 2.73 | 1.63 −1.44 1.65 | 0.06 | 0.00 |
| O17 | 2.78 | −2.62 −0.91 −0.09 | 0.15 | 0.00 |
| O41 | 2.85 | 1.58 0.96 −2.16 | 0.17 | 0.00 |
| Al61 | 2.99 | 0.77 −0.42 −2.86 | 1.26 | 0.00 |
| O23 | 2.99 | −1.00 −2.54 1.22 | 0.07 | 0.00 |
| O39 | 3.03 | 2.57 1.37 0.86 | 0.11 | 0.00 |
| O7 | 3.08 | −2.31 1.86 −0.81 | 0.04 | 0.00 |
| O10 | 3.13 | −0.91 −0.52 −2.94 | 0.25 | 0.00 |
| Sc73 | 3.15 | 0.94 −2.97 0.44 | 0.03 | 0.00 |
| O37 | 3.16 | 1.36 −1.91 −2.11 | 0.42 | 0.00 |
| O15 | 3.21 | 0.33 3.15 −0.51 | 0.07 | 0.00 |
| O3 | 4.85 | 1.09 −0.26 −4.72 | 0.40 | 0.00 |
| Ce76 | 5.07 | 1.43 2.26 −4.30 | 0.32 | 0.98 |

VASP's levels round the last filled one were these, in eV.

```
 spin component 1
 k-point     1 :       0.2300   -0.1880   -0.3330
  band No.  band energies     occupation
    251       3.1357      1.00000
    252       3.2172      1.00000
    253       4.1843      1.00000
    254       4.2410      1.00000
    255       4.2961      1.00000
    256       4.4178      1.00000
    257       7.9333      0.00000
    258       8.1482      0.00000
    259       8.2499      0.00000
    260       8.2820      0.00000
    261       8.3198      0.00000
    262       8.3538      0.00000
 spin component 2
 k-point     1 :       0.2300   -0.1880   -0.3330
  band No.  band energies     occupation
    249       3.0144      1.00000
    250       3.0756      1.00000
    251       3.1266      1.00000
    252       3.2150      1.00000
    253       4.7121      1.00000
    254       4.8593      1.00000
    255       7.9374      0.00000
    256       8.1429      0.00000
    257       8.2493      0.00000
    258       8.2837      0.00000
    259       8.3196      0.00000
    260       8.3505      0.00000
```

The mean potential at the atoms differs from the perfect cell's so that +0.066 eV is added to each, and the perfect cell's highest filled level, 4.804 eV, is taken away. The shares are from VASP's projections on the atoms.

| Spin | Band | Level (eV) | Filling | Atoms spanned | Largest shares |
|---|---|---|---|---|---|
| up | 256 | −0.32 | 1.00 | 1.1 | Ce74 97% |
| up | 257 | 3.20 | 0.00 | 3.7 | Sc66 48%, Sc73 18%, Sc69 3% |
| down | 254 | 0.12 | 1.00 | 1 | Ce75 99% |
| down | 255 | 3.20 | 0.00 | 3.7 | Sc66 48%, Sc73 19%, Sc69 3% |

VASP's potentials at the atoms were these, in eV.

```
       1 -73.6241       2 -73.6471       3 -73.8149       4 -73.3126       5 -72.9474
       6 -73.5531       7 -73.2446       8 -73.0067       9 -73.4413      10 -72.7795
      11 -73.6049      12 -73.2280      13 -73.5965      14 -73.3900      15 -73.0527
      16 -73.6453      17 -72.9974      18 -73.3121      19 -73.4368      20 -73.0954
      21 -73.3939      22 -73.0235      23 -73.3113      24 -73.7407      25 -73.8221
      26 -73.8686      27 -72.7746      28 -73.3865      29 -72.8995      30 -73.8284
      31 -73.1538      32 -72.9494      33 -73.4167      34 -72.6921      35 -73.6774
      36 -73.2219      37 -73.3899      38 -73.1564      39 -73.5655      40 -72.7407
      41 -73.3905      42 -73.2813      43 -73.3491      44 -73.4681      45 -73.0100
      46 -73.2307      47 -73.5931      48 -76.6778      49 -76.7382      50 -76.5939
      51 -76.7190      52 -76.5655      53 -76.3517      54 -76.6023      55 -76.4193
      56 -76.4252      57 -76.7918      58 -76.5908      59 -76.6377      60 -77.4065
      61 -76.6713      62 -76.9504      63 -76.4471      64 -49.4995      65 -49.3574
      66 -50.0901      67 -49.1359      68 -50.2203      69 -49.2685      70 -49.3772
      71 -50.0602      72 -49.2321      73 -50.2727      74 -82.6625      75 -82.0978
      76 -82.9424      77 -82.7520      78 -82.2500      79 -82.8285
```

The point-charge model gives +0.631 eV for the images. Beyond 5.09 Å the 34 far atoms' potentials differ from the model's by +0.144 V, with a scatter of 0.131 V. So E_corr = 0.631 − (+2)(0.144) = +0.343 eV.

E_defect − E_perfect = −958.7990 − (−958.9641) = 0.165 eV.

With the second sampling of k the same atoms gave this.

```
   1 F= -.95881394E+03 E0= -.95881394E+03  d E =-.372018E-25  mag=     2.0000
```

There the difference is −958.8139 − (−958.9397) = 0.126 eV. The error bar is √(0.039² + 0.262² + 0.006²), which is rounded to 0.27 eV.

Against the pure elements, with E_F = 0, E_f = 0.165 + (0.343) + (−5.676) + (+2)(4.807) = 4.45 ± 0.27 eV. It becomes 4.45 + (−1.11) = 3.34 eV when O-rich and 4.45 + (−5.53) = −1.09 eV when O-poor. The first start shown for this charge has a formation energy lower by 0.020 eV, and that one counts.

##### Charge +1

VASP printed this energy after each step of the relaxation, in eV, and then these last iterations.

```
   1 F= -.95080348E+03 E0= -.95080348E+03  d E =-.107294E-43  mag=     1.0000
   1 F= -.95199459E+03 E0= -.95199459E+03  d E =-.951995E+03  mag=     1.0000
   2 F= -.95163494E+03 E0= -.95163494E+03  d E =-.951635E+03  mag=     1.0000
   3 F= -.95227031E+03 E0= -.95227031E+03  d E =-.952270E+03  mag=     1.0000
   4 F= -.95220272E+03 E0= -.95220272E+03  d E =-.952203E+03  mag=     1.0000
   5 F= -.95236242E+03 E0= -.95236242E+03  d E =-.952362E+03  mag=     1.0000
   6 F= -.95227643E+03 E0= -.95227643E+03  d E =-.952276E+03  mag=     1.0000
   7 F= -.95241004E+03 E0= -.95241004E+03  d E =-.952410E+03  mag=     1.0000
   8 F= -.95235088E+03 E0= -.95235088E+03  d E =-.952351E+03  mag=     1.0000
   9 F= -.95242442E+03 E0= -.95242442E+03  d E =-.952424E+03  mag=     1.0000
  10 F= -.95241363E+03 E0= -.95241363E+03  d E =-.952414E+03  mag=     1.0000
  11 F= -.95242736E+03 E0= -.95242736E+03  d E =-.952427E+03  mag=     1.0000
  12 F= -.95241001E+03 E0= -.95241001E+03  d E =-.952410E+03  mag=     1.0000
  13 F= -.95242737E+03 E0= -.95242737E+03  d E =-.952427E+03  mag=     1.0000
  14 F= -.95239886E+03 E0= -.95239886E+03  d E =-.952399E+03  mag=     1.0000
  15 F= -.95242889E+03 E0= -.95242889E+03  d E =-.952429E+03  mag=     1.0000
  16 F= -.95241498E+03 E0= -.95241498E+03  d E =-.952415E+03  mag=     1.0000
   1 F= -.95241558E+03 E0= -.95241558E+03  d E =-.267508E-30  mag=     1.0000

       N       E                     dE             d eps       ncg     rms          rms(c)
DAV:   1    -0.952415568350E+03   -0.95242E+03   -0.12442E-04   640   0.410E-02    0.123E-02
DAV:   2    -0.952415570961E+03   -0.26117E-05   -0.20436E-05   608   0.239E-02    0.771E-03
DAV:   3    -0.952415573011E+03   -0.20493E-05   -0.14070E-05   608   0.162E-02    0.105E-02
DAV:   4    -0.952415575171E+03   -0.21604E-05   -0.11837E-05   608   0.178E-02
   1 F= -.95241558E+03 E0= -.95241558E+03  d E =-.267508E-30  mag=     1.0000

  free  energy   TOTEN  =      -952.41557517 eV
  energy  without entropy=     -952.41557517  energy(sigma->0) =     -952.41557517
```

It has 1 electron more than the nominal charges would give. It started from the perfect crystal's positions, with the bonds round one or two ions bent to hold the extra charge, slightly shaken. In 18 steps F fell by 1.61 eV, E0 ended at −952.4156 eV, and the largest force ended at 0.461 eV/Å. The cell's moment is 1.00 μB, against 2.00 without the defect. The relaxation and the second sampling of k took 120 min of wall time on 16 CPU cores.

Its atoms are O 1 to 47, Al 48 to 63, Sc 64 to 73 and Ce 74 to 79. These are the relaxed atoms nearest to the defect, and any others that moved far, with the moments that VASP found in their spheres.

| Atom | From the defect (Å) | Offset x, y, z (Å) | Moved (Å) | Moment (μB) |
|---|---|---|---|---|
| Al60 | 1.84 | 1.33 0.15 1.27 | 0.12 | −0.04 |
| Al61 | 1.89 | 0.69 −0.50 −1.69 | 0.20 | −0.08 |
| O25 | 2.38 | 0.05 0.88 2.21 | 0.38 | −0.03 |
| Sc66 | 2.54 | −2.19 0.72 1.06 | 0.29 | 0.00 |
| O17 | 2.76 | −2.62 −0.85 −0.17 | 0.15 | −0.01 |
| O41 | 2.76 | 1.71 0.88 −1.99 | 0.07 | −0.04 |
| O43 | 2.77 | 1.64 −1.50 1.65 | 0.04 | −0.05 |
| O10 | 2.86 | −0.64 −0.45 −2.75 | 0.09 | −0.02 |
| O23 | 2.98 | −1.05 −2.52 1.20 | 0.04 | −0.01 |
| O39 | 3.02 | 2.55 1.34 0.92 | 0.03 | −0.02 |
| O7 | 3.10 | −2.33 1.90 −0.78 | 0.06 | 0.00 |
| O37 | 3.10 | 1.36 −2.13 −1.80 | 0.15 | −0.03 |
| Sc73 | 3.17 | 0.93 −3.00 0.42 | 0.06 | −0.01 |
| O15 | 3.21 | 0.31 3.14 −0.59 | 0.03 | 0.00 |

VASP's levels round the last filled one were these, in eV.

```
 spin component 1
 k-point     1 :       0.2300   -0.1880   -0.3330
  band No.  band energies     occupation
    251       3.1736      1.00000
    252       3.2098      1.00000
    253       4.1366      1.00000
    254       4.2107      1.00000
    255       4.2224      1.00000
    256       4.3474      1.00000
    257       6.6589      0.00000
    258       8.1730      0.00000
    259       8.2002      0.00000
    260       8.2998      0.00000
    261       8.3513      0.00000
    262       8.3696      0.00000
 spin component 2
 k-point     1 :       0.2300   -0.1880   -0.3330
  band No.  band energies     occupation
    250       3.1048      1.00000
    251       3.1588      1.00000
    252       3.1958      1.00000
    253       4.6878      1.00000
    254       4.7645      1.00000
    255       4.8039      1.00000
    256       8.1105      0.00000
    257       8.1685      0.00000
    258       8.2823      0.00000
    259       8.3355      0.00000
    260       8.3618      0.00000
    261       8.3748      0.00000
```

The mean potential at the atoms differs from the perfect cell's so that +0.057 eV is added to each, and the perfect cell's highest filled level, 4.804 eV, is taken away. The shares are from VASP's projections on the atoms.

| Spin | Band | Level (eV) | Filling | Atoms spanned | Largest shares |
|---|---|---|---|---|---|
| up | 256 | −0.40 | 1.00 | 1 | Ce77 98% |
| up | 257 | 1.91 | 0.00 | 13.8 | Al61 14%, Sc73 10%, Al60 9% |
| down | 255 | 0.06 | 1.00 | 1.3 | Ce78 88%, Ce75 4% |
| down | 256 | 3.36 | 0.00 | 2.8 | Sc66 56%, Sc73 21%, Sc69 3% |

VASP's potentials at the atoms were these, in eV.

```
       1 -73.2796       2 -73.7060       3 -72.7662       4 -73.3696       5 -72.8933
       6 -73.5026       7 -73.3307       8 -72.9184       9 -73.4377      10 -72.9861
      11 -73.7638      12 -73.3242      13 -73.6030      14 -73.3573      15 -73.1138
      16 -73.5828      17 -72.9571      18 -73.4447      19 -73.2634      20 -72.9300
      21 -73.4188      22 -73.0056      23 -73.3026      24 -73.7206      25 -73.6505
      26 -73.7764      27 -72.8593      28 -73.2073      29 -72.8763      30 -73.6813
      31 -73.3203      32 -72.9052      33 -73.5781      34 -72.7706      35 -73.7330
      36 -73.3131      37 -73.6640      38 -73.1523      39 -73.4746      40 -72.7884
      41 -73.6215      42 -73.4037      43 -73.1721      44 -73.4508      45 -72.9718
      46 -73.2102      47 -73.6198      48 -76.7961      49 -76.7650      50 -76.7214
      51 -76.7647      52 -76.4898      53 -76.4918      54 -76.6366      55 -76.4830
      56 -76.6760      57 -76.6567      58 -76.6680      59 -76.8033      60 -77.1287
      61 -77.0160      62 -76.5681      63 -76.4412      64 -49.2525      65 -49.3360
      66 -50.0999      67 -49.1502      68 -50.1102      69 -49.3285      70 -49.2988
      71 -50.1608      72 -49.1746      73 -50.0960      74 -82.8214      75 -82.2370
      76 -82.8480      77 -82.6795      78 -82.1514      79 -82.9353
```

The point-charge model gives +0.158 eV for the images. Beyond 5.09 Å the 34 far atoms' potentials differ from the model's by +0.062 V, with a scatter of 0.048 V. So E_corr = 0.158 − (+1)(0.062) = +0.096 eV.

E_defect − E_perfect = −952.4156 − (−958.9641) = 6.549 eV.

With the second sampling of k the same atoms gave this.

```
   1 F= -.95230975E+03 E0= -.95230975E+03  d E =-.198381E-44  mag=     1.0000
```

There the difference is −952.3098 − (−958.9397) = 6.630 eV. The error bar is √(0.081² + 0.048² + 0.019²), which is rounded to 0.10 eV.

Against the pure elements, with E_F = 0, E_f = 6.549 + (0.096) + (−5.676) + (+1)(4.807) = 5.78 ± 0.10 eV. It becomes 5.78 + (−1.11) = 4.66 eV when O-rich and 5.78 + (−5.53) = 0.24 eV when O-poor.

##### Charge +1, another start, from the atoms of charge +2

VASP printed this energy after each step of the relaxation, in eV, and then these last iterations.

```
   1 F= -.95078837E+03 E0= -.95078837E+03  d E =-.805510E-06  mag=     3.0000
   1 F= -.95086913E+03 E0= -.95086913E+03  d E =-.950869E+03  mag=     3.0000
   2 F= -.95146536E+03 E0= -.95146536E+03  d E =-.951465E+03  mag=     3.0000
   3 F= -.95015841E+03 E0= -.95015841E+03  d E =-.950158E+03  mag=     3.0000
   4 F= -.95177092E+03 E0= -.95177092E+03  d E =-.951771E+03  mag=     3.0000
   5 F= -.95112948E+03 E0= -.95112948E+03  d E =-.951129E+03  mag=     3.0000
   6 F= -.95174938E+03 E0= -.95174938E+03  d E =-.951749E+03  mag=     3.0000
   7 F= -.95185739E+03 E0= -.95185739E+03  d E =-.951857E+03  mag=     3.0000
   8 F= -.95185807E+03 E0= -.95185807E+03  d E =-.951858E+03  mag=     3.0000
   9 F= -.95187463E+03 E0= -.95187463E+03  d E =-.951875E+03  mag=     3.0000
  10 F= -.95185268E+03 E0= -.95185268E+03  d E =-.951853E+03  mag=     3.0000
  11 F= -.95188833E+03 E0= -.95188833E+03  d E =-.951888E+03  mag=     3.0000
  12 F= -.95187393E+03 E0= -.95187393E+03  d E =-.951874E+03  mag=     3.0000
  13 F= -.95188813E+03 E0= -.95188813E+03  d E =-.951888E+03  mag=     3.0000
  14 F= -.95182272E+03 E0= -.95182272E+03  d E =-.951823E+03  mag=     3.0000
  15 F= -.95189107E+03 E0= -.95189107E+03  d E =-.951891E+03  mag=     3.0000
  16 F= -.95187912E+03 E0= -.95187912E+03  d E =-.951879E+03  mag=     3.0000
  17 F= -.95187942E+03 E0= -.95187942E+03  d E =-.951879E+03  mag=     3.0000
  18 F= -.95188110E+03 E0= -.95188110E+03  d E =-.951881E+03  mag=     3.0000
   1 F= -.95188271E+03 E0= -.95188271E+03  d E =-.338592E-18  mag=     3.0000

       N       E                     dE             d eps       ncg     rms          rms(c)
DAV:   1    -0.951882698036E+03   -0.95188E+03   -0.62801E-04   645   0.982E-02    0.405E-02
DAV:   2    -0.951882705859E+03   -0.78238E-05   -0.78107E-05   630   0.384E-02    0.267E-02
DAV:   3    -0.951882710434E+03   -0.45746E-05   -0.42694E-05   630   0.352E-02
   1 F= -.95188271E+03 E0= -.95188271E+03  d E =-.338592E-18  mag=     3.0000

  free  energy   TOTEN  =      -951.88271043 eV
  energy  without entropy=     -951.88271043  energy(sigma->0) =     -951.88271043
```

It has 1 electron more than the nominal charges would give. It started from an earlier relaxed structure of charge +2, whose atoms had ended in other places. In 20 steps F fell by 1.09 eV, E0 ended at −951.8827 eV, and the largest force ended at 0.414 eV/Å. The cell's moment is 3.00 μB, against 2.00 without the defect. The relaxation and the second sampling of k took 27 min of wall time on 60 CPU cores.

Its atoms are O 1 to 47, Al 48 to 63, Sc 64 to 73 and Ce 74 to 79. These are the relaxed atoms nearest to the defect, and any others that moved far, with the moments that VASP found in their spheres.

| Atom | From the defect (Å) | Offset x, y, z (Å) | Moved (Å) | Moment (μB) |
|---|---|---|---|---|
| Al60 | 1.71 | 1.22 0.18 1.19 | 0.13 | 0.10 |
| Sc66 | 2.45 | −2.10 0.68 1.05 | 0.19 | 0.07 |
| O25 | 2.48 | 0.08 0.93 2.30 | 0.30 | 0.04 |
| O43 | 2.76 | 1.65 −1.44 1.68 | 0.04 | 0.04 |
| O17 | 2.86 | −2.70 −0.93 −0.06 | 0.10 | 0.01 |
| O41 | 2.89 | 1.60 0.99 −2.20 | 0.21 | 0.02 |
| Al61 | 2.95 | 0.75 −0.41 −2.83 | 1.23 | 0.00 |
| O39 | 2.97 | 2.50 1.34 0.87 | 0.08 | 0.02 |
| O23 | 3.03 | −1.02 −2.56 1.25 | 0.04 | 0.01 |
| O7 | 3.07 | −2.30 1.85 −0.83 | 0.05 | 0.01 |
| Sc73 | 3.09 | 0.94 −2.91 0.43 | 0.04 | 0.02 |
| O10 | 3.13 | −0.93 −0.52 −2.95 | 0.28 | 0.01 |
| O37 | 3.15 | 1.35 −1.91 −2.11 | 0.42 | 0.01 |
| O15 | 3.21 | 0.33 3.16 −0.51 | 0.08 | 0.01 |
| O3 | 4.83 | 1.09 −0.26 −4.70 | 0.42 | 0.00 |
| Ce76 | 5.08 | 1.46 2.28 −4.30 | 0.35 | 0.98 |

VASP's levels round the last filled one were these, in eV.

```
 spin component 1
 k-point     1 :       0.2300   -0.1880   -0.3330
  band No.  band energies     occupation
    252       3.2077      1.00000
    253       4.1310      1.00000
    254       4.2776      1.00000
    255       4.3236      1.00000
    256       4.3661      1.00000
    257       6.0768      1.00000
    258       8.0912      0.00000
    259       8.1270      0.00000
    260       8.2510      0.00000
    261       8.2655      0.00000
    262       8.2989      0.00000
    263       8.3456      0.00000
 spin component 2
 k-point     1 :       0.2300   -0.1880   -0.3330
  band No.  band energies     occupation
    249       2.9991      1.00000
    250       3.0407      1.00000
    251       3.0887      1.00000
    252       3.2233      1.00000
    253       4.6352      1.00000
    254       4.8761      1.00000
    255       7.6114      0.00000
    256       8.1096      0.00000
    257       8.2384      0.00000
    258       8.2581      0.00000
    259       8.2848      0.00000
    260       8.3347      0.00000
```

The mean potential at the atoms differs from the perfect cell's so that +0.072 eV is added to each, and the perfect cell's highest filled level, 4.804 eV, is taken away. The shares are from VASP's projections on the atoms.

| Spin | Band | Level (eV) | Filling | Atoms spanned | Largest shares |
|---|---|---|---|---|---|
| up | 257 | 1.35 | 1.00 | 9.1 | Al60 21%, Sc66 17%, O43 11% |
| up | 258 | 3.36 | 0.00 | 4.2 | Sc66 45%, Sc73 12%, Sc68 10% |
| down | 254 | 0.14 | 1.00 | 1 | Ce75 99% |
| down | 255 | 2.88 | 0.00 | 5.9 | Sc66 35%, Sc73 18%, Al60 9% |

VASP's potentials at the atoms were these, in eV.

```
       1 -73.5869       2 -73.6716       3 -73.7975       4 -73.2823       5 -73.1119
       6 -73.6083       7 -73.2834       8 -73.1059       9 -73.5243      10 -72.7863
      11 -73.6199      12 -73.2090      13 -73.6976      14 -73.4482      15 -73.1257
      16 -73.5367      17 -72.8994      18 -73.3190      19 -73.3529      20 -73.1654
      21 -73.3519      22 -73.1217      23 -73.3048      24 -73.7919      25 -73.4989
      26 -73.9567      27 -72.8135      28 -73.3782      29 -72.8329      30 -73.7062
      31 -73.2209      32 -72.9367      33 -73.3170      34 -72.7189      35 -73.6679
      36 -73.3257      37 -73.4218      38 -73.1002      39 -73.2755      40 -72.8444
      41 -73.4908      42 -73.3498      43 -73.0405      44 -73.4691      45 -73.0281
      46 -73.3258      47 -73.6185      48 -76.7677      49 -76.7037      50 -76.6784
      51 -76.8337      52 -76.6162      53 -76.4169      54 -76.6363      55 -76.4158
      56 -76.4348      57 -76.8281      58 -76.6468      59 -76.6791      60 -76.7296
      61 -76.7447      62 -77.0306      63 -76.5358      64 -49.5201      65 -49.3745
      66 -50.0848      67 -49.1004      68 -50.3113      69 -49.2170      70 -49.4563
      71 -50.1662      72 -49.3326      73 -50.2122      74 -82.7295      75 -82.0823
      76 -82.9499      77 -82.7655      78 -82.3281      79 -82.8010
```

The point-charge model gives +0.158 eV for the images. Beyond 5.09 Å the 35 far atoms' potentials differ from the model's by +0.129 V, with a scatter of 0.129 V. So E_corr = 0.158 − (+1)(0.129) = +0.029 eV.

E_defect − E_perfect = −951.8827 − (−958.9641) = 7.081 eV.

With the second sampling of k the same atoms gave this.

```
   1 F= -.95188165E+03 E0= -.95188165E+03  d E =-.463287E-13  mag=     3.0000
```

There the difference is −951.8817 − (−958.9397) = 7.058 eV. The error bar is √(0.023² + 0.129² + 0.014²), which is rounded to 0.13 eV.

Against the pure elements, with E_F = 0, E_f = 7.081 + (0.029) + (−5.676) + (+1)(4.807) = 6.24 ± 0.13 eV. It becomes 6.24 + (−1.11) = 5.13 eV when O-rich and 6.24 + (−5.53) = 0.71 eV when O-poor. The first start shown for this charge has a formation energy lower by 0.465 eV, and that one counts.

##### Charge 0

VASP printed this energy after each step of the relaxation, in eV, and then these last iterations.

```
   1 F= -.94478458E+03 E0= -.94478458E+03  d E =-.327882E-11  mag=     2.0199
   1 F= -.94514232E+03 E0= -.94514232E+03  d E =-.945142E+03  mag=     4.0000
   1 F= -.94606282E+03 E0= -.94606282E+03  d E =-.277580E-57  mag=     4.0000
   1 F= -.94592617E+03 E0= -.94592617E+03  d E =-.916698E-15  mag=     4.0000
   1 F= -.94654490E+03 E0= -.94654490E+03  d E =-.976589E-45  mag=     3.9974
   1 F= -.94587521E+03 E0= -.94587521E+03  d E =-.381313E-62  mag=     4.0001
   1 F= -.94664964E+03 E0= -.94664964E+03  d E =-.318476E-22  mag=     4.0000
   1 F= -.94645770E+03 E0= -.94645770E+03  d E =-.913339E-14  mag=     4.0000
   1 F= -.94666046E+03 E0= -.94666046E+03  d E =-.108837E-19  mag=     4.0000
   1 F= -.94664352E+03 E0= -.94664352E+03  d E =-.840752E-66  mag=     4.0000
   1 F= -.94666491E+03 E0= -.94666491E+03  d E =-.501856E-11  mag=     4.0000
   1 F= -.94656815E+03 E0= -.94656815E+03  d E =-.816683E-43  mag=     4.0000
   1 F= -.94667178E+03 E0= -.94667178E+03  d E =-.975942E-15  mag=     4.0000
   1 F= -.94667787E+03 E0= -.94667787E+03  d E =-.787177E-13  mag=     4.0000
   1 F= -.94665733E+03 E0= -.94665733E+03  d E =-.164082E-14  mag=     4.0000
   1 F= -.94671317E+03 E0= -.94671317E+03  d E =-.151010E-16  mag=     4.0000
   1 F= -.94670957E+03 E0= -.94670957E+03  d E =-.194614E-20  mag=     4.0000
   1 F= -.94672068E+03 E0= -.94672068E+03  d E =-.337234E-19  mag=     4.0000
   1 F= -.94671499E+03 E0= -.94671499E+03  d E =-.225806E-20  mag=     4.0000
   1 F= -.94672582E+03 E0= -.94672582E+03  d E =-.104018E-13  mag=     4.0000
   1 F= -.94671863E+03 E0= -.94671863E+03  d E =-.281675E-14  mag=     4.0000
   1 F= -.94673144E+03 E0= -.94673144E+03  d E =-.114670E-17  mag=     4.0000
   1 F= -.94671545E+03 E0= -.94671545E+03  d E =-.283740E-15  mag=     4.0000
   1 F= -.94673593E+03 E0= -.94673593E+03  d E =-.296249E-20  mag=     4.0000
   1 F= -.94672444E+03 E0= -.94672444E+03  d E =-.746416E-19  mag=     4.0000
   1 F= -.94673812E+03 E0= -.94673812E+03  d E =-.500467E-18  mag=     4.0000
   1 F= -.94672250E+03 E0= -.94672250E+03  d E =-.515684E-77  mag=     4.0000
   1 F= -.94674084E+03 E0= -.94674084E+03  d E =-.933858E-20  mag=     4.0000
   1 F= -.94673286E+03 E0= -.94673286E+03  d E =-.807262E-15  mag=     4.0000
   1 F= -.94674152E+03 E0= -.94674152E+03  d E =-.178780E-20  mag=     4.0000

       N       E                     dE             d eps       ncg     rms          rms(c)
...
DAV:   6    -0.946744143537E+03    0.23230E-02   -0.19410E-02  1864   0.399E-01    0.460E-01
DAV:   7    -0.946742020540E+03    0.21230E-02   -0.12030E-02  1712   0.353E-01    0.258E-01
DAV:   8    -0.946741466532E+03    0.55401E-03   -0.45766E-03  1560   0.202E-01    0.141E-01
DAV:   9    -0.946741296989E+03    0.16954E-03   -0.17757E-03  1232   0.168E-01    0.872E-02
DAV:  10    -0.946741550072E+03   -0.25308E-03   -0.34796E-03  1312   0.198E-01    0.109E-01
DAV:  11    -0.946741515521E+03    0.34550E-04   -0.52994E-04   832   0.872E-02
   1 F= -.94674152E+03 E0= -.94674152E+03  d E =-.178780E-20  mag=     4.0000

  free  energy   TOTEN  =      -946.74151552 eV
  energy  without entropy=     -946.74151552  energy(sigma->0) =     -946.74151552
```

It has 2 electrons more than the nominal charges would give. It started from PET-OMat's structure, with the bonds round one or two ions bent to hold the extra charge, slightly shaken. In 30 steps F fell by 1.96 eV, E0 ended at −946.7415 eV, and the largest force ended at 0.070 eV/Å. The cell's moment is 4.00 μB, against 2.00 without the defect. The relaxation and the second sampling of k took 155 min of wall time on 16 CPU cores.

Its atoms are O 1 to 47, Al 48 to 63, Sc 64 to 73 and Ce 74 to 79. These are the relaxed atoms nearest to the defect, and any others that moved far, with the moments that VASP found in their spheres.

| Atom | From the defect (Å) | Offset x, y, z (Å) | Moved (Å) | Moment (μB) |
|---|---|---|---|---|
| Al60 | 1.63 | 1.21 0.09 1.09 | 0.23 | 0.00 |
| Al61 | 1.70 | 0.64 −0.45 −1.52 | 0.16 | 0.00 |
| O25 | 2.37 | 0.04 0.87 2.20 | 0.39 | 0.00 |
| Sc66 | 2.47 | −2.12 0.71 1.04 | 0.22 | 0.00 |
| O41 | 2.80 | 1.70 0.89 −2.04 | 0.04 | 0.00 |
| O10 | 2.81 | −0.65 −0.42 −2.70 | 0.14 | −0.01 |
| O43 | 2.82 | 1.67 −1.48 1.72 | 0.05 | 0.00 |
| O17 | 2.83 | −2.68 −0.88 −0.14 | 0.08 | −0.01 |
| O39 | 2.99 | 2.53 1.31 0.92 | 0.01 | 0.00 |
| O23 | 3.01 | −1.06 −2.54 1.22 | 0.01 | 0.00 |
| Sc73 | 3.08 | 0.94 −2.90 0.40 | 0.05 | 0.00 |
| O37 | 3.10 | 1.34 −2.09 −1.85 | 0.15 | 0.00 |
| O7 | 3.11 | −2.34 1.90 −0.80 | 0.04 | 0.00 |
| O15 | 3.22 | 0.30 3.15 −0.61 | 0.02 | 0.00 |

On the way, 1 of the magnetic ions' moments turned over, so this energy also has that change of spin order in it.

VASP's levels round the last filled one were these, in eV.

```
 spin component 1
 k-point     1 :       0.2300   -0.1880   -0.3330
  band No.  band energies     occupation
    253       4.0984      1.00000
    254       4.1879      1.00000
    255       4.2366      1.00000
    256       4.2752      1.00000
    257       4.7581      1.00000
    258       5.0497      1.00000
    259       7.9852      0.00000
    260       8.1489      0.00000
    261       8.2264      0.00000
    262       8.2899      0.00000
    263       8.3205      0.00000
    264       8.3612      0.00000
 spin component 2
 k-point     1 :       0.2300   -0.1880   -0.3330
  band No.  band energies     occupation
    249       3.0562      1.00000
    250       3.0810      1.00000
    251       3.1615      1.00000
    252       3.2039      1.00000
    253       4.7363      1.00000
    254       5.0426      1.00000
    255       7.9883      0.00000
    256       8.1565      0.00000
    257       8.2295      0.00000
    258       8.2859      0.00000
    259       8.3266      0.00000
    260       8.3678      0.00000
```

The mean potential at the atoms differs from the perfect cell's so that +0.053 eV is added to each, and the perfect cell's highest filled level, 4.804 eV, is taken away. The shares are from VASP's projections on the atoms.

| Spin | Band | Level (eV) | Filling | Atoms spanned | Largest shares |
|---|---|---|---|---|---|
| up | 258 | 0.30 | 1.00 | 12.6 | Al61 16%, Al60 13%, O43 10% |
| up | 259 | 3.23 | 0.00 | 2.2 | Sc66 65%, Sc73 16% |
| down | 254 | 0.29 | 1.00 | 12 | Al61 16%, Al60 13%, O43 11% |
| down | 255 | 3.24 | 0.00 | 2.2 | Sc66 66%, Sc73 16% |

E_defect − E_perfect = −946.7415 − (−958.9641) = 12.223 eV.

With the second sampling of k the same atoms gave this.

```
   1 F= -.94670887E+03 E0= -.94670887E+03  d E =-.428330E-11  mag=     4.0000
```

There the difference is −946.7089 − (−958.9397) = 12.231 eV. The error bar is √(0.008² + 0.002²), which is rounded to 0.01 eV.

Against the pure elements, with E_F = 0, E_f = 12.223 + (−5.676) = 6.55 ± 0.01 eV. It becomes 6.55 + (−1.11) = 5.44 eV when O-rich and 6.55 + (−5.53) = 1.01 eV when O-poor.

##### Charge −1

VASP printed this energy after each step of the relaxation, in eV, and then these last iterations.

```
   1 F= -.93585937E+03 E0= -.93585936E+03  d E =-.135812E-04  mag=     1.0000
   1 F= -.93719029E+03 E0= -.93719023E+03  d E =-.937190E+03  mag=     1.0000
   2 F= -.93818116E+03 E0= -.93818116E+03  d E =-.938181E+03  mag=     1.0000
   3 F= -.93666120E+03 E0= -.93666120E+03  d E =-.936661E+03  mag=     1.0000
   4 F= -.93868856E+03 E0= -.93868856E+03  d E =-.938689E+03  mag=     1.0000
   5 F= -.93864769E+03 E0= -.93864769E+03  d E =-.938648E+03  mag=     1.0000
   6 F= -.93881975E+03 E0= -.93881975E+03  d E =-.938820E+03  mag=     1.0000
   7 F= -.93865899E+03 E0= -.93865899E+03  d E =-.938659E+03  mag=     1.0000
   8 F= -.93891797E+03 E0= -.93891797E+03  d E =-.938918E+03  mag=     1.0000
   9 F= -.93885631E+03 E0= -.93885631E+03  d E =-.938856E+03  mag=     1.0000
  10 F= -.93893682E+03 E0= -.93893682E+03  d E =-.938937E+03  mag=     1.0000
  11 F= -.93887045E+03 E0= -.93887045E+03  d E =-.938870E+03  mag=     1.0000
  12 F= -.93895594E+03 E0= -.93895594E+03  d E =-.938956E+03  mag=     1.0000
  13 F= -.93892708E+03 E0= -.93892708E+03  d E =-.938927E+03  mag=     1.0000
  14 F= -.93896735E+03 E0= -.93896735E+03  d E =-.938967E+03  mag=     1.0000
  15 F= -.93894539E+03 E0= -.93894539E+03  d E =-.938945E+03  mag=     1.0000
  16 F= -.93896333E+03 E0= -.93896333E+03  d E =-.938963E+03  mag=     1.0000
  17 F= -.93896129E+03 E0= -.93896129E+03  d E =-.938961E+03  mag=     1.0000
  18 F= -.93894918E+03 E0= -.93894918E+03  d E =-.938949E+03  mag=     1.0000
  19 F= -.93895966E+03 E0= -.93895966E+03  d E =-.938960E+03  mag=     1.0000
  20 F= -.93893629E+03 E0= -.93893629E+03  d E =-.938936E+03  mag=     1.0000
  21 F= -.93896967E+03 E0= -.93896967E+03  d E =-.938970E+03  mag=     1.0000
   1 F= -.93897136E+03 E0= -.93897136E+03  d E =-.226391E-13  mag=     1.0000

       N       E                     dE             d eps       ncg     rms          rms(c)
DAV:   1    -0.938971347537E+03   -0.93897E+03   -0.24599E-04   645   0.658E-02    0.249E-02
DAV:   2    -0.938971354557E+03   -0.70200E-05   -0.70363E-05   630   0.422E-02    0.136E-02
DAV:   3    -0.938971359116E+03   -0.45588E-05   -0.44204E-05   630   0.289E-02
   1 F= -.93897136E+03 E0= -.93897136E+03  d E =-.226391E-13  mag=     1.0000

  free  energy   TOTEN  =      -938.97135912 eV
  energy  without entropy=     -938.97135912  energy(sigma->0) =     -938.97135912
```

It has 3 electrons more than the nominal charges would give. It started from the perfect crystal's positions, with the bonds round one or two ions bent to hold the extra charge, slightly shaken. In 23 steps F fell by 3.11 eV, E0 ended at −938.9714 eV, and the largest force ended at 0.213 eV/Å. The cell's moment is 1.00 μB, against 2.00 without the defect. The relaxation and the second sampling of k took 82 min of wall time on 60 CPU cores.

Its atoms are O 1 to 47, Al 48 to 63, Sc 64 to 73 and Ce 74 to 79. These are the relaxed atoms nearest to the defect, and any others that moved far, with the moments that VASP found in their spheres.

| Atom | From the defect (Å) | Offset x, y, z (Å) | Moved (Å) | Moment (μB) |
|---|---|---|---|---|
| Al60 | 1.62 | 1.20 0.08 1.09 | 0.23 | 0.01 |
| Al61 | 1.64 | 0.58 −0.46 −1.47 | 0.19 | 0.00 |
| Sc66 | 2.36 | −2.01 0.69 1.01 | 0.12 | −0.37 |
| O25 | 2.44 | 0.10 0.87 2.28 | 0.30 | −0.01 |
| O41 | 2.76 | 1.64 0.90 −2.02 | 0.03 | 0.00 |
| O10 | 2.82 | −0.68 −0.44 −2.70 | 0.13 | −0.01 |
| O43 | 2.87 | 1.69 −1.45 1.80 | 0.14 | −0.01 |
| O17 | 2.91 | −2.76 −0.90 −0.13 | 0.03 | 0.01 |
| O39 | 2.98 | 2.51 1.32 0.90 | 0.02 | 0.00 |
| O23 | 2.99 | −1.05 −2.51 1.22 | 0.03 | 0.00 |
| Sc73 | 3.03 | 0.99 −2.84 0.39 | 0.12 | −0.16 |
| O37 | 3.13 | 1.35 −2.07 −1.92 | 0.20 | −0.01 |
| O7 | 3.24 | −2.43 1.98 −0.85 | 0.14 | −0.01 |
| O15 | 3.27 | 0.29 3.20 −0.62 | 0.04 | −0.01 |

VASP's levels round the last filled one were these, in eV.

```
 spin component 1
 k-point     1 :       0.2300   -0.1880   -0.3330
  band No.  band energies     occupation
    252       3.2101      1.00000
    253       4.1346      1.00000
    254       4.1694      1.00000
    255       4.1782      1.00000
    256       4.2464      1.00000
    257       4.9822      1.00000
    258       8.1359      0.00000
    259       8.1911      0.00000
    260       8.2377      0.00000
    261       8.3610      0.00000
    262       8.4362      0.00000
    263       8.4839      0.00000
 spin component 2
 k-point     1 :       0.2300   -0.1880   -0.3330
  band No.  band energies     occupation
    251       3.1428      1.00000
    252       3.2058      1.00000
    253       4.5994      1.00000
    254       4.7399      1.00000
    255       4.8743      1.00000
    256       7.5582      1.00000
    257       8.1200      0.00000
    258       8.1840      0.00000
    259       8.2288      0.00000
    260       8.3531      0.00000
    261       8.4353      0.00000
    262       8.4601      0.00000
```

The mean potential at the atoms differs from the perfect cell's so that +0.039 eV is added to each, and the perfect cell's highest filled level, 4.804 eV, is taken away. The shares are from VASP's projections on the atoms.

| Spin | Band | Level (eV) | Filling | Atoms spanned | Largest shares |
|---|---|---|---|---|---|
| up | 257 | 0.22 | 1.00 | 11.2 | Al61 18%, Al60 14%, O43 10% |
| up | 258 | 3.37 | 0.00 | 4 | Sc71 43%, Sc68 23%, Sc70 8% |
| down | 255 | 0.11 | 1.00 | 1.3 | Ce75 87% |
| down | 256 | 2.79 | 1.00 | 3 | Sc66 54%, Sc73 22% |
| down | 257 | 3.36 | 0.00 | 5 | Sc71 37%, Sc68 20%, Sc70 11% |

VASP's potentials at the atoms were these, in eV.

```
       1 -73.3779       2 -73.7573       3 -72.9260       4 -73.2718       5 -72.8318
       6 -73.7073       7 -73.1679       8 -72.9856       9 -73.5516      10 -72.7284
      11 -73.8553      12 -73.3170      13 -73.7084      14 -73.4819      15 -73.2399
      16 -73.2473      17 -72.7641      18 -73.3713      19 -73.4514      20 -73.1123
      21 -73.5312      22 -72.9173      23 -73.2979      24 -73.6204      25 -73.3543
      26 -73.8251      27 -72.8571      28 -73.4755      29 -73.0472      30 -73.4545
      31 -73.4159      32 -72.8882      33 -73.5018      34 -72.8841      35 -73.6548
      36 -73.4741      37 -73.3248      38 -72.9323      39 -73.3016      40 -73.0232
      41 -73.4322      42 -73.3503      43 -72.7620      44 -73.4471      45 -73.1625
      46 -73.4198      47 -73.7397      48 -76.8715      49 -76.7496      50 -76.8467
      51 -76.7978      52 -76.5732      53 -76.6330      54 -76.6873      55 -76.5088
      56 -76.6213      57 -76.7844      58 -76.6891      59 -76.9541      60 -76.4334
      61 -76.3559      62 -76.7613      63 -76.6057      64 -49.4479      65 -49.2088
      66 -49.0522      67 -49.3054      68 -50.2616      69 -49.0891      70 -49.3687
      71 -50.3014      72 -49.1435      73 -49.6197      74 -82.7981      75 -82.0967
      76 -82.9325      77 -82.8590      78 -82.3500      79 -82.9172
```

The point-charge model gives +0.158 eV for the images. Beyond 5.09 Å the 35 far atoms' potentials differ from the model's by +0.041 V, with a scatter of 0.072 V. So E_corr = 0.158 − (−1)(0.041) = +0.199 eV.

E_defect − E_perfect = −938.9714 − (−958.9641) = 19.993 eV.

With the second sampling of k the same atoms gave this.

```
   1 F= -.93894985E+03 E0= -.93894985E+03  d E =-.304573E-14  mag=     1.0000
```

There the difference is −938.9498 − (−958.9397) = 19.990 eV. The error bar is √(0.003² + 0.072² + 0.006²), which is rounded to 0.07 eV.

Against the pure elements, with E_F = 0, E_f = 19.993 + (0.199) + (−5.676) + (−1)(4.807) = 9.71 ± 0.07 eV. It becomes 9.71 + (−1.11) = 8.60 eV when O-rich and 9.71 + (−5.53) = 4.17 eV when O-poor.

##### Its transition levels

Its lowest states cross where E_F = (6.55 − (4.43))/2 = 1.06 eV, from +2 to 0 and E_F = (9.71 − (6.55))/1 = 3.16 eV, from 0 to −1.

#### The O interstitial, from void 5

##### Charge +1

VASP printed this energy after each step of the relaxation, in eV, and then these last iterations.

```
   1 F= -.96762504E+03 E0= -.96761862E+03  d E =-.128492E-01  mag=     2.0249
   1 F= -.96546008E+03 E0= -.96545737E+03  d E =-.965460E+03  mag=     2.8802
   2 F= -.96882198E+03 E0= -.96882198E+03  d E =-.968822E+03  mag=     3.0000
   3 F= -.96691637E+03 E0= -.96691637E+03  d E =-.966916E+03  mag=     3.0000
   4 F= -.96906478E+03 E0= -.96906478E+03  d E =-.969065E+03  mag=     3.0000
   5 F= -.96872629E+03 E0= -.96872629E+03  d E =-.968726E+03  mag=     3.0000
   6 F= -.96925627E+03 E0= -.96925627E+03  d E =-.969256E+03  mag=     3.0000
   7 F= -.96907276E+03 E0= -.96907276E+03  d E =-.969073E+03  mag=     3.0000
   8 F= -.96928537E+03 E0= -.96928537E+03  d E =-.969285E+03  mag=     3.0000
   9 F= -.96928908E+03 E0= -.96928908E+03  d E =-.969289E+03  mag=     3.0000
  10 F= -.96930920E+03 E0= -.96930920E+03  d E =-.969309E+03  mag=     3.0000
  11 F= -.96929756E+03 E0= -.96929756E+03  d E =-.969298E+03  mag=     3.0000
  12 F= -.96928435E+03 E0= -.96928435E+03  d E =-.969284E+03  mag=     3.0000
  13 F= -.96932151E+03 E0= -.96932151E+03  d E =-.969322E+03  mag=     3.0000
  14 F= -.96925741E+03 E0= -.96925741E+03  d E =-.969257E+03  mag=     3.0000
  15 F= -.96936528E+03 E0= -.96936528E+03  d E =-.969365E+03  mag=     3.0000
  16 F= -.96932039E+03 E0= -.96932039E+03  d E =-.969320E+03  mag=     3.0000
  17 F= -.96938104E+03 E0= -.96938104E+03  d E =-.969381E+03  mag=     3.0000
  18 F= -.96934594E+03 E0= -.96934594E+03  d E =-.969346E+03  mag=     3.0000
  19 F= -.96938025E+03 E0= -.96938025E+03  d E =-.969380E+03  mag=     3.0000
  20 F= -.96937375E+03 E0= -.96937375E+03  d E =-.969374E+03  mag=     3.0000
  21 F= -.96938016E+03 E0= -.96938016E+03  d E =-.969380E+03  mag=     3.0000
  22 F= -.96934992E+03 E0= -.96934992E+03  d E =-.969350E+03  mag=     3.0000
  23 F= -.96938195E+03 E0= -.96938195E+03  d E =-.969382E+03  mag=     3.0000
  24 F= -.96936785E+03 E0= -.96936785E+03  d E =-.969368E+03  mag=     3.0000
   1 F= -.96936945E+03 E0= -.96936945E+03  d E =-.151326E-42  mag=     3.0000

       N       E                     dE             d eps       ncg     rms          rms(c)
DAV:   1    -0.969369439612E+03   -0.96937E+03   -0.62305E-04   675   0.713E-02    0.316E-02
DAV:   2    -0.969369446816E+03   -0.72040E-05   -0.73288E-05   660   0.408E-02    0.239E-02
DAV:   3    -0.969369450853E+03   -0.40364E-05   -0.39283E-05   615   0.273E-02
   1 F= -.96936945E+03 E0= -.96936945E+03  d E =-.151326E-42  mag=     3.0000

  free  energy   TOTEN  =      -969.36945085 eV
  energy  without entropy=     -969.36945085  energy(sigma->0) =     -969.36945085
```

It has 3 holes more than the nominal charges would give. It started from PET-OMat's structure, with the bonds round one or two ions bent to hold the extra charge, slightly shaken. In 26 steps F fell by 1.74 eV, E0 ended at −969.3695 eV, and the largest force ended at 0.566 eV/Å. The cell's moment is 3.00 μB, against 2.00 without the defect. The relaxation and the second sampling of k took 58 min of wall time on 60 CPU cores.

Its atoms are O 1 to 49, Al 50 to 65, Sc 66 to 75 and Ce 76 to 81. These are the relaxed atoms nearest to the defect, and any others that moved far, with the moments that VASP found in their spheres.

| Atom | From the defect (Å) | Offset x, y, z (Å) | Moved (Å) | Moment (μB) |
|---|---|---|---|---|
| O49 (the defect's) | 0.00 | 0.00 0.00 0.00 |  | 0.00 |
| Al65 | 1.83 | 0.60 −0.21 1.72 | 0.21 | 0.00 |
| Al58 | 1.87 | −1.50 −0.44 −1.04 | 0.17 | 0.00 |
| O28 | 2.24 | −0.53 0.73 −2.05 | 0.32 | 0.00 |
| Ce80 | 2.28 | −0.06 2.26 −0.28 | 0.20 | 0.00 |
| Ce79 | 2.34 | 1.65 −0.29 −1.63 | 0.27 | 0.00 |
| O36 | 2.35 | 2.00 −0.96 0.75 | 0.62 | 0.00 |
| O41 | 2.41 | 0.15 1.56 1.84 | 0.10 | 0.00 |
| O32 | 2.52 | −1.11 −2.14 −0.71 | 0.11 | 0.00 |
| O37 | 2.68 | −2.66 0.35 0.16 | 0.18 | 0.00 |
| O45 | 2.72 | −0.74 −1.35 2.24 | 0.05 | 0.00 |
| O34 | 2.87 | 2.09 1.78 −0.80 | 0.21 | 0.00 |
| Sc67 | 3.43 | −1.28 −2.99 1.08 | 0.03 | 0.00 |
| Al52 | 3.54 | 2.24 −2.69 0.52 | 0.24 | 0.00 |
| O15 | 4.79 | 3.68 −2.67 1.50 | 0.34 | 0.00 |
| Ce77 | 5.55 | 0.33 −5.53 −0.29 | 0.10 | 0.00 |

VASP's levels round the last filled one were these, in eV.

```
 spin component 1
 k-point     1 :       0.2300   -0.1880   -0.3330
  band No.  band energies     occupation
    258       3.3421      1.00000
    259       3.3887      1.00000
    260       3.5595      1.00000
    261       4.3260      1.00000
    262       4.3433      1.00000
    263       4.6471      1.00000
    264       5.5153      0.00000
    265       5.5492      0.00000
    266       5.5836      0.00000
    267       5.6035      0.00000
    268       5.6968      0.00000
    269       5.7153      0.00000
 spin component 2
 k-point     1 :       0.2300   -0.1880   -0.3330
  band No.  band energies     occupation
    255       3.1663      1.00000
    256       3.2306      1.00000
    257       3.2958      1.00000
    258       3.3460      1.00000
    259       3.3991      1.00000
    260       3.5614      1.00000
    261       5.5170      0.00000
    262       5.5500      0.00000
    263       5.5846      0.00000
    264       5.6064      0.00000
    265       5.6984      0.00000
    266       5.7157      0.00000
```

The mean potential at the atoms differs from the perfect cell's so that +0.117 eV is added to each, and the perfect cell's highest filled level, 4.804 eV, is taken away. The shares are from VASP's projections on the atoms.

| Spin | Band | Level (eV) | Filling | Atoms spanned | Largest shares |
|---|---|---|---|---|---|
| up | 263 | −0.04 | 1.00 | 1.1 | Ce81 97% |
| up | 264 | 0.83 | 0.00 | 1.1 | Ce79 95% |
| up | 265 | 0.86 | 0.00 | 1.1 | Ce79 95%, Ce80 3% |
| up | 266 | 0.90 | 0.00 | 1.1 | Ce79 95% |
| up | 267 | 0.92 | 0.00 | 1.2 | Ce79 93%, Ce80 3% |
| up | 268 | 1.01 | 0.00 | 1.1 | Ce79 94%, Ce80 4% |
| up | 269 | 1.03 | 0.00 | 1.1 | Ce79 96% |
| down | 260 | −1.13 | 1.00 | 7.6 | O49 25%, O36 17%, O28 16% |
| down | 261 | 0.83 | 0.00 | 1.1 | Ce79 95% |
| down | 262 | 0.86 | 0.00 | 1.1 | Ce79 95% |
| down | 263 | 0.90 | 0.00 | 1.1 | Ce79 95% |
| down | 264 | 0.92 | 0.00 | 1.2 | Ce79 93%, Ce80 3% |
| down | 265 | 1.01 | 0.00 | 1.1 | Ce79 94%, Ce80 4% |
| down | 266 | 1.03 | 0.00 | 1.1 | Ce79 96% |

VASP's potentials at the atoms were these, in eV.

```
       1 -73.1793       2 -73.2268       3 -72.6305       4 -73.5223       5 -72.6707
       6 -73.2842       7 -73.6315       8 -72.7144       9 -73.4072      10 -73.4793
      11 -73.8556      12 -73.1189      13 -73.3858      14 -73.1775      15 -72.8246
      16 -73.1462      17 -73.2026      18 -73.6451      19 -73.1848      20 -72.5957
      21 -73.1892      22 -72.9647      23 -73.1827      24 -73.5798      25 -73.1320
      26 -73.6392      27 -72.6147      28 -73.1049      29 -73.4844      30 -73.4497
      31 -73.4719      32 -72.6684      33 -73.7298      34 -73.6950      35 -73.5041
      36 -73.1762      37 -73.4309      38 -73.3022      39 -73.0111      40 -73.0845
      41 -72.7999      42 -73.7499      43 -73.2341      44 -72.8565      45 -73.2025
      46 -72.8128      47 -72.7787      48 -73.5663      49 -73.0911      50 -76.6353
      51 -76.4566      52 -76.7011      53 -76.6585      54 -76.2980      55 -76.7110
      56 -76.4606      57 -76.3868      58 -76.5560      59 -76.6200      60 -76.5907
      61 -76.9949      62 -76.3572      63 -76.6929      64 -76.3389      65 -76.2496
      66 -48.8522      67 -49.1766      68 -50.2766      69 -49.1875      70 -49.8969
      71 -49.2007      72 -49.0473      73 -49.7465      74 -49.1707      75 -50.1327
      76 -82.7250      77 -86.6584      78 -82.7383      79 -87.2580      80 -86.6760
      81 -82.4273
```

Ce77, 5.5 Å away, lies 4.6 V from the far atoms' median, and its moment has gone from −0.98 to 0.00 μB, so it holds a carrier. So the alignment leaves out O4, O10, O17 and Ce77.

The point-charge model gives +0.158 eV for the images. Beyond 5.09 Å the 28 remaining far atoms' potentials differ from the model's by −0.060 V, with a scatter of 0.082 V. So E_corr = 0.158 − (+1)(−0.060) = +0.218 eV.

E_defect − E_perfect = −969.3695 − (−958.9641) = −10.405 eV.

With the second sampling of k the same atoms gave this.

```
   1 F= -.96936403E+03 E0= -.96936403E+03  d E =-.496452E-15  mag=     3.0000
```

There the difference is −969.3640 − (−958.9397) = −10.424 eV. The error bar is √(0.019² + 0.082² + 0.018²), which is rounded to 0.09 eV.

Against the pure elements, with E_F = 0, E_f = −10.405 + (0.218) − (−5.676) + (+1)(4.807) = 0.30 ± 0.09 eV. It becomes 0.30 − (−1.11) = 1.41 eV when O-rich and 0.30 − (−5.53) = 5.83 eV when O-poor.

##### Charge 0

VASP printed this energy after each step of the relaxation, in eV, and then these last iterations.

```
   1 F= -.96325306E+03 E0= -.96324555E+03  d E =-.150216E-01  mag=     3.3136
   1 F= -.96196512E+03 E0= -.96196326E+03  d E =-.961965E+03  mag=     4.0000
   2 F= -.96440467E+03 E0= -.96440467E+03  d E =-.964405E+03  mag=     4.0000
   1 F= -.96440515E+03 E0= -.96440515E+03  d E =-.216019E-16  mag=     4.0000
   1 F= -.96434104E+03 E0= -.96434104E+03  d E =-.181032E-19  mag=     2.0119
   1 F= -.96424633E+03 E0= -.96424633E+03  d E =-.873207E-46  mag=     4.0000
   1 F= -.96474375E+03 E0= -.96474375E+03  d E =-.104739E-53  mag=     3.9999
   1 F= -.96437878E+03 E0= -.96437878E+03  d E =-.208097E-30  mag=     3.9392
   1 F= -.96480146E+03 E0= -.96480146E+03  d E =-.440952E-26  mag=     4.0010
   1 F= -.96480415E+03 E0= -.96480415E+03  d E =-.221444E-26  mag=     4.0000
   1 F= -.96332160E+03 E0= -.96332160E+03  d E =-.963322E+03  mag=     4.0000
   2 F= -.96485415E+03 E0= -.96485415E+03  d E =-.964854E+03  mag=     4.0000
   3 F= -.96451108E+03 E0= -.96451108E+03  d E =-.964511E+03  mag=     4.0000
   4 F= -.96484269E+03 E0= -.96484269E+03  d E =-.964843E+03  mag=     4.0000
   5 F= -.96478867E+03 E0= -.96478867E+03  d E =-.964789E+03  mag=     4.0000
   6 F= -.96486852E+03 E0= -.96486852E+03  d E =-.964869E+03  mag=     4.0000
   7 F= -.96484388E+03 E0= -.96484388E+03  d E =-.964844E+03  mag=     4.0000
   8 F= -.96489593E+03 E0= -.96489593E+03  d E =-.964896E+03  mag=     4.0000
   9 F= -.96485026E+03 E0= -.96485026E+03  d E =-.964850E+03  mag=     4.0000
  10 F= -.96490343E+03 E0= -.96490343E+03  d E =-.964903E+03  mag=     4.0000
  11 F= -.96487205E+03 E0= -.96487205E+03  d E =-.964872E+03  mag=     4.0000
  12 F= -.96490676E+03 E0= -.96490676E+03  d E =-.964907E+03  mag=     4.0000
  13 F= -.96488368E+03 E0= -.96488368E+03  d E =-.964884E+03  mag=     4.0000
  14 F= -.96490221E+03 E0= -.96490221E+03  d E =-.964902E+03  mag=     4.0000
  15 F= -.96488444E+03 E0= -.96488444E+03  d E =-.964884E+03  mag=     4.0000
  16 F= -.96489661E+03 E0= -.96489661E+03  d E =-.964897E+03  mag=     4.0000
  17 F= -.96482898E+03 E0= -.96482898E+03  d E =-.964829E+03  mag=     4.0000
   1 F= -.96489804E+03 E0= -.96489804E+03  d E =-.221739E-11  mag=     4.0000

       N       E                     dE             d eps       ncg     rms          rms(c)
DAV:   1    -0.964898000271E+03   -0.96490E+03   -0.20604E-03   870   0.104E-01    0.447E-02
DAV:   2    -0.964898024634E+03   -0.24363E-04   -0.22581E-04   660   0.773E-02    0.363E-02
DAV:   3    -0.964898035878E+03   -0.11245E-04   -0.11388E-04   660   0.470E-02
   1 F= -.96489804E+03 E0= -.96489804E+03  d E =-.221739E-11  mag=     4.0000

  free  energy   TOTEN  =      -964.89803588 eV
  energy  without entropy=     -964.89803588  energy(sigma->0) =     -964.89803588
```

It has 2 holes more than the nominal charges would give. It started from PET-OMat's structure, with the bonds round one or two ions bent to hold the extra charge, slightly shaken. In 28 steps F fell by 1.64 eV, E0 ended at −964.8980 eV, and the largest force ended at 0.241 eV/Å. The cell's moment is 4.00 μB, against 2.00 without the defect. The last 19 of those steps, a run of their own, and the second sampling of k took 74 min of wall time on 60 CPU cores.

Its atoms are O 1 to 49, Al 50 to 65, Sc 66 to 75 and Ce 76 to 81. These are the relaxed atoms nearest to the defect, and any others that moved far, with the moments that VASP found in their spheres.

| Atom | From the defect (Å) | Offset x, y, z (Å) | Moved (Å) | Moment (μB) |
|---|---|---|---|---|
| O49 (the defect's) | 0.00 | 0.00 0.00 0.00 |  | 0.00 |
| Al65 | 1.81 | 0.61 −0.21 1.70 | 0.21 | 0.00 |
| Al58 | 1.85 | −1.45 −0.45 −1.05 | 0.20 | 0.00 |
| Ce80 | 2.27 | 0.02 2.24 −0.31 | 0.18 | 0.00 |
| O28 | 2.28 | −0.59 0.79 −2.05 | 0.36 | 0.00 |
| O36 | 2.40 | 2.03 −1.00 0.80 | 0.65 | 0.00 |
| O41 | 2.41 | 0.18 1.55 1.84 | 0.13 | 0.00 |
| Ce79 | 2.44 | 1.75 −0.30 −1.68 | 0.19 | 0.98 |
| O32 | 2.54 | −1.11 −2.17 −0.72 | 0.12 | 0.00 |
| O37 | 2.68 | −2.66 0.29 0.15 | 0.20 | 0.00 |
| O45 | 2.71 | −0.72 −1.37 2.22 | 0.04 | 0.00 |
| O34 | 3.00 | 2.14 1.93 −0.82 | 0.12 | 0.00 |
| Sc67 | 3.43 | −1.25 −3.01 1.07 | 0.03 | 0.00 |
| Al52 | 3.56 | 2.25 −2.71 0.50 | 0.24 | 0.00 |
| O15 | 4.83 | 3.70 −2.73 1.46 | 0.37 | 0.00 |
| Ce77 | 5.58 | 0.37 −5.56 −0.29 | 0.10 | 0.00 |

VASP's levels round the last filled one were these, in eV.

```
 spin component 1
 k-point     1 :       0.2300   -0.1880   -0.3330
  band No.  band energies     occupation
    259       3.5623      1.00000
    260       3.6570      1.00000
    261       4.2852      1.00000
    262       4.3013      1.00000
    263       4.3615      1.00000
    264       4.5021      1.00000
    265       6.0379      0.00000
    266       6.1299      0.00000
    267       6.1717      0.00000
    268       6.1938      0.00000
    269       6.2150      0.00000
    270       6.2359      0.00000
 spin component 2
 k-point     1 :       0.2300   -0.1880   -0.3330
  band No.  band energies     occupation
    255       3.2049      1.00000
    256       3.2447      1.00000
    257       3.3246      1.00000
    258       3.3925      1.00000
    259       3.5708      1.00000
    260       3.6614      1.00000
    261       6.0396      0.00000
    262       6.1306      0.00000
    263       6.1738      0.00000
    264       6.1947      0.00000
    265       6.2162      0.00000
    266       6.2380      0.00000
```

The mean potential at the atoms differs from the perfect cell's so that +0.052 eV is added to each, and the perfect cell's highest filled level, 4.804 eV, is taken away. The shares are from VASP's projections on the atoms.

| Spin | Band | Level (eV) | Filling | Atoms spanned | Largest shares |
|---|---|---|---|---|---|
| up | 264 | −0.25 | 1.00 | 1.1 | Ce81 96% |
| up | 265 | 1.29 | 0.00 | 1 | Ce77 99% |
| up | 266 | 1.38 | 0.00 | 1.1 | Ce77 97% |
| up | 267 | 1.42 | 0.00 | 1.1 | Ce77 96% |
| up | 268 | 1.44 | 0.00 | 1.1 | Ce77 95% |
| up | 269 | 1.46 | 0.00 | 1.1 | Ce77 96% |
| up | 270 | 1.48 | 0.00 | 1.5 | Ce77 82%, Ce80 13% |
| down | 260 | −1.09 | 1.00 | 6.7 | O49 26%, O28 24%, O36 11% |
| down | 261 | 1.29 | 0.00 | 1 | Ce77 99% |
| down | 262 | 1.38 | 0.00 | 1.1 | Ce77 97% |
| down | 263 | 1.42 | 0.00 | 1.1 | Ce77 96% |
| down | 264 | 1.44 | 0.00 | 1.1 | Ce77 95% |
| down | 265 | 1.46 | 0.00 | 1.1 | Ce77 96% |
| down | 266 | 1.49 | 0.00 | 1.4 | Ce77 83%, Ce80 12% |

An extra carrier sits on Ce77, 5.6 Å away, so this state is a polaron at a distance from the defect, and a nearer ion might bind it more strongly.

E_defect − E_perfect = −964.8980 − (−958.9641) = −5.934 eV.

With the second sampling of k the same atoms gave this.

```
   1 F= -.96488281E+03 E0= -.96488281E+03  d E =-.253100E-12  mag=     4.0000
```

There the difference is −964.8828 − (−958.9397) = −5.943 eV. The error bar is √(0.009² + 0.015²), which is rounded to 0.02 eV.

Against the pure elements, with E_F = 0, E_f = −5.934 − (−5.676) = −0.26 ± 0.02 eV. It becomes −0.26 − (−1.11) = 0.85 eV when O-rich and −0.26 − (−5.53) = 5.28 eV when O-poor.

##### Charge −1

VASP printed this energy after each step of the relaxation, in eV, and then these last iterations.

```
   1 F= -.95902870E+03 E0= -.95902870E+03  d E =-.480102E-14  mag=     3.0000
   1 F= -.95750810E+03 E0= -.95750810E+03  d E =-.957508E+03  mag=     3.0000
   2 F= -.95950999E+03 E0= -.95950999E+03  d E =-.959510E+03  mag=     3.0000
   3 F= -.95867478E+03 E0= -.95867478E+03  d E =-.958675E+03  mag=     3.0000
   4 F= -.95975416E+03 E0= -.95975416E+03  d E =-.959754E+03  mag=     3.0000
   5 F= -.95931135E+03 E0= -.95931135E+03  d E =-.959311E+03  mag=     3.0000
   6 F= -.95975060E+03 E0= -.95975060E+03  d E =-.959751E+03  mag=     3.0000
   7 F= -.95973468E+03 E0= -.95973468E+03  d E =-.959735E+03  mag=     3.0000
   8 F= -.95976608E+03 E0= -.95976608E+03  d E =-.959766E+03  mag=     3.0000
   9 F= -.95969659E+03 E0= -.95969659E+03  d E =-.959697E+03  mag=     3.0000
  10 F= -.95983296E+03 E0= -.95983296E+03  d E =-.959833E+03  mag=     3.0000
  11 F= -.95971823E+03 E0= -.95971823E+03  d E =-.959718E+03  mag=     3.0000
  12 F= -.95986666E+03 E0= -.95986666E+03  d E =-.959867E+03  mag=     3.0000
  13 F= -.95980445E+03 E0= -.95980445E+03  d E =-.959804E+03  mag=     3.0000
  14 F= -.95987080E+03 E0= -.95987080E+03  d E =-.959871E+03  mag=     3.0000
  15 F= -.95985658E+03 E0= -.95985658E+03  d E =-.959857E+03  mag=     3.0000
  16 F= -.95987328E+03 E0= -.95987328E+03  d E =-.959873E+03  mag=     3.0000
  17 F= -.95984219E+03 E0= -.95984219E+03  d E =-.959842E+03  mag=     3.0000
  18 F= -.95987557E+03 E0= -.95987557E+03  d E =-.959876E+03  mag=     3.0000
  19 F= -.95986728E+03 E0= -.95986728E+03  d E =-.959867E+03  mag=     3.0000
  20 F= -.95986678E+03 E0= -.95986678E+03  d E =-.959867E+03  mag=     3.0000
  21 F= -.95984301E+03 E0= -.95984301E+03  d E =-.959843E+03  mag=     3.0000
   1 F= -.95986948E+03 E0= -.95986948E+03  d E =-.504863E-11  mag=     3.0000

       N       E                     dE             d eps       ncg     rms          rms(c)
DAV:   1    -0.959869445319E+03   -0.95987E+03   -0.13958E-03   688   0.128E-01    0.353E-02
DAV:   2    -0.959869469561E+03   -0.24242E-04   -0.23299E-04   624   0.741E-02    0.270E-02
DAV:   3    -0.959869482595E+03   -0.13033E-04   -0.12941E-04   576   0.550E-02
   1 F= -.95986948E+03 E0= -.95986948E+03  d E =-.504863E-11  mag=     3.0000

  free  energy   TOTEN  =      -959.86948259 eV
  energy  without entropy=     -959.86948259  energy(sigma->0) =     -959.86948259
```

It has 1 hole more than the nominal charges would give. It started from PET-OMat's structure, with the bonds round one or two ions bent to hold the extra charge, slightly shaken. In 23 steps F fell by 0.84 eV, E0 ended at −959.8695 eV, and the largest force ended at 0.294 eV/Å. The cell's moment is 3.00 μB, against 2.00 without the defect. The relaxation and the second sampling of k took 158 min of wall time on 16 CPU cores.

Its atoms are O 1 to 49, Al 50 to 65, Sc 66 to 75 and Ce 76 to 81. These are the relaxed atoms nearest to the defect, and any others that moved far, with the moments that VASP found in their spheres.

| Atom | From the defect (Å) | Offset x, y, z (Å) | Moved (Å) | Moment (μB) |
|---|---|---|---|---|
| O49 (the defect's) | 0.00 | 0.00 0.00 0.00 |  | 0.00 |
| Al65 | 1.81 | 0.60 −0.21 1.69 | 0.22 | 0.00 |
| Al58 | 1.86 | −1.46 −0.45 −1.05 | 0.20 | 0.00 |
| Ce80 | 2.26 | −0.03 2.24 −0.33 | 0.19 | 0.00 |
| O28 | 2.28 | −0.62 0.78 −2.05 | 0.37 | 0.00 |
| O36 | 2.40 | 2.03 −0.99 0.80 | 0.66 | 0.00 |
| O41 | 2.41 | 0.17 1.55 1.84 | 0.13 | 0.00 |
| Ce79 | 2.43 | 1.73 −0.30 −1.68 | 0.20 | 0.98 |
| O32 | 2.53 | −1.09 −2.16 −0.74 | 0.09 | 0.00 |
| O37 | 2.66 | −2.64 0.29 0.18 | 0.17 | 0.00 |
| O45 | 2.70 | −0.73 −1.35 2.22 | 0.03 | 0.00 |
| O34 | 2.95 | 2.09 1.92 −0.82 | 0.16 | 0.00 |
| Sc67 | 3.43 | −1.25 −3.02 1.05 | 0.01 | 0.00 |
| Al52 | 3.54 | 2.23 −2.71 0.50 | 0.22 | 0.00 |
| O15 | 4.81 | 3.69 −2.73 1.46 | 0.36 | 0.00 |

VASP's levels round the last filled one were these, in eV.

```
 spin component 1
 k-point     1 :       0.2300   -0.1880   -0.3330
  band No.  band energies     occupation
    259       3.5098      1.00000
    260       3.5518      1.00000
    261       4.2470      1.00000
    262       4.2596      1.00000
    263       4.3895      1.00000
    264       4.5519      1.00000
    265       6.2035      0.00000
    266       6.2552      0.00000
    267       6.2708      0.00000
    268       6.3189      0.00000
    269       6.3674      0.00000
    270       6.3775      0.00000
 spin component 2
 k-point     1 :       0.2300   -0.1880   -0.3330
  band No.  band energies     occupation
    256       3.2271      1.00000
    257       3.3327      1.00000
    258       3.3930      1.00000
    259       3.5173      1.00000
    260       3.5571      1.00000
    261       4.7928      1.00000
    262       6.2061      0.00000
    263       6.2575      0.00000
    264       6.2773      0.00000
    265       6.3275      0.00000
    266       6.3679      0.00000
    267       6.3794      0.00000
```

The mean potential at the atoms differs from the perfect cell's so that −0.016 eV is added to each, and the perfect cell's highest filled level, 4.804 eV, is taken away. The shares are from VASP's projections on the atoms.

| Spin | Band | Level (eV) | Filling | Atoms spanned | Largest shares |
|---|---|---|---|---|---|
| up | 264 | −0.27 | 1.00 | 1.1 | Ce81 96% |
| up | 265 | 1.38 | 0.00 | 1.1 | Ce80 96% |
| up | 266 | 1.44 | 0.00 | 1.1 | Ce80 97% |
| up | 267 | 1.45 | 0.00 | 1.1 | Ce80 97% |
| up | 268 | 1.50 | 0.00 | 1.1 | Ce80 96% |
| up | 269 | 1.55 | 0.00 | 1.1 | Ce80 96% |
| up | 270 | 1.56 | 0.00 | 1.1 | Ce80 97% |
| down | 261 | −0.03 | 1.00 | 1 | Ce77 99% |
| down | 262 | 1.39 | 0.00 | 1.1 | Ce80 96% |
| down | 263 | 1.44 | 0.00 | 1.1 | Ce80 97% |
| down | 264 | 1.46 | 0.00 | 1 | Ce80 98% |
| down | 265 | 1.51 | 0.00 | 1.1 | Ce80 95% |
| down | 266 | 1.55 | 0.00 | 1.1 | Ce80 96% |
| down | 267 | 1.56 | 0.00 | 1.1 | Ce80 97% |

VASP's potentials at the atoms were these, in eV.

```
       1 -73.3557       2 -73.2421       3 -72.5793       4 -73.1414       5 -72.7289
       6 -73.3718       7 -73.2846       8 -72.8455       9 -73.4828      10 -72.7468
      11 -73.7373      12 -73.2832      13 -73.5185      14 -73.2822      15 -72.8773
      16 -73.1980      17 -72.7935      18 -73.3937      19 -73.1397      20 -72.6599
      21 -73.2451      22 -72.9767      23 -73.2276      24 -73.6154      25 -73.3155
      26 -73.5874      27 -72.7091      28 -72.8849      29 -72.9479      30 -73.5311
      31 -73.5041      32 -72.6937      33 -73.3579      34 -73.3437      35 -73.6002
      36 -73.0408      37 -73.4238      38 -73.3418      39 -73.0475      40 -73.1404
      41 -72.7065      42 -73.7491      43 -73.1826      44 -72.9232      45 -73.2064
      46 -72.9382      47 -72.7545      48 -73.5463      49 -72.6992      50 -76.6240
      51 -76.5641      52 -76.6368      53 -76.7644      54 -76.4406      55 -76.6437
      56 -76.5854      57 -76.4488      58 -76.5346      59 -76.7163      60 -76.7647
      61 -76.7976      62 -76.5128      63 -76.5422      64 -76.3161      65 -76.1911
      66 -48.8767      67 -49.2235      68 -50.1824      69 -49.1482      70 -49.9650
      71 -49.1768      72 -49.0878      73 -49.7992      74 -49.1594      75 -50.1065
      76 -82.6679      77 -82.1677      78 -82.8183      79 -82.8076      80 -86.5522
      81 -82.5317
```

The point-charge model gives +0.158 eV for the images. Beyond 5.09 Å the 33 far atoms' potentials differ from the model's by −0.098 V, with a scatter of 0.075 V. So E_corr = 0.158 − (−1)(−0.098) = +0.059 eV.

E_defect − E_perfect = −959.8695 − (−958.9641) = −0.905 eV.

With the second sampling of k the same atoms gave this.

```
   1 F= -.95982450E+03 E0= -.95982450E+03  d E =-.182224E-12  mag=     3.0000
```

There the difference is −959.8245 − (−958.9397) = −0.885 eV. The error bar is √(0.021² + 0.075² + 0.012²), which is rounded to 0.08 eV.

Against the pure elements, with E_F = 0, E_f = −0.905 + (0.059) − (−5.676) + (−1)(4.807) = 0.02 ± 0.08 eV. It becomes 0.02 − (−1.11) = 1.13 eV when O-rich and 0.02 − (−5.53) = 5.56 eV when O-poor.

##### Charge −2

VASP printed this energy after each step of the relaxation, in eV, and then these last iterations.

```
   1 F= -.95342351E+03 E0= -.95342351E+03  d E =-.809020E-12  mag=     2.0000
   1 F= -.95274401E+03 E0= -.95274401E+03  d E =-.952744E+03  mag=     2.0000
   1 F= -.95428489E+03 E0= -.95428489E+03  d E =-.379524E-22  mag=     2.0000
   1 F= -.95413874E+03 E0= -.95413874E+03  d E =-.553636E-15  mag=     2.0000
   1 F= -.95447105E+03 E0= -.95447105E+03  d E =-.585615E-12  mag=     2.0000
   1 F= -.95429672E+03 E0= -.95429672E+03  d E =-.988728E-15  mag=     2.0000
   1 F= -.95453256E+03 E0= -.95453256E+03  d E =-.117178E-15  mag=     2.0000
   1 F= -.95447855E+03 E0= -.95447855E+03  d E =-.264272E-12  mag=     2.0000
   1 F= -.95456034E+03 E0= -.95456034E+03  d E =-.203936E-17  mag=     2.0000
   1 F= -.95453959E+03 E0= -.95453959E+03  d E =-.403443E-13  mag=     2.0000
   1 F= -.95457096E+03 E0= -.95457096E+03  d E =-.819961E-16  mag=     2.0000
   1 F= -.95456659E+03 E0= -.95456659E+03  d E =-.913432E-14  mag=     2.0000
   1 F= -.95457598E+03 E0= -.95457598E+03  d E =-.123068E-20  mag=     2.0000
   1 F= -.95456966E+03 E0= -.95456966E+03  d E =-.351434E-11  mag=     2.0000
   1 F= -.95457873E+03 E0= -.95457873E+03  d E =-.304473E-13  mag=     2.0000
   1 F= -.95456819E+03 E0= -.95456819E+03  d E =-.179222E-12  mag=     2.0000
   1 F= -.95458064E+03 E0= -.95458064E+03  d E =-.162633E-11  mag=     2.0000
   1 F= -.95456610E+03 E0= -.95456610E+03  d E =-.102405E-11  mag=     2.0000
   1 F= -.95458218E+03 E0= -.95458218E+03  d E =-.294386E-11  mag=     2.0000

       N       E                     dE             d eps       ncg     rms          rms(c)
...
DAV:   8    -0.954582682347E+03    0.50868E-03   -0.91331E-03  1656   0.308E-01    0.199E-01
DAV:   9    -0.954582103582E+03    0.57876E-03   -0.37552E-03  1672   0.257E-01    0.137E-01
DAV:  10    -0.954582797575E+03   -0.69399E-03   -0.93382E-03  1512   0.312E-01    0.200E-01
DAV:  11    -0.954582193080E+03    0.60449E-03   -0.24704E-03  1456   0.178E-01    0.124E-01
DAV:  12    -0.954582133799E+03    0.59282E-04   -0.21820E-03  1264   0.122E-01    0.416E-02
DAV:  13    -0.954582182269E+03   -0.48471E-04   -0.21274E-04   664   0.747E-02
   1 F= -.95458218E+03 E0= -.95458218E+03  d E =-.294386E-11  mag=     2.0000

  free  energy   TOTEN  =      -954.58218227 eV
  energy  without entropy=     -954.58218227  energy(sigma->0) =     -954.58218227
```

At this charge every ion could keep its nominal one. It started from PET-OMat's structure, slightly shaken. In 19 steps F fell by 1.16 eV, E0 ended at −954.5822 eV, and the largest force ended at 0.081 eV/Å. The cell's moment is 2.00 μB, against 2.00 without the defect. The relaxation and the second sampling of k took 87 min of wall time on 16 CPU cores.

Its atoms are O 1 to 49, Al 50 to 65, Sc 66 to 75 and Ce 76 to 81. These are the relaxed atoms nearest to the defect, and any others that moved far, with the moments that VASP found in their spheres.

| Atom | From the defect (Å) | Offset x, y, z (Å) | Moved (Å) | Moment (μB) |
|---|---|---|---|---|
| O49 (the defect's) | 0.00 | 0.00 0.00 0.00 |  | 0.00 |
| Al65 | 1.80 | 0.61 −0.17 1.69 | 0.22 | 0.00 |
| Al58 | 1.83 | −1.44 −0.42 −1.05 | 0.22 | 0.00 |
| O28 | 2.32 | −0.59 0.72 −2.13 | 0.38 | 0.00 |
| Ce80 | 2.34 | 0.02 2.32 −0.34 | 0.13 | −0.98 |
| O36 | 2.40 | 2.06 −0.93 0.79 | 0.69 | 0.00 |
| Ce79 | 2.41 | 1.70 −0.26 −1.69 | 0.21 | 0.98 |
| O41 | 2.49 | 0.18 1.56 1.93 | 0.19 | 0.00 |
| O32 | 2.53 | −1.11 −2.15 −0.75 | 0.12 | 0.00 |
| O37 | 2.68 | −2.65 0.33 0.13 | 0.19 | 0.00 |
| O45 | 2.69 | −0.73 −1.33 2.22 | 0.04 | 0.00 |
| O34 | 3.07 | 2.21 1.92 −0.91 | 0.03 | 0.00 |
| Sc67 | 3.40 | −1.24 −2.99 1.04 | 0.01 | 0.00 |
| Al52 | 3.51 | 2.24 −2.66 0.50 | 0.22 | 0.00 |
| O15 | 4.79 | 3.68 −2.69 1.48 | 0.36 | 0.00 |

VASP's levels round the last filled one were these, in eV.

```
 spin component 1
 k-point     1 :       0.2300   -0.1880   -0.3330
  band No.  band energies     occupation
    259       3.6477      1.00000
    260       3.7346      1.00000
    261       4.2908      1.00000
    262       4.3008      1.00000
    263       4.4268      1.00000
    264       4.4721      1.00000
    265       8.2343      0.00000
    266       8.3094      0.00000
    267       8.3375      0.00000
    268       8.4345      0.00000
    269       8.5387      0.00000
    270       8.5885      0.00000
 spin component 2
 k-point     1 :       0.2300   -0.1880   -0.3330
  band No.  band energies     occupation
    257       3.3465      1.00000
    258       3.5146      1.00000
    259       3.6538      1.00000
    260       3.7273      1.00000
    261       4.7326      1.00000
    262       5.0426      1.00000
    263       8.2282      0.00000
    264       8.2943      0.00000
    265       8.3347      0.00000
    266       8.4323      0.00000
    267       8.5348      0.00000
    268       8.5855      0.00000
```

The mean potential at the atoms differs from the perfect cell's so that −0.080 eV is added to each, and the perfect cell's highest filled level, 4.804 eV, is taken away. The shares are from VASP's projections on the atoms.

| Spin | Band | Level (eV) | Filling | Atoms spanned | Largest shares |
|---|---|---|---|---|---|
| up | 264 | −0.41 | 1.00 | 1.1 | Ce81 95% |
| up | 265 | 3.35 | 0.00 | 2.9 | Sc68 47%, Sc75 34%, Sc67 4% |
| down | 262 | 0.16 | 1.00 | 1.1 | Ce80 97% |
| down | 263 | 3.34 | 0.00 | 3.4 | Sc68 44%, Sc75 31%, Sc67 5% |

VASP's potentials at the atoms were these, in eV.

```
       1 -73.3680       2 -73.2739       3 -72.6220       4 -73.2324       5 -72.8066
       6 -73.3638       7 -73.3317       8 -72.8578       9 -73.3217      10 -72.8361
      11 -73.7437      12 -73.3444      13 -73.4922      14 -73.2864      15 -72.8678
      16 -73.2207      17 -72.8986      18 -73.3778      19 -73.1154      20 -72.6638
      21 -73.2151      22 -73.0298      23 -73.3063      24 -73.6990      25 -73.3733
      26 -73.6029      27 -72.7514      28 -72.4754      29 -72.8852      30 -73.5664
      31 -73.2893      32 -72.7097      33 -73.4072      34 -72.7605      35 -73.6993
      36 -73.0359      37 -73.3992      38 -73.4350      39 -73.1553      40 -73.1867
      41 -72.3024      42 -73.3505      43 -73.3058      44 -72.9797      45 -73.2502
      46 -72.8829      47 -72.7435      48 -73.5425      49 -72.2929      50 -76.6950
      51 -76.6314      52 -76.7149      53 -76.8156      54 -76.4812      55 -76.5063
      56 -76.6577      57 -76.5347      58 -76.4168      59 -76.7363      60 -76.7940
      61 -76.8121      62 -76.5937      63 -76.5152      64 -76.3843      65 -76.1322
      66 -48.7489      67 -49.2479      68 -50.2355      69 -49.1412      70 -49.8623
      71 -49.2057      72 -49.0610      73 -49.6396      74 -49.2060      75 -50.2096
      76 -82.7915      77 -82.2364      78 -82.7837      79 -82.6202      80 -81.9690
      81 -82.6417
```

The point-charge model gives +0.631 eV for the images. Beyond 5.09 Å the 32 far atoms' potentials differ from the model's by −0.109 V, with a scatter of 0.089 V. So E_corr = 0.631 − (−2)(−0.109) = +0.412 eV.

E_defect − E_perfect = −954.5822 − (−958.9641) = 4.382 eV.

With the second sampling of k the same atoms gave this.

```
   1 F= -.95442258E+03 E0= -.95442258E+03  d E =-.106017E-23  mag=     2.0000
```

There the difference is −954.4226 − (−958.9397) = 4.517 eV. The error bar is √(0.135² + 0.179² + 0.004²), which is rounded to 0.23 eV.

Against the pure elements, with E_F = 0, E_f = 4.382 + (0.412) − (−5.676) + (−2)(4.807) = 0.86 ± 0.23 eV. It becomes 0.86 − (−1.11) = 1.97 eV when O-rich and 0.86 − (−5.53) = 6.39 eV when O-poor.

##### Its transition levels

Its lowest states cross where E_F = (0.02 − (−0.26))/1 = 0.28 eV, from 0 to −1 and E_F = (0.86 − (0.02))/1 = 0.83 eV, from −1 to −2.

### Self-trapping

A carrier can trap itself in the perfect crystal, if the ions' relaxation pays for its confinement. To test that, it's added to the perfect supercell and started on one ion of the kind that makes up its band's edge, which needn't be the best site.

#### An added hole

VASP printed this energy after each step of the relaxation, in eV, and then these last iterations.

```
   1 F= -.96379378E+03 E0= -.96379378E+03  d E =-.221038E-57  mag=     3.0000
   1 F= -.96314731E+03 E0= -.96314731E+03  d E =-.963147E+03  mag=     3.0000
   2 F= -.96394025E+03 E0= -.96394025E+03  d E =-.963940E+03  mag=     3.0000
   3 F= -.96379650E+03 E0= -.96379650E+03  d E =-.963796E+03  mag=     3.0000
   4 F= -.96400368E+03 E0= -.96400368E+03  d E =-.964004E+03  mag=     3.0000
   5 F= -.96392526E+03 E0= -.96392526E+03  d E =-.963925E+03  mag=     3.0000
   6 F= -.96401492E+03 E0= -.96401492E+03  d E =-.964015E+03  mag=     3.0000
   7 F= -.96397653E+03 E0= -.96397653E+03  d E =-.963977E+03  mag=     3.0000
   8 F= -.96402052E+03 E0= -.96402052E+03  d E =-.964021E+03  mag=     3.0000
   9 F= -.96400147E+03 E0= -.96400147E+03  d E =-.964001E+03  mag=     3.0000
  10 F= -.96401972E+03 E0= -.96401972E+03  d E =-.964020E+03  mag=     3.0000
  11 F= -.96395537E+03 E0= -.96395537E+03  d E =-.963955E+03  mag=     3.0000
  12 F= -.96402035E+03 E0= -.96402035E+03  d E =-.964020E+03  mag=     3.0000
  13 F= -.96400054E+03 E0= -.96400054E+03  d E =-.964001E+03  mag=     3.0000
   1 F= -.96400342E+03 E0= -.96400342E+03  d E =-.312780E-21  mag=     3.0000
   1 F= -.96405734E+03 E0= -.96405734E+03  d E =-.597142E-62  mag=     3.0000

       N       E                     dE             d eps       ncg     rms          rms(c)
DAV:   1    -0.964057300522E+03   -0.96406E+03   -0.99446E-04   616   0.136E-01    0.437E-02
DAV:   2    -0.964057326935E+03   -0.26413E-04   -0.26214E-04   624   0.722E-02    0.236E-02
DAV:   3    -0.964057341671E+03   -0.14736E-04   -0.14528E-04   592   0.595E-02
   1 F= -.96405734E+03 E0= -.96405734E+03  d E =-.597142E-62  mag=     3.0000

  free  energy   TOTEN  =      -964.05734167 eV
  energy  without entropy=     -964.05734167  energy(sigma->0) =     -964.05734167
```

It started from the perfect crystal's positions, with the bonds round one or two ions bent to hold the extra charge, slightly shaken. In 16 steps F fell by 0.26 eV, E0 ended at −964.0573 eV, and the largest force ended at 0.321 eV/Å. The optimiser still expected 0.23 eV from the forces, but its steps no longer bore that out: the lowest energy so far fell by only 0.042 eV over the last eight. That is taken as what is left in the error bar, and the energy is an upper bound. The cell's moment is 3.00 μB, against 2.00 without the defect. The relaxation and the second sampling of k took 124 min of wall time on 16 CPU cores.

Its atoms are O 1 to 48, Al 49 to 64, Sc 65 to 74 and Ce 75 to 80. These are the relaxed atoms nearest to the carrier, which is placed at the centre of the change in the moments, and any others that moved far, with the moments that VASP found in their spheres.

| Atom | From the carrier (Å) | Offset x, y, z (Å) | Moved (Å) | Moment (μB) |
|---|---|---|---|---|
| Ce76 | 0.00 | 0.00 0.00 0.00 | 0.04 | 0.00 |
| O10 | 2.16 | 2.05 −0.52 −0.46 | 0.15 | 0.00 |
| O17 | 2.22 | 0.10 −1.01 1.97 | 0.14 | 0.00 |
| O7 | 2.26 | 0.53 1.72 1.37 | 0.09 | 0.00 |
| O4 | 2.27 | −0.50 −1.76 −1.34 | 0.13 | 0.00 |
| O18 | 2.27 | −2.13 0.74 0.24 | 0.11 | 0.00 |
| O33 | 2.35 | −0.31 1.01 −2.10 | 0.08 | 0.00 |
| Sc66 | 3.30 | −1.67 2.47 1.41 | 0.03 | 0.00 |
| O11 | 3.31 | 1.86 2.55 −1.00 | 0.02 | 0.00 |
| Sc67 | 3.38 | 0.92 0.52 3.21 | 0.02 | 0.00 |
| O13 | 3.41 | −2.58 −2.14 0.58 | 0.05 | 0.00 |
| Al54 | 3.43 | −3.33 −0.52 0.65 | 0.03 | 0.00 |
| Al51 | 3.44 | 1.68 2.91 0.76 | 0.02 | 0.00 |
| Sc70 | 3.45 | −0.77 −0.66 −3.29 | 0.01 | 0.00 |

VASP's levels round the last filled one were these, in eV.

```
 spin component 1
 k-point     1 :       0.2300   -0.1880   -0.3330
  band No.  band energies     occupation
    255       3.2133      1.00000
    256       3.2599      1.00000
    257       4.2418      1.00000
    258       4.2890      1.00000
    259       4.3897      1.00000
    260       4.4116      1.00000
    261       6.0567      0.00000
    262       6.1627      0.00000
    263       6.2007      0.00000
    264       6.2118      0.00000
    265       6.2292      0.00000
    266       6.2736      0.00000
 spin component 2
 k-point     1 :       0.2300   -0.1880   -0.3330
  band No.  band energies     occupation
    252       3.0553      1.00000
    253       3.1254      1.00000
    254       3.1425      1.00000
    255       3.2063      1.00000
    256       3.2588      1.00000
    257       4.8874      1.00000
    258       6.0590      0.00000
    259       6.1653      0.00000
    260       6.2027      0.00000
    261       6.2131      0.00000
    262       6.2319      0.00000
    263       6.2758      0.00000
```

The mean potential at the atoms differs from the perfect cell's so that +0.070 eV is added to each, and the perfect cell's highest filled level, 4.804 eV, is taken away. The shares are from VASP's projections on the atoms.

| Spin | Band | Level (eV) | Filling | Atoms spanned | Largest shares |
|---|---|---|---|---|---|
| up | 260 | −0.32 | 1.00 | 1.2 | Ce78 92%, Ce77 6% |
| up | 261 | 1.32 | 0.00 | 1 | Ce76 99% |
| up | 262 | 1.43 | 0.00 | 1.1 | Ce76 97% |
| up | 263 | 1.47 | 0.00 | 1.1 | Ce76 97% |
| up | 264 | 1.48 | 0.00 | 1.1 | Ce76 95% |
| up | 265 | 1.50 | 0.00 | 1.1 | Ce76 96% |
| up | 266 | 1.54 | 0.00 | 1.1 | Ce76 94% |
| down | 257 | 0.15 | 1.00 | 1 | Ce79 100% |
| down | 258 | 1.33 | 0.00 | 1 | Ce76 99% |
| down | 259 | 1.43 | 0.00 | 1.1 | Ce76 97% |
| down | 260 | 1.47 | 0.00 | 1.1 | Ce76 97% |
| down | 261 | 1.48 | 0.00 | 1.1 | Ce76 95% |
| down | 262 | 1.50 | 0.00 | 1.1 | Ce76 96% |
| down | 263 | 1.54 | 0.00 | 1.1 | Ce76 94% |

VASP's potentials at the atoms were these, in eV.

```
       1 -73.2109       2 -73.7008       3 -72.7114       4 -73.7129       5 -72.9325
       6 -73.4471       7 -73.7488       8 -72.7389       9 -73.3325      10 -73.4258
      11 -73.6721      12 -73.2495      13 -73.5676      14 -73.2793      15 -72.9932
      16 -73.2543      17 -73.3216      18 -73.8272      19 -73.2228      20 -72.8361
      21 -73.3515      22 -73.0712      23 -73.2794      24 -73.6667      25 -73.2794
      26 -73.6501      27 -72.7594      28 -73.1885      29 -72.7870      30 -73.5923
      31 -73.2260      32 -72.8725      33 -73.7680      34 -72.7085      35 -73.6704
      36 -73.2454      37 -73.5821      38 -73.3533      39 -73.1325      40 -73.1863
      41 -72.7251      42 -73.2826      43 -73.3670      44 -73.0143      45 -73.4641
      46 -72.9054      47 -73.1788      48 -73.6128      49 -76.7631      50 -76.6489
      51 -76.7299      52 -76.7618      53 -76.3797      54 -76.5296      55 -76.5499
      56 -76.5161      57 -76.6987      58 -76.6032      59 -76.6257      60 -76.7978
      61 -76.4194      62 -76.6080      63 -76.5470      64 -76.3670      65 -49.1800
      66 -49.3340      67 -50.3716      68 -49.0974      69 -49.9958      70 -49.3601
      71 -49.1779      72 -50.0972      73 -49.2547      74 -50.2390      75 -82.7581
      76 -86.6827      77 -82.6710      78 -82.6176      79 -82.0583      80 -82.8778
```

The point-charge model gives +0.158 eV for the images. Beyond 5.09 Å the 33 far atoms' potentials differ from the model's by +0.014 V, with a scatter of 0.055 V. So E_corr = 0.158 − (+1)(0.014) = +0.144 eV.

E_defect − E_perfect = −964.0573 − (−958.9641) = −5.093 eV.

With the second sampling of k the same atoms gave this.

```
   1 F= -.96404331E+03 E0= -.96404331E+03  d E =-.433404E-12  mag=     3.0000
```

There the difference is −964.0433 − (−958.9397) = −5.104 eV. The error bar is √(0.010² + 0.055² + 0.042²), which is rounded to 0.07 eV.

Against a free hole at the band's edge its energy is −5.093 + 0.144 + (+1)(4.807) = −0.14 ± 0.07 eV. A negative value means that it traps itself.

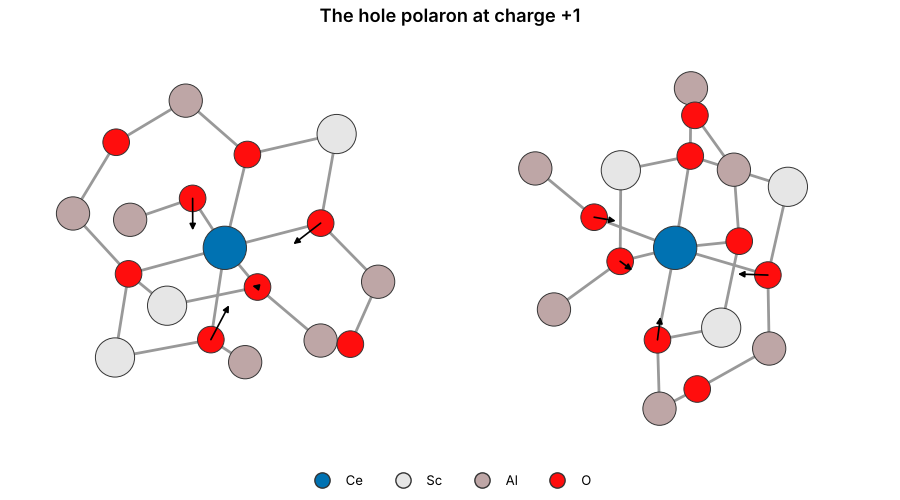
The relaxed atoms within 3.6 Å of the hole polaron at charge +1, in two views. An arrow starts at an atom's new place and shows the move that brought it there, 6 times enlarged, where that is over 0.1 Å.

#### An added electron

VASP printed this energy after each step of the relaxation, in eV, and then these last iterations.

```
   1 F= -.95032897E+03 E0= -.95032896E+03  d E =-.224768E-04  mag=     1.0000
   1 F= -.95035133E+03 E0= -.95035133E+03  d E =-.950351E+03  mag=     1.0000
   2 F= -.95032674E+03 E0= -.95032674E+03  d E =-.950327E+03  mag=     1.0000
   3 F= -.95068169E+03 E0= -.95068169E+03  d E =-.950682E+03  mag=     1.0000
   4 F= -.95050018E+03 E0= -.95050018E+03  d E =-.950500E+03  mag=     1.0000
   5 F= -.95074824E+03 E0= -.95074824E+03  d E =-.950748E+03  mag=     1.0000
   6 F= -.95061059E+03 E0= -.95061059E+03  d E =-.950611E+03  mag=     1.0000
   7 F= -.95077136E+03 E0= -.95077136E+03  d E =-.950771E+03  mag=     1.0000
   8 F= -.95071359E+03 E0= -.95071359E+03  d E =-.950714E+03  mag=     1.0000
   9 F= -.95078037E+03 E0= -.95078037E+03  d E =-.950780E+03  mag=     1.0000
  10 F= -.95073864E+03 E0= -.95073864E+03  d E =-.950739E+03  mag=     1.0000
  11 F= -.95078353E+03 E0= -.95078353E+03  d E =-.950784E+03  mag=     1.0000
  12 F= -.95075026E+03 E0= -.95075026E+03  d E =-.950750E+03  mag=     1.0000
  13 F= -.95078602E+03 E0= -.95078602E+03  d E =-.950786E+03  mag=     1.0000
  14 F= -.95077370E+03 E0= -.95077370E+03  d E =-.950774E+03  mag=     1.0000
  15 F= -.95078327E+03 E0= -.95078327E+03  d E =-.950783E+03  mag=     1.0000
  16 F= -.95076910E+03 E0= -.95076910E+03  d E =-.950769E+03  mag=     1.0000
   1 F= -.95077046E+03 E0= -.95077046E+03  d E =-.258976E-08  mag=     1.0000
   1 F= -.95079009E+03 E0= -.95079009E+03  d E =-.237782E-08  mag=     1.0000

       N       E                     dE             d eps       ncg     rms          rms(c)
DAV:   1    -0.950790059913E+03   -0.95079E+03   -0.34943E-03   672   0.161E-01    0.104E-01
DAV:   2    -0.950790077880E+03   -0.17967E-04   -0.36101E-04   576   0.974E-02    0.937E-02
DAV:   3    -0.950790087822E+03   -0.99420E-05   -0.17209E-04   576   0.627E-02
   1 F= -.95079009E+03 E0= -.95079009E+03  d E =-.237782E-08  mag=     1.0000

  free  energy   TOTEN  =      -950.79008782 eV
  energy  without entropy=     -950.79008782  energy(sigma->0) =     -950.79008782
```

It started from the perfect crystal's positions, with the bonds round one or two ions bent to hold the extra charge, slightly shaken. In 19 steps F fell by 0.46 eV, E0 ended at −950.7901 eV, and the largest force ended at 0.141 eV/Å. The optimiser still expected 0.31 eV from the forces, but its steps no longer bore that out: the lowest energy so far fell by only 0.010 eV over the last eight. That is taken as what is left in the error bar, and the energy is an upper bound. The cell's moment is 1.00 μB, against 2.00 without the defect. The relaxation and the second sampling of k took 130 min of wall time on 16 CPU cores.

Its atoms are O 1 to 48, Al 49 to 64, Sc 65 to 74 and Ce 75 to 80. None ended more than 0.05 Å from its place in the perfect crystal.

VASP's levels round the last filled one were these, in eV.

```
 spin component 1
 k-point     1 :       0.2300   -0.1880   -0.3330
  band No.  band energies     occupation
    255       3.2322      1.00000
    256       3.2652      1.00000
    257       4.2660      1.00000
    258       4.2792      1.00000
    259       4.3550      1.00000
    260       4.3599      1.00000
    261       8.3478      0.00000
    262       8.4141      0.00000
    263       8.4643      0.00000
    264       8.4815      0.00000
    265       8.5194      0.00000
    266       8.6106      0.00000
 spin component 2
 k-point     1 :       0.2300   -0.1880   -0.3330
  band No.  band energies     occupation
    254       3.1523      1.00000
    255       3.2170      1.00000
    256       3.2618      1.00000
    257       4.8489      1.00000
    258       4.8540      1.00000
    259       8.1441      1.00000
    260       8.3009      0.00000
    261       8.3888      0.00000
    262       8.3915      0.00000
    263       8.4243      0.00000
    264       8.4356      0.00000
    265       8.5550      0.00000
```

The mean potential at the atoms differs from the perfect cell's so that −0.023 eV is added to each, and the perfect cell's highest filled level, 4.804 eV, is taken away. The shares are from VASP's projections on the atoms.

| Spin | Band | Level (eV) | Filling | Atoms spanned | Largest shares |
|---|---|---|---|---|---|
| up | 260 | −0.47 | 1.00 | 2.3 | Ce75 57%, Ce78 34%, Ce80 6% |
| up | 261 | 3.52 | 0.00 | 15 | Sc74 10%, Sc67 9%, Sc69 9% |
| down | 259 | 3.32 | 1.00 | 13.2 | Sc67 11%, Sc71 11%, Sc72 11% |
| down | 260 | 3.47 | 0.00 | 10.2 | Sc67 20%, Sc72 17%, Sc74 10% |

The orbital that holds the electron, or part of it, spans 13.2 atoms and lies near the conduction band's edge, so the electron has gone to the band. It didn't trap itself from this one start, though another start might find a trapped state.

### All the formation energies

| Defect | Charge | O-rich (eV) | O-poor (eV) | Error bar (eV) |
|---|---|---|---|---|
| Ce vacancy | 0 | 2.31 | 8.94 | 0.03 |
| Ce vacancy | −1 | 2.03 | 8.67 | 0.15 |
| Ce vacancy | −2 | 2.38 | 9.02 | 0.29 |
| Ce vacancy | −3 | 3.07 | 9.71 | 0.42 |
| Ce interstitial | +3 | 5.43 | −1.21 | 0.46 |
| Ce interstitial | +2 | 7.41 | 0.77 | 0.33 |
| Ce interstitial | +1 | 10.30 | 3.67 | 0.20 |
| Ce-on-Sc antisite | +1 | 0.12 | 0.12 | 0.06 |
| Ce-on-Sc antisite | 0 | −0.21 | −0.21 | 0.01 |
| Ce-on-Al antisite | +1 | 1.90 | 1.90 | 0.15 |
| Ce-on-Al antisite | 0 | 1.96 | 1.96 | 0.01 |
| Ce-on-Al antisite | −1 | 5.48 | 5.48 | 0.12 |
| Sc vacancy | 0 | 2.74 | 9.38 | 0.02 |
| Sc vacancy | −1 | 2.58 | 9.22 | 0.12 |
| Sc vacancy | −2 | 3.04 | 9.67 | 0.28 |
| Sc vacancy | −3 | 4.14 | 10.78 | 0.46 |
| Sc interstitial | +3 | 4.28 | −2.36 | 0.76 |
| Sc interstitial | +2 | 5.92 | −0.71 | 0.23 |
| Sc interstitial | +1 | 8.61 | 1.97 | 0.13 |
| Sc-on-Ce antisite | +1 | −0.91 | −0.91 | 0.11 |
| Sc-on-Ce antisite | 0 | −1.41 | −1.41 | 0.02 |
| Sc-on-Al antisite | +1 | 1.12 | 1.12 | 0.10 |
| Sc-on-Al antisite | 0 | 0.74 | 0.74 | 0.02 |
| Sc-on-Al antisite | −1 | 4.09 | 4.09 | 0.09 |
| Al vacancy | +1 | 1.83 | 8.47 | 0.12 |
| Al vacancy | 0 | 2.13 | 8.77 | 0.02 |
| Al vacancy | −1 | 1.97 | 8.60 | 0.13 |
| Al vacancy | −2 | 2.67 | 9.31 | 0.21 |
| Al vacancy | −3 | 3.49 | 10.13 | 0.38 |
| Al interstitial | +3 | 4.37 | −2.27 | 0.41 |
| Al interstitial | +2 | 6.66 | 0.02 | 0.20 |
| Al interstitial | +1 | 8.24 | 1.60 | 0.33 |
| Al-on-Ce antisite | +1 | −0.27 | −0.27 | 0.13 |
| Al-on-Ce antisite | 0 | −0.78 | −0.78 | 0.02 |
| Al-on-Sc antisite | +1 | 0.63 | 0.63 | 0.10 |
| Al-on-Sc antisite | 0 | 0.25 | 0.25 | 0.02 |
| O vacancy | +2 | 3.32 | −1.11 | 0.26 |
| O vacancy | +1 | 4.66 | 0.24 | 0.10 |
| O vacancy | 0 | 5.44 | 1.01 | 0.01 |
| O vacancy | −1 | 8.60 | 4.17 | 0.07 |
| O interstitial | +1 | 1.41 | 5.83 | 0.09 |
| O interstitial | 0 | 0.85 | 5.28 | 0.02 |
| O interstitial | −1 | 1.13 | 5.56 | 0.08 |
| O interstitial | −2 | 1.97 | 6.39 | 0.23 |

These are for a Fermi level at the valence band's top, and each grows by its charge times the Fermi level.

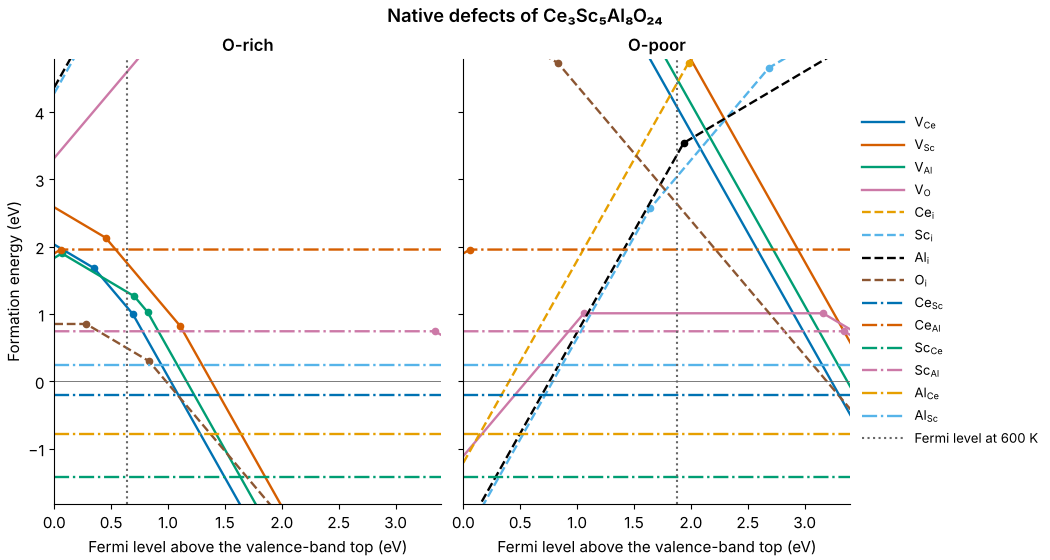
Each defect's formation energy against the Fermi level, in the lowest of the charge states that gave an energy, under O-rich and O-poor conditions. A line's slope is the charge, and a dot is a transition level. Vacancies (V) are solid, interstitials (i) dashed and antisites dash-dotted. The dotted line is the Fermi level at which the undoped crystal is neutral at 600 K. Lines above 4.8 eV or below −1.8 eV are cut off.

| Defect | Transition levels (eV above the valence band's top) |
|---|---|
| Ce vacancy | (−1/−2) at 0.35 ± 0.32; (−2/−3) at 0.69 ± 0.50 (at −1 the host's Ce at 3.2 and 3.7 Å are oxidised) (at −2 the host's Ce at 3.2 Å is oxidised) |
| Ce interstitial | (+3/+2) at 1.98 ± 0.56; (+2/+1) at 2.89 ± 0.38 |
| Ce-on-Sc antisite | 0 throughout, of the charges tried |
| Ce-on-Al antisite | (+1/0) at 0.06 ± 0.15 |
| Sc vacancy | (−1/−2) at 0.45 ± 0.30; (−2/−3) at 1.11 ± 0.54 (at −1 the host's Ce at 3.1 and 3.4 Å are oxidised) (at −2 the host's Ce at 3.1 Å is oxidised) |
| Sc interstitial | (+3/+2) at 1.64 ± 0.79; (+2/+1) at 2.68 ± 0.27 |
| Sc-on-Ce antisite | 0 throughout, of the charges tried |
| Sc-on-Al antisite | (0/−1) at 3.35 ± 0.10 |
| Al vacancy | (+1/−1) at 0.07 ± 0.09; (−1/−2) at 0.70 ± 0.24; (−2/−3) at 0.82 ± 0.43 (at +1 the host's Ce at 2.9, 3.3, 3.4 and 6.3 Å are oxidised) (at −1 the host's Ce at 2.9 and 3.2 Å are oxidised) (at −2 the host's Ce at 2.9 Å is oxidised) |
| Al interstitial | (+3/+1) at 1.94 ± 0.26 |
| Al-on-Ce antisite | 0 throughout, of the charges tried |
| Al-on-Sc antisite | 0 throughout, of the charges tried |
| O vacancy | (+2/0) at 1.06 ± 0.13; (0/−1) at 3.16 ± 0.07 |
| O interstitial | (0/−1) at 0.28 ± 0.08; (−1/−2) at 0.83 ± 0.23 (at 0 the host's Ce at 2.3 and 5.6 Å are oxidised) (at −1 the host's Ce at 2.3 Å is oxidised) |

The valence top is a level of single Ce ions, on which holes trap themselves by 0.14 eV. So where a host Ce holds a defect's carrier, a transition level no more than 0.1 eV deeper than that is that of the host's own holes, which the defect hardly binds. Each charge's carriers may have ended on other ions, so such a level that skips a charge is no sign of a negative U.

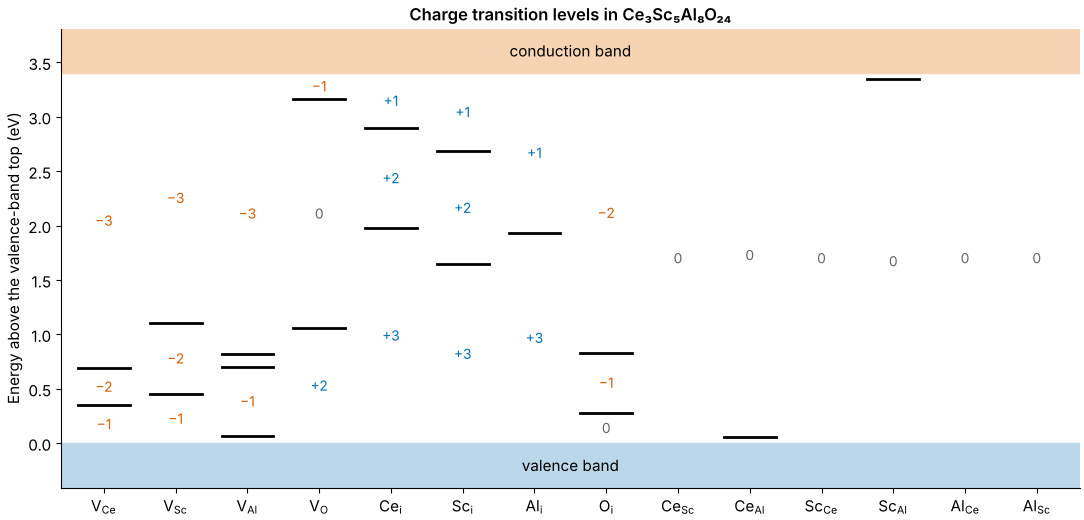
Each defect's transition levels in the gap, as black bars, with the charge that it takes for a Fermi level between them. Only some charges were tried, so a level can be missing, most of all for a dear defect. A defect without a bar keeps one of those charges across the gap, and a range too narrow for a label has none.

### Disorder that keeps the composition

A set of defects that changes neither the composition nor the charge has an energy that depends on no chemical potential or band edge. Its members are far apart, and take the cheapest of their calculated charges that cancel, one for each kind. Where a charge gave no energy, that can force unlikely ones, and the sum is only an upper bound. In its error bar their changes with k add with their signs. A set whose energy is negative means that this ordering isn't the lowest, so the equilibrium below is only formal.

| Set | Defects | Their E_f against the pure elements (eV) | Sum (eV) | For each defect (eV) |
|---|---|---|---|---|
| Ce–Sc exchange | Ce-on-Sc antisite at 0, Sc-on-Ce antisite at 0 | (−1.33) + (−0.29) | −1.62 ± 0.02 | −0.81 |
| Sc–Al exchange | Sc-on-Al antisite at 0, Al-on-Sc antisite at 0 | (−0.53) + (1.53) | 0.99 ± 0.04 | 0.50 |
| Ce–Al exchange | Ce-on-Al antisite at 0, Al-on-Ce antisite at 0 | (−0.44) + (1.62) | 1.18 ± 0.02 | 0.59 |
| O Frenkel pair | O vacancy at +2, O interstitial at −2 | (4.43) + (0.86) | 5.28 ± 0.35 | 2.64 |
| Schottky set | 8 × Al vacancy at −3, 3 × Ce vacancy at −3, 24 × O vacancy at +2, 5 × Sc vacancy at −3 | 8 × (10.21) + 3 × (12.18) + 24 × (4.43) + 5 × (12.14), with 40 atoms returned to the crystal at −3.692 each | 137.45 ± 7.29 | 3.44 |
| Al Frenkel pair | Al vacancy at −3, Al interstitial at +3 | (10.21) + (−2.35) | 7.86 ± 0.56 | 3.93 |
| Sc Frenkel pair | Sc vacancy at −3, Sc interstitial at +3 | (12.14) + (−3.72) | 8.42 ± 0.88 | 4.21 |
| Ce Frenkel pair | Ce vacancy at −3, Ce interstitial at +3 | (12.18) + (−3.68) | 8.50 ± 0.62 | 4.25 |

### A larger supercell

The error bars leave out the supercell's size, so the leading defects were relaxed again in 200 atoms, a cell with edges of 13.40, 13.75 and 15.21 Å. Only the directions in which it grew are tested. Each started from the smaller cell's displacements, with the k-point (0.230, 0.270, 0.167).

The perfect supercell's runs took 101 min of wall time on 60 CPU cores. VASP's last iterations for it, and its energy in eV, were these.

```
       N       E                     dE             d eps       ncg     rms          rms(c)
DAV:   1    -0.239757302564E+04   -0.23976E+04   -0.97475E-04  1605   0.102E-01    0.366E-02
DAV:   2    -0.239757305733E+04   -0.31692E-04   -0.31391E-04  1530   0.542E-02    0.194E-02
DAV:   3    -0.239757307551E+04   -0.18184E-04   -0.17835E-04  1440   0.454E-02
   1 F= -.23975731E+04 E0= -.23975731E+04  d E =-.501969E-20  mag=     5.0000

  free  energy   TOTEN  =     -2397.57307551 eV
  energy  without entropy=    -2397.57307551  energy(sigma->0) =    -2397.57307551
```

It printed this electrostatic potential at each atom, as an electron's energy in eV. Its atoms are O 1 to 120, Al 121 to 160, Sc 161 to 185 and Ce 186 to 200.

```
       1 -73.2784       2 -73.7303       3 -72.7837       4 -73.2874       5 -72.8517
       6 -73.5509       7 -73.3093       8 -72.8351       9 -73.4146      10 -72.8098
      11 -73.6605      12 -73.3394      13 -73.5996      14 -73.3546      15 -73.0984
      16 -73.2447      17 -72.8274      18 -73.3803      19 -73.3501      20 -72.9282
      21 -73.4398      22 -72.9893      23 -73.2783      24 -73.6464      25 -73.2806
      26 -73.7222      27 -72.7638      28 -73.2848      29 -72.8513      30 -73.5459
      31 -73.3123      32 -72.8268      33 -73.4066      34 -72.8058      35 -73.6730
      36 -73.3038      37 -73.5954      38 -73.3564      39 -73.0949      40 -73.2423
      41 -72.8162      42 -73.3783      43 -73.3433      44 -72.9260      45 -73.4312
      46 -72.9907      47 -73.2759      48 -73.6403      49 -73.2693      50 -73.7281
      51 -72.7712      52 -73.2795      53 -72.8524      54 -73.5521      55 -73.3097
      56 -72.8207      57 -73.4124      58 -72.8048      59 -73.6608      60 -73.3126
      61 -73.6028      62 -73.3518      63 -73.1042      64 -73.2391      65 -72.8250
      66 -73.3639      67 -73.3490      68 -72.9244      69 -73.4373      70 -72.9912
      71 -73.2758      72 -73.6422      73 -73.2793      74 -73.7225      75 -72.7720
      76 -73.2809      77 -72.8446      78 -73.5476      79 -73.3057      80 -72.8191
      81 -73.4251      82 -72.8116      83 -73.6716      84 -73.3107      85 -73.5869
      86 -73.3539      87 -73.0889      88 -73.2392      89 -72.8176      90 -73.3725
      91 -73.3473      92 -72.9283      93 -73.4310      94 -72.9810      95 -73.2764
      96 -73.6545      97 -73.2667      98 -73.7310      99 -72.7690     100 -73.2823
     101 -72.8509     102 -73.5504     103 -73.3178     104 -72.8268     105 -73.4128
     106 -72.8091     107 -73.6816     108 -73.3057     109 -73.5901     110 -73.3572
     111 -73.0935     112 -73.2405     113 -72.8203     114 -73.3750     115 -73.3246
     116 -72.9262     117 -73.4303     118 -72.9942     119 -73.2732     120 -73.6440
     121 -76.7426     122 -76.6771     123 -76.6901     124 -76.7757     125 -76.4618
     126 -76.5132     127 -76.6178     128 -76.4685     129 -76.7395     130 -76.6754
     131 -76.6980     132 -76.7674     133 -76.4625     134 -76.5129     135 -76.6150
     136 -76.4567     137 -76.7351     138 -76.6816     139 -76.6959     140 -76.7730
     141 -76.4577     142 -76.5092     143 -76.6150     144 -76.4615     145 -76.7328
     146 -76.6761     147 -76.6943     148 -76.7793     149 -76.4615     150 -76.5078
     151 -76.6239     152 -76.4586     153 -76.7356     154 -76.6812     155 -76.7113
     156 -76.7691     157 -76.4594     158 -76.5094     159 -76.6085     160 -76.4578
     161 -49.2438     162 -49.2642     163 -50.1776     164 -49.1864     165 -50.1325
     166 -49.2339     167 -49.2658     168 -50.1773     169 -49.1872     170 -50.1306
     171 -49.2387     172 -49.2587     173 -50.1757     174 -49.1891     175 -50.1343
     176 -49.2427     177 -49.2631     178 -50.1755     179 -49.1863     180 -50.1267
     181 -49.2354     182 -49.2680     183 -50.1804     184 -49.1780     185 -50.1276
     186 -82.6796     187 -82.1437     188 -82.7857     189 -82.6668     190 -82.1425
     191 -82.7691     192 -82.6679     193 -82.1372     194 -82.7712     195 -82.6720
     196 -82.1426     197 -82.7727     198 -82.6737     199 -82.1473     200 -82.7651
```

#### The Sc-on-Ce antisite at 0

VASP's energies, step by step, were these.

```
   1 F= -.23795697E+04 E0= -.23795697E+04  d E =-.206433E-11  mag=     6.0000
   1 F= -.23783306E+04 E0= -.23783306E+04  d E =-.237833E+04  mag=     6.0000
   2 F= -.23798699E+04 E0= -.23798699E+04  d E =-.237987E+04  mag=     6.0000
   3 F= -.23795004E+04 E0= -.23795004E+04  d E =-.237950E+04  mag=     6.0000
   4 F= -.23799551E+04 E0= -.23799551E+04  d E =-.237996E+04  mag=     6.0000
   5 F= -.23796838E+04 E0= -.23796838E+04  d E =-.237968E+04  mag=     6.0000
   6 F= -.23799790E+04 E0= -.23799790E+04  d E =-.237998E+04  mag=     6.0000
   7 F= -.23797927E+04 E0= -.23797927E+04  d E =-.237979E+04  mag=     6.0000
   8 F= -.23799793E+04 E0= -.23799793E+04  d E =-.237998E+04  mag=     6.0000
   9 F= -.23798997E+04 E0= -.23798997E+04  d E =-.237990E+04  mag=     6.0000
  10 F= -.23799965E+04 E0= -.23799965E+04  d E =-.238000E+04  mag=     6.0000
  11 F= -.23799452E+04 E0= -.23799452E+04  d E =-.237995E+04  mag=     6.0000
  12 F= -.23799945E+04 E0= -.23799945E+04  d E =-.237999E+04  mag=     6.0000
  13 F= -.23799692E+04 E0= -.23799692E+04  d E =-.237997E+04  mag=     6.0000
  14 F= -.23799968E+04 E0= -.23799968E+04  d E =-.238000E+04  mag=     6.0000
  15 F= -.23799719E+04 E0= -.23799719E+04  d E =-.237997E+04  mag=     6.0000
  16 F= -.23799945E+04 E0= -.23799945E+04  d E =-.237999E+04  mag=     6.0000
  17 F= -.23799959E+04 E0= -.23799959E+04  d E =-.238000E+04  mag=     6.0000
   1 F= -.23799974E+04 E0= -.23799974E+04  d E =-.103952E-14  mag=     6.0000

  free  energy   TOTEN  =     -2379.99739383 eV
  energy  without entropy=    -2379.99739383  energy(sigma->0) =    -2379.99739383
```

The difference from the perfect cell is −2379.9974 − (−2397.5731) = 17.576 eV. So the formation energy changes by (17.576) − (17.550) = +0.03 eV. The relaxation took 92 min of wall time on 60 CPU cores.

#### The Al-on-Ce antisite at 0

VASP's energies, step by step, were these.

```
   1 F= -.23728225E+04 E0= -.23728225E+04  d E =-.218224E-64  mag=     6.0000
   1 F= -.23705675E+04 E0= -.23705675E+04  d E =-.237057E+04  mag=     6.0000
   2 F= -.23734400E+04 E0= -.23734400E+04  d E =-.237344E+04  mag=     6.0000
   3 F= -.23727578E+04 E0= -.23727578E+04  d E =-.237276E+04  mag=     6.0000
   4 F= -.23735318E+04 E0= -.23735318E+04  d E =-.237353E+04  mag=     6.0000
   5 F= -.23730174E+04 E0= -.23730174E+04  d E =-.237302E+04  mag=     6.0000
   6 F= -.23735800E+04 E0= -.23735800E+04  d E =-.237358E+04  mag=     6.0000
   7 F= -.23734280E+04 E0= -.23734280E+04  d E =-.237343E+04  mag=     6.0000
   8 F= -.23736533E+04 E0= -.23736533E+04  d E =-.237365E+04  mag=     6.0000
   9 F= -.23735501E+04 E0= -.23735501E+04  d E =-.237355E+04  mag=     6.0000
  10 F= -.23737118E+04 E0= -.23737118E+04  d E =-.237371E+04  mag=     6.0000
  11 F= -.23736653E+04 E0= -.23736653E+04  d E =-.237367E+04  mag=     6.0000
  12 F= -.23737365E+04 E0= -.23737365E+04  d E =-.237374E+04  mag=     6.0000
  13 F= -.23737186E+04 E0= -.23737186E+04  d E =-.237372E+04  mag=     6.0000
  14 F= -.23737260E+04 E0= -.23737260E+04  d E =-.237373E+04  mag=     6.0000
  15 F= -.23737150E+04 E0= -.23737150E+04  d E =-.237371E+04  mag=     6.0000
  16 F= -.23737179E+04 E0= -.23737179E+04  d E =-.237372E+04  mag=     6.0000
  17 F= -.23737038E+04 E0= -.23737038E+04  d E =-.237370E+04  mag=     6.0000
  18 F= -.23737139E+04 E0= -.23737139E+04  d E =-.237371E+04  mag=     6.0000
  19 F= -.23736973E+04 E0= -.23736973E+04  d E =-.237370E+04  mag=     6.0000
   1 F= -.23737004E+04 E0= -.23737004E+04  d E =-.363083E-17  mag=     6.0000
   1 F= -.23737408E+04 E0= -.23737408E+04  d E =-.265326E-78  mag=     6.0000

  free  energy   TOTEN  =     -2373.74082416 eV
  energy  without entropy=    -2373.74082416  energy(sigma->0) =    -2373.74082416
```

The difference from the perfect cell is −2373.7408 − (−2397.5731) = 23.832 eV. So the formation energy changes by (23.832) − (23.880) = −0.05 eV. The relaxation took 280 min of wall time on 60 CPU cores.

The tables and diagrams keep the smaller cell's energies, so that all the defects are treated alike.

### Equilibrium

A charge state's concentration is its sites per cm³ times exp(−E_f/kT), held below the number of sites, which a defect's charges share, and the Fermi level is where all charges cancel. Different defects don't compete for a site. Only the chosen site and its equivalents are counted. The entropy of vibrations and of spins is left out, as are clusters of defects. Free carriers follow Boltzmann's statistics in one parabolic valley, whose mass comes from the curvatures along x, y and z at the band's very edge. Those are taken from the calculation that relaxed the crystal with no Hubbard term and parallel spins. In a band this undercounts the states, and so the carriers, if there are several valleys, other bands near the edge, or a heavy direction between the axes. For holes the inverse masses along x, y and z are 0.010, 0.010 and 0.010, of which any under 0.02 in size counts as that, so the mass is (1² × 50.00 × 50.00 × 50.00)^(1/3) = 50.00, where the first factor is the edge's degeneracy. No curvature was calculated for the band that holds the electrons here, so they take the free electron's mass. With a net moment each edge is taken to have one spin, so a band offers (2πmkT/h²)^(3/2) states, but a level of single ions no more than one for each ion on its site and the equivalent ones. At 600 K that is 2.1×10²¹ cm⁻³ for holes and 3.5×10¹⁹ cm⁻³ for electrons. Self-trapped carriers count towards the neutrality too, with one site on each ion of the kind that holds them, within that same limit. The temperatures are chosen to show the trend, and aren't a recipe for growth. The crystal may not survive the higher ones.

#### O-rich

|  | 450 K | 600 K | 750 K | 900 K | E_f at 600 K (eV) |
|---|---|---|---|---|---|
| Fermi level (eV) | 0.64 | 0.64 | 0.64 | 0.64 |  |
| Sc-on-Ce antisite at 0 (cm⁻³) | 2.1×10²¹ | 2.1×10²¹ | 2.1×10²¹ | 2.1×10²¹ | −1.41 |
| Al-on-Ce antisite at 0 (cm⁻³) | 2.1×10²¹ | 2.1×10²¹ | 2.1×10²¹ | 2.1×10²¹ | −0.78 |
| Ce-on-Sc antisite at 0 (cm⁻³) | 2.1×10²¹ | 2.0×10²¹ | 2.0×10²¹ | 1.9×10²¹ | −0.21 |
| Al-on-Sc antisite at 0 (cm⁻³) | 3.3×10¹⁸ | 1.7×10¹⁹ | 4.3×10¹⁹ | 8.0×10¹⁹ | 0.25 |
| O interstitial at −1 (cm⁻³) | 5.9×10¹⁵ | 1.4×10¹⁷ | 9.8×10¹⁷ | 3.5×10¹⁸ | 0.50 |
| O interstitial at −2 (cm⁻³) | 3.9×10¹³ | 3.4×10¹⁵ | 4.8×10¹⁶ | 2.8×10¹⁷ | 0.69 |
| Sc-on-Al antisite at 0 (cm⁻³) | 9.5×10¹² | 1.2×10¹⁵ | 2.1×10¹⁶ | 1.4×10¹⁷ | 0.74 |
| O interstitial at 0 (cm⁻³) | 5.8×10¹¹ | 1.4×10¹⁴ | 3.8×10¹⁵ | 3.5×10¹⁶ | 0.85 |
| Ce-on-Sc antisite at +1 (cm⁻³) | 3.0×10¹⁰ | 1.5×10¹³ | 6.3×10¹⁴ | 7.5×10¹⁵ | 0.76 |
| Ce vacancy at −2 (cm⁻³) | 8.7×10⁸ | 1.1×10¹² | 7.8×10¹³ | 1.3×10¹⁵ | 1.10 |
| Sc-on-Ce antisite at +1 (cm⁻³) | 3.6×10⁸ | 5.6×10¹¹ | 4.6×10¹³ | 8.7×10¹⁴ | −0.27 |
| Al-on-Ce antisite at +1 (cm⁻³) | 3.5×10⁸ | 5.5×10¹¹ | 4.5×10¹³ | 8.6×10¹⁴ | 0.36 |
| Ce vacancy at −3 (cm⁻³) | 2.3×10⁸ | 4.0×10¹¹ | 3.5×10¹³ | 6.8×10¹⁴ | 1.16 |
| Al-on-Sc antisite at +1 (cm⁻³) | 1.2×10⁷ | 4.3×10¹⁰ | 5.8×10¹² | 1.5×10¹⁴ | 1.27 |
| Free holes (cm⁻³) | 1.5×10¹⁴ | 9.0×10¹⁵ | 1.1×10¹⁷ | 5.6×10¹⁷ |  |
| Free electrons (cm⁻³) | under 1 | under 1 | 1.3×10¹ | 2.2×10⁴ |  |
| Fermi level after cooling to 300 K (eV) | 0.47 | 0.39 | 0.34 | 0.31 |  |
| Free holes after cooling (cm⁻³) | 2.4×10¹³ | 5.9×10¹⁴ | 3.8×10¹⁵ | 1.2×10¹⁶ |  |
| Free electrons after cooling (cm⁻³) | under 1 | under 1 | under 1 | under 1 |  |
| Self-trapped holes (cm⁻³) | 5.8×10¹⁵ | 1.4×10¹⁷ | 9.7×10¹⁷ | 3.5×10¹⁸ |  |
| Self-trapped holes after cooling (cm⁻³) | 5.9×10¹⁵ | 1.4×10¹⁷ | 9.4×10¹⁷ | 2.9×10¹⁸ |  |

The neutrality was solved again 300 times, with each formation and trapping energy drawn independently from its error bar. The middle 68% of those put the Fermi level at 600 K at 0.58 to 0.67 eV and the Sc-on-Ce antisite at 0 at 2.1×10²¹ cm⁻³, and after cooling gave 7.5×10¹³ to 4.3×10¹⁵ free holes and under 1 free electrons per cm³, with 4.4×10¹⁶ to 5.1×10¹⁷ self-trapped holes.

When O-rich, the Sc-on-Ce antisite at 0 fills 100% of the sites equivalent to its own at 600 K, which is beyond the dilute limit, so the figures only show that such disorder is easy.

#### O-poor

|  | 450 K | 600 K | 750 K | 900 K | E_f at 600 K (eV) |
|---|---|---|---|---|---|
| Fermi level (eV) | 1.86 | 1.88 | 1.90 | 1.91 |  |
| Sc-on-Ce antisite at 0 (cm⁻³) | 2.1×10²¹ | 2.1×10²¹ | 2.1×10²¹ | 2.1×10²¹ | −1.41 |
| Al-on-Ce antisite at 0 (cm⁻³) | 2.1×10²¹ | 2.1×10²¹ | 2.1×10²¹ | 2.1×10²¹ | −0.78 |
| Ce-on-Sc antisite at 0 (cm⁻³) | 2.1×10²¹ | 2.0×10²¹ | 2.0×10²¹ | 1.9×10²¹ | −0.21 |
| Al-on-Sc antisite at 0 (cm⁻³) | 3.3×10¹⁸ | 1.7×10¹⁹ | 4.3×10¹⁹ | 8.0×10¹⁹ | 0.25 |
| Sc-on-Al antisite at 0 (cm⁻³) | 9.5×10¹² | 1.2×10¹⁵ | 2.1×10¹⁶ | 1.4×10¹⁷ | 0.74 |
| O vacancy at 0 (cm⁻³) | 9.7×10⁹ | 6.6×10¹² | 3.3×10¹⁴ | 4.5×10¹⁵ | 1.01 |
| Ce-on-Al antisite at 0 (cm⁻³) | under 1 | 7.5×10⁴ | 1.5×10⁸ | 2.3×10¹⁰ | 1.96 |
| O vacancy at +1 (cm⁻³) | under 1 | 3.2×10³ | 9.0×10⁶ | 1.8×10⁹ | 2.12 |
| Ce-on-Sc antisite at +1 (cm⁻³) | under 1 | 5.7×10² | 2.2×10⁶ | 5.4×10⁸ | 2.00 |
| Sc-on-Al antisite at −1 (cm⁻³) | under 1 | 5.5×10² | 3.8×10⁶ | 1.3×10⁹ | 2.21 |
| O vacancy at −1 (cm⁻³) | under 1 | 1.1×10² | 1.0×10⁶ | 4.5×10⁸ | 2.29 |
| Sc-on-Ce antisite at +1 (cm⁻³) | under 1 | 2.1×10¹ | 1.6×10⁵ | 6.4×10⁷ | 0.97 |
| Al-on-Ce antisite at +1 (cm⁻³) | under 1 | 2.1×10¹ | 1.6×10⁵ | 6.3×10⁷ | 1.61 |
| Al-on-Sc antisite at +1 (cm⁻³) | under 1 | 1.6×10⁰ | 2.0×10⁴ | 1.1×10⁷ | 2.51 |
| Free holes (cm⁻³) | 3.0×10⁰ | 3.4×10⁵ | 3.7×10⁸ | 4.1×10¹⁰ |  |
| Free electrons (cm⁻³) | 1.2×10² | 5.7×10⁶ | 3.8×10⁹ | 3.0×10¹¹ |  |
| Fermi level after cooling to 300 K (eV) | 1.84 | 1.56 | 1.39 | 1.32 |  |
| Free holes after cooling (cm⁻³) | under 1 | under 1 | under 1 | under 1 |  |
| Free electrons after cooling (cm⁻³) | under 1 | under 1 | under 1 | under 1 |  |
| Self-trapped holes (cm⁻³) | 1.2×10² | 5.4×10⁶ | 3.4×10⁹ | 2.5×10¹¹ |  |
| Self-trapped holes after cooling (cm⁻³) | under 1 | under 1 | 1.9×10⁰ | 3.4×10¹ |  |

The neutrality was solved again 300 times, with each formation and trapping energy drawn independently from its error bar. The middle 68% of those put the Fermi level at 600 K at 1.85 to 1.92 eV and the Sc-on-Ce antisite at 0 at 2.1×10²¹ cm⁻³, and after cooling gave under 1 free holes and under 1 to 2.4×10⁰ free electrons per cm³.

When O-poor, the Sc-on-Ce antisite at 0 fills 100% of the sites equivalent to its own at 600 K, which is beyond the dilute limit, so the figures only show that such disorder is easy.

In cooling, each kind of defect keeps the number that it had when hot, and only its charge changes.

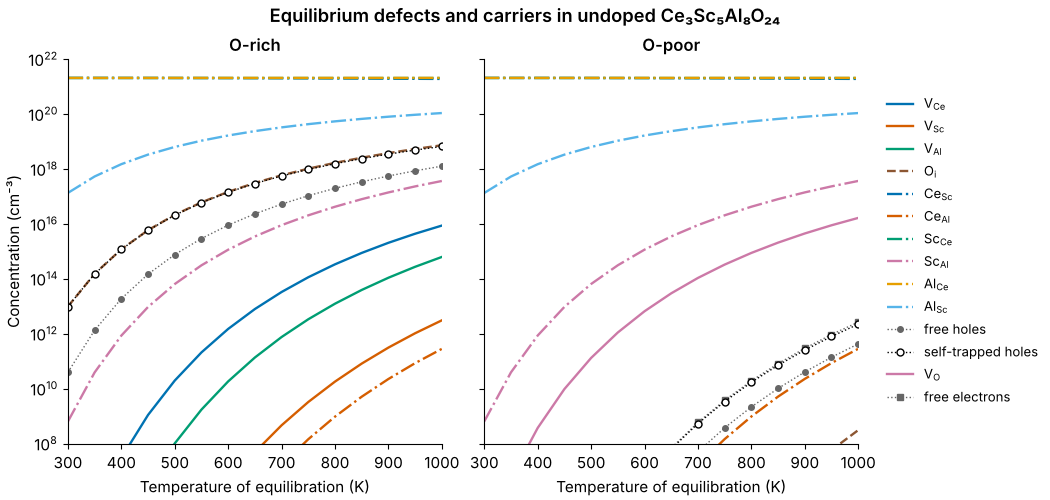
The concentrations of defects, summed over their charge states, and of carriers, if the crystal reaches equilibrium at each temperature. The formation energies and chemical potentials are those at 0 K. Two defects that compensate each other have nearly the same curve, so one can hide the other. What stays below the axis is left out.

### Limits on doping

Doping moves the Fermi level towards a band, which makes the defects of opposite sign cheaper, and it stops where one of them costs nothing. Each limit is taken at the point of the chemical potentials' region that favours it most, which a linear programme finds, and which can lie between corners. A defect that takes the compensating sign nowhere in the gap is passed over, since its other charges are cheaper still. For n-type doping that is Δμ = −2.47 eV for Ce, −1.36 eV for Sc, −0.08 eV for Al and −5.53 eV for O. Under any conditions, the hole polaron at +1 costs nothing once the Fermi level falls to 0.14 eV, which is 0.14 eV short of the valence band. Even under the best conditions for n-type doping, the O interstitial at −2 costs nothing once the Fermi level rises to 3.20 eV, which is 0.21 eV short of the conduction band. This says nothing of whether a suitable dopant exists.

### Limits

The supercell has 80 atoms. In 200 atoms the energy changed by +0.03 eV for the Sc-on-Ce antisite at 0 and −0.05 eV for the Al-on-Ce antisite at 0. Each kind was calculated on one site, from one start for each charge, except for the few that were started again, where the lowest corrected formation energy counts. Clusters and impurities are left out, so the commonest defect is only that among defects of single atoms. Of the 44 states that count, 1 hadn't finished relaxing. In 36 of the others the energy had nearly stopped falling, but a force of over 0.1 eV/Å was left. The error bars cover the k-points, the charge correction and the unfinished relaxation, and leave out the cell's size, the functional and any lower minimum that no start found. The gap of 3.40 eV is that of r²SCAN+rVV10+U, against 3.47 eV in HSE06, and the free carriers and doping limits depend on it. Charges beyond those listed weren't tried. Semilocal DFT tends to bind holes on anions too weakly. The filling of the shells with U wasn't controlled, so part of an energy's change with k may be a change of filling. Spin–orbit coupling is left out. The balance between an ion's charges, and so the levels and chemical potentials, depends on U. The small cell ended with a net moment of 3.0 μB, against 1.0 for as many atoms of the supercell, so their spins differ. Only one of the polymorph's orderings was used, and it stands for orderings with under 1% of the weight at 300 K. The ions' moments start with 2 Ce up and 1 Ce down in the cell of 40 atoms, an order taken from the study of its magnetism. A Hubbard term is added, with U − J = 4.3 eV on the f shell of Ce (fitted to give HSE06's gap), in the crystal and in every phase that holds that element.

## Optical transitions of the defects in polymorph F1 of Ce₃Sc₅Al₈O₂₄

Light moves an electron faster than the atoms can follow. So a defect absorbs at its level's distance from a band plus the energy by which its new charge then relaxes, and emits at that distance less the relaxation of its old one. Each of those relaxation energies needs one charge calculated with the atoms where the other charge had left them.

The supercell of 80 atoms, the settings of VASP's r²SCAN+rVV10+U, the formation energy and the crystal's chemical potentials are those of the native point defects. There the perfect cell's energy was −958.9641 eV (for the second sampling −958.9397 stands in, from the defects' median shift), and the band edges gave E_v = 4.807 eV and a gap of 3.40 eV.

The valence top is a level of single Ce ions, on which holes trap themselves by 0.14 eV. So where a host Ce holds a defect's carrier, a transition level no more than 0.1 eV deeper than that is that of the host's own holes, which the defect hardly binds. Each charge's carriers may have ended on other ions, so such a level that skips a charge is no sign of a negative U.

In such a cell the atoms screen the old charge q′, and only the electrons screen the new one, q. A unit charge's images cost 0.6157 eV with the electronic permittivity (the mean over directions of the one that DFT gave for the dielectric response, with principal values of 3.40, 3.40 and 3.40) and 0.1576 eV with the static one, so the relaxed atoms hold a charge p = −q′(1 − 0.1576/0.6157). After Gake, Kumagai, Freysoldt and Oba, the correction is then the old charge's own, less 0.6157(q′ + p)², plus 0.6157(q + p)², less (q + p)C + (q − q′)C′. C is the constant by which the sudden change of potential at the far atoms differs from a point charge's, and C′ is the old charge's such constant, from its table. That point charge is put on the atom with the largest share of the orbital, if that is over a quarter, and otherwise on the defect. A transition's error bar has those two constants' scatter and the two states' change with k. Levels in the gap were taken with common defects first. The list needn't be complete, and some of its defects may be rare.

### The O interstitial (−1/−2)

Among the native defects, the two relaxed states gave these values.

| State | E_defect − E_perfect (eV) | Far atoms' constant (V) | E_corr (eV) | E_f against the pure elements, at E_F = 0 (eV) |
|---|---|---|---|---|
| O interstitial at −1 | −0.905 | −0.098 | 0.059 | 0.02 |
| O interstitial at −2 | 4.382 | −0.109 | 0.412 | 0.86 |

At charge −1, with the atoms of charge −2, VASP ended with these iterations and levels, in eV.

```
       N       E                     dE             d eps       ncg     rms          rms(c)
DAV:   1    -0.959207897701E+03   -0.95921E+03   -0.26038E-03   696   0.143E-01    0.933E-02
DAV:   2    -0.959207931734E+03   -0.34033E-04   -0.36964E-04   664   0.836E-02    0.603E-02
DAV:   3    -0.959207943196E+03   -0.11462E-04   -0.13644E-04   624   0.584E-02
   1 F= -.95920794E+03 E0= -.95920794E+03  d E =-.192337E-11  mag=     3.0000

  free  energy   TOTEN  =      -959.20794320 eV
  energy  without entropy=     -959.20794320  energy(sigma->0) =     -959.20794320

 spin component 1
 k-point     1 :       0.2300   -0.1880   -0.3330
  band No.  band energies     occupation
    259       3.3814      1.00000
    260       3.4594      1.00000
    261       4.1587      1.00000
    262       4.2624      1.00000
    263       4.4714      1.00000
    264       4.6286      1.00000
    265       5.1102      0.00000
    266       5.1666      0.00000
    267       5.1970      0.00000
    268       5.2351      0.00000
    269       5.2833      0.00000
    270       5.3059      0.00000
 spin component 2
 k-point     1 :       0.2300   -0.1880   -0.3330
  band No.  band energies     occupation
    256       3.2570      1.00000
    257       3.2810      1.00000
    258       3.3236      1.00000
    259       3.3793      1.00000
    260       3.4599      1.00000
    261       4.9581      1.00000
    262       5.1486      0.00000
    263       5.2014      0.00000
    264       5.2381      0.00000
    265       5.2691      0.00000
    266       5.2923      0.00000
    267       5.3169      0.00000
```

This single point took 61 min of wall time on 16 CPU cores. Its potentials at the atoms were these, and are compared with those of the old charge's relaxed cell. Its atoms are O 1 to 49, Al 50 to 65, Sc 66 to 75 and Ce 76 to 81.

```
       1 -73.2645       2 -73.1795       3 -72.6065       4 -73.0079       5 -72.6344
       6 -73.3069       7 -73.1226       8 -72.8365       9 -73.8206      10 -72.7009
      11 -73.6582      12 -73.2204      13 -73.4443      14 -73.3434      15 -72.8404
      16 -73.0034      17 -72.6537      18 -73.2833      19 -73.1162      20 -72.5967
      21 -73.1371      22 -72.7967      23 -73.0932      24 -73.5405      25 -73.1685
      26 -73.5047      27 -72.5908      28 -73.2382      29 -72.8484      30 -73.3396
      31 -73.9503      32 -72.6720      33 -73.1785      34 -73.6738      35 -73.7019
      36 -73.1048      37 -73.4880      38 -73.3019      39 -73.0378      40 -73.2116
      41 -73.1393      42 -74.0780      43 -73.0873      44 -72.8125      45 -73.1692
      46 -72.8471      47 -72.7265      48 -73.4601      49 -73.2304      50 -76.5553
      51 -76.4431      52 -76.6000      53 -76.8086      54 -76.3521      55 -76.6765
      56 -76.4860      57 -76.3243      58 -76.6485      59 -76.5722      60 -76.8498
      61 -76.6563      62 -76.4365      63 -76.5786      64 -76.2611      65 -76.3845
      66 -48.9057      67 -49.1125      68 -50.0046      69 -49.0767      70 -49.8127
      71 -48.9802      72 -49.1442      73 -49.8986      74 -48.9881      75 -50.0445
      76 -82.5827      77 -82.0074      78 -82.8311      79 -82.9295      80 -87.6309
      81 -82.4677
```

Here p = 1.488, and C = 0.050 V with a scatter of 0.029 V, so the correction is 0.412 − 0.6157 × (−0.512)² + 0.6157 × (0.488)² − (0.488)(0.050) − (+1)(−0.109) = +0.482 eV. Charge −1 then relaxes by (−959.2079 + (0.482)) − (−959.8695 + (0.059)) = 1.08 eV.

At charge −2, with the atoms of charge −1, VASP ended with these iterations and levels, in eV.

```
       N       E                     dE             d eps       ncg     rms          rms(c)
DAV:   1    -0.953887014939E+03   -0.95389E+03   -0.11692E-03   632   0.132E-01    0.585E-02
DAV:   2    -0.953887044463E+03   -0.29524E-04   -0.29688E-04   648   0.700E-02    0.295E-02
DAV:   3    -0.953887057297E+03   -0.12835E-04   -0.13215E-04   636   0.610E-02
   1 F= -.95388706E+03 E0= -.95388706E+03  d E =-.336067E-35  mag=     2.0000

  free  energy   TOTEN  =      -953.88705730 eV
  energy  without entropy=     -953.88705730  energy(sigma->0) =     -953.88705730

 spin component 1
 k-point     1 :       0.2300   -0.1880   -0.3330
  band No.  band energies     occupation
    259       4.1116      1.00000
    260       4.1443      1.00000
    261       4.2209      1.00000
    262       4.2940      1.00000
    263       4.3678      1.00000
    264       4.4981      1.00000
    265       8.0892      0.00000
    266       8.1811      0.00000
    267       8.2371      0.00000
    268       8.3263      0.00000
    269       8.4390      0.00000
    270       8.4832      0.00000
 spin component 2
 k-point     1 :       0.2300   -0.1880   -0.3330
  band No.  band energies     occupation
    257       3.5966      1.00000
    258       3.7388      1.00000
    259       4.1108      1.00000
    260       4.1466      1.00000
    261       4.5559      1.00000
    262       6.5226      1.00000
    263       8.0821      0.00000
    264       8.1654      0.00000
    265       8.2347      0.00000
    266       8.3272      0.00000
    267       8.4352      0.00000
    268       8.4821      0.00000
```

This single point took 26 min of wall time on 16 CPU cores. Its potentials at the atoms were these, and are compared with those of the old charge's relaxed cell. Its atoms are O 1 to 49, Al 50 to 65, Sc 66 to 75 and Ce 76 to 81.

```
       1 -73.4681       2 -73.3449       3 -72.5871       4 -73.3789       5 -72.9088
       6 -73.4390       7 -73.5037       8 -72.8756       9 -72.9876      10 -72.8854
      11 -73.8180      12 -73.4258      13 -73.5680      14 -73.2319      15 -72.9124
      16 -73.4228      17 -73.0466      18 -73.5039      19 -73.1435      20 -72.7264
      21 -73.3349      22 -73.2245      23 -73.4501      24 -73.7852      25 -73.5236
      26 -73.7034      27 -72.8907      28 -72.0898      29 -72.9956      30 -73.7693
      31 -72.8554      32 -72.7481      33 -73.5840      34 -72.3766      35 -73.6169
      36 -72.9886      37 -73.3381      38 -73.4728      39 -73.1773      40 -73.1202
      41 -71.8612      42 -72.9539      43 -73.4114      44 -73.1012      45 -73.3030
      46 -72.9784      47 -72.7798      48 -73.6349      49 -71.7828      50 -76.7740
      51 -76.7621      52 -76.7544      53 -76.7710      54 -76.5727      55 -76.4533
      56 -76.7693      57 -76.6706      58 -76.2993      59 -76.8903      60 -76.7114
      61 -76.9535      62 -76.6741      63 -76.4570      64 -76.4432      65 -75.9381
      66 -48.6966      67 -49.3671      68 -50.4204      69 -49.2141      70 -50.0228
      71 -49.4079      72 -48.9878      73 -49.5352      74 -49.3833      75 -50.2744
      76 -82.8589      77 -82.4064      78 -82.7895      79 -82.5504      80 -80.4791
      81 -82.7197
```

Here p = 0.744, and C = −0.041 V with a scatter of 0.030 V, so the correction is 0.059 − 0.6157 × (−0.256)² + 0.6157 × (−1.256)² − (−1.256)(−0.041) − (−1)(−0.098) = +0.840 eV. Charge −2 then relaxes by (−953.8871 + (0.840)) − (−954.5822 + (0.412)) = 1.12 eV.

The level is the difference of the two formation energies, 0.86 − (0.02) = 0.83 eV above the valence band. Between the two relaxed structures the atoms move by ΔQ = √(Σ m Δr²) = 1.82 amu^½ Å, and the furthest by 0.15 Å. At charge −1 the host's Ce at 2.3 Å is oxidised. ΔQ counts only the supercell's atoms, so the frequency takes the relaxation energies E′ before any correction, 0.662 eV at charge −1 and 0.695 eV at −2. Taking that one coordinate as harmonic, ħω = ħ√(2E′)/ΔQ is then 40.8 and 41.9 meV. The Huang–Rhys factors, the corrected energies over those, are 26.6 and 26.8. An emission band's width is √(8 ln 2) S_g ħω_g √(coth(ħω_e/2kT)/S_e), where g is the state that it ends in and e the one that it starts from.

| The carrier comes from or goes to the | Zero-phonon line (eV) | Absorption (eV) | Emission (eV) | Width at 300 K (eV) |
|---|---|---|---|---|
| conduction band | 3.40 − 0.83 = 2.57 | 2.57 + 1.08 = 3.65 ± 0.15 | 2.57 − 1.12 = 1.45 ± 0.15 | 0.63 |
| valence band | 0.83 | 0.83 + 1.12 = 1.96 ± 0.15 | 0.83 − 1.08 = −0.25 ± 0.15 (so no light) |  |

### The O vacancy (+2/+1)

Among the native defects, the two relaxed states gave these values.

| State | E_defect − E_perfect (eV) | Far atoms' constant (V) | E_corr (eV) | E_f against the pure elements, at E_F = 0 (eV) |
|---|---|---|---|---|
| O vacancy at +2 | 0.133 | 0.137 | 0.356 | 4.43 |
| O vacancy at +1 | 6.549 | 0.062 | 0.096 | 5.78 |

At charge +2, with the atoms of charge +1, VASP ended with these iterations and levels, in eV.

```
       N       E                     dE             d eps       ncg     rms          rms(c)
DAV:   1    -0.956701801632E+03   -0.95670E+03   -0.12610E-02   768   0.412E-01    0.945E-01
DAV:   2    -0.956701443974E+03    0.35766E-03   -0.39862E-03   728   0.211E-01    0.665E-01
DAV:   3    -0.956701305489E+03    0.13849E-03   -0.11389E-03   632   0.180E-01
   1 F= -.95670131E+03 E0= -.95669843E+03  d E =-.574144E-02  mag=     2.0000

  free  energy   TOTEN  =      -956.70130549 eV
  energy  without entropy=     -956.69556405  energy(sigma->0) =     -956.69843477

 spin component 1
 k-point     1 :       0.2300   -0.1880   -0.3330
  band No.  band energies     occupation
    251       3.2020      1.00000
    252       3.2905      1.00000
    253       4.1847      1.00000
    254       4.2046      0.99985
    255       4.2158      0.99760
    256       4.2390      0.88220
    257       4.2723      0.12036
    258       8.0074      0.00000
    259       8.1976      0.00000
    260       8.2598      0.00000
    261       8.3259      0.00000
    262       8.3861      0.00000
 spin component 2
 k-point     1 :       0.2300   -0.1880   -0.3330
  band No.  band energies     occupation
    249       3.1021      1.00000
    250       3.1581      1.00000
    251       3.2013      1.00000
    252       3.2857      1.00000
    253       4.7204      1.00000
    254       4.8353      1.00000
    255       5.1710      0.00000
    256       8.0383      0.00000
    257       8.1945      0.00000
    258       8.2854      0.00000
    259       8.3133      0.00000
    260       8.3780      0.00000
```

This single point took 58 min of wall time on 16 CPU cores. Its potentials at the atoms were these, and are compared with those of the old charge's relaxed cell. Its atoms are O 1 to 47, Al 48 to 63, Sc 64 to 73 and Ce 74 to 79.

```
       1 -73.1379       2 -73.6795       3 -72.7157       4 -73.3042       5 -72.7601
       6 -73.3778       7 -73.2921       8 -72.8996       9 -73.3364      10 -73.3757
      11 -73.7283      12 -73.2973      13 -73.4590      14 -73.1628      15 -73.1024
      16 -73.4341      17 -73.0537      18 -73.3276      19 -73.2086      20 -72.7538
      21 -73.3212      22 -72.8971      23 -73.4237      24 -73.6366      25 -74.0149
      26 -73.7325      27 -72.8415      28 -73.1991      29 -72.8605      30 -73.6106
      31 -73.2233      32 -72.8530      33 -73.5457      34 -72.7282      35 -73.6243
      36 -73.2412      37 -74.0939      38 -73.0615      39 -73.7253      40 -72.7573
      41 -74.2004      42 -73.3117      43 -73.7358      44 -73.3590      45 -72.8655
      46 -73.0307      47 -73.5248      48 -76.6806      49 -76.7324      50 -76.6319
      51 -76.6114      52 -76.2786      53 -76.3239      54 -76.5774      55 -76.4498
      56 -76.7294      57 -76.5187      58 -76.5402      59 -76.7089      60 -77.8422
      61 -77.9888      62 -76.4164      63 -76.3039      64 -49.1332      65 -49.2246
      66 -50.0665      67 -49.1045      68 -49.9592      69 -49.3634      70 -49.3304
      71 -50.0624      72 -49.0431      73 -50.2036      74 -83.0603      75 -82.2849
      76 -83.2833      77 -83.4963      78 -82.1362      79 -83.3318
```

Here p = −0.744, and C = 0.167 V with a scatter of 0.134 V, so the correction is 0.096 − 0.6157 × (0.256)² + 0.6157 × (1.256)² − (1.256)(0.167) − (+1)(0.062) = +0.755 eV. Charge +2 then relaxes by (−956.6984 + (0.755)) − (−958.8314 + (0.356)) = 2.53 eV.

At charge +1, with the atoms of charge +2, VASP ended with these iterations and levels, in eV.

```
       N       E                     dE             d eps       ncg     rms          rms(c)
DAV:   1    -0.950794593080E+03   -0.95079E+03   -0.25825E-03   640   0.698E-02    0.954E-02
DAV:   2    -0.950794552756E+03    0.40324E-04   -0.13970E-04   608   0.580E-02    0.754E-02
DAV:   3    -0.950794562694E+03   -0.99376E-05   -0.60092E-05   608   0.304E-02
   1 F= -.95079456E+03 E0= -.95079456E+03  d E =-.132607E-05  mag=     1.0000

  free  energy   TOTEN  =      -950.79456269 eV
  energy  without entropy=     -950.79456137  energy(sigma->0) =     -950.79456203

 spin component 1
 k-point     1 :       0.2300   -0.1880   -0.3330
  band No.  band energies     occupation
    251       3.1147      1.00000
    252       3.2782      1.00000
    253       4.0216      1.00000
    254       4.1329      1.00000
    255       4.1955      1.00000
    256       4.3130      1.00000
    257       8.1767      0.00000
    258       8.3082      0.00000
    259       8.3481      0.00000
    260       8.4290      0.00000
    261       8.4553      0.00000
    262       8.5204      0.00000
 spin component 2
 k-point     1 :       0.2300   -0.1880   -0.3330
  band No.  band energies     occupation
    250       3.1007      1.00000
    251       3.1028      1.00000
    252       3.2631      1.00000
    253       4.6032      1.00000
    254       4.9057      1.00000
    255       8.0176      0.99999
    256       8.1379      0.00001
    257       8.2717      0.00000
    258       8.3136      0.00000
    259       8.4013      0.00000
    260       8.4199      0.00000
    261       8.4783      0.00000
```

This single point took 32 min of wall time on 16 CPU cores. Its potentials at the atoms were these, and are compared with those of the old charge's relaxed cell. Its atoms are O 1 to 47, Al 48 to 63, Sc 64 to 73 and Ce 74 to 79.

```
       1 -73.7096       2 -73.7116       3 -73.9183       4 -73.3894       5 -73.0145
       6 -73.5982       7 -73.0643       8 -73.1414       9 -73.5266      10 -72.7893
      11 -73.7608      12 -73.2876      13 -73.7146      14 -73.5004      15 -73.0370
      16 -73.4600      17 -72.6834      18 -73.3874      19 -73.5000      20 -73.1105
      21 -73.4108      22 -72.9002      23 -73.1258      24 -73.7014      25 -73.4943
      26 -74.0553      27 -72.8523      28 -73.5270      29 -73.0212      30 -73.7583
      31 -73.2401      32 -73.0361      33 -73.4535      34 -72.8469      35 -73.7921
      36 -73.3457      37 -73.3350      38 -73.1121      39 -73.4777      40 -72.8266
      41 -73.3460      42 -73.3459      43 -73.0221      44 -73.4373      45 -73.0916
      46 -73.3197      47 -73.7289      48 -76.8432      49 -76.6830      50 -76.6385
      51 -76.8174      52 -76.6172      53 -76.5074      54 -76.6321      55 -76.3647
      56 -76.5135      57 -76.8895      58 -76.6932      59 -76.7860      60 -77.0676
      61 -76.6660      62 -77.0739      63 -76.5486      64 -49.5084      65 -49.3006
      66 -49.2227      67 -49.1204      68 -50.1479      69 -49.1715      70 -49.3300
      71 -50.0672      72 -49.1358      73 -49.7264      74 -82.7525      75 -82.0492
      76 -83.0553      77 -82.9512      78 -82.3592      79 -82.9196
```

Here p = −1.488, and C = −0.145 V with a scatter of 0.062 V, so the correction is 0.356 − 0.6157 × (0.512)² + 0.6157 × (−0.488)² − (−0.488)(−0.145) − (−1)(0.137) = +0.408 eV. Charge +1 then relaxes by (−950.7946 + (0.408)) − (−952.4156 + (0.096)) = 1.93 eV. At these atoms the electron is spread widely enough to count as a band's, so the defect's own relaxation energy may be larger than this.

The level is the difference of the two formation energies, 5.78 − (4.43) = 1.35 eV above the valence band. Charge +1 is never the lowest, so it is metastable. No band shape: the two structures differ by up to 1.2 Å, by a rebuilding or a change of site, so absorption and emission needn't belong to one cycle. A carrier spread out at the other charge's atoms, so the marked energies may be only bounds, with no band shape.

| The carrier comes from or goes to the | Zero-phonon line (eV) | Absorption (eV) | Emission (eV) | Width at 300 K (eV) |
|---|---|---|---|---|
| conduction band | 3.40 − 1.35 = 2.05 | 2.05 + 2.53 = 4.59 ± 0.19 | 2.05 − 1.93 = 0.12 ± 0.15 or less |  |
| valence band | 1.35 | 1.35 + 1.93 = 3.28 ± 0.15 or more | 1.35 − 2.53 = −1.18 ± 0.19 (so no light) |  |

### The O vacancy (+1/0)

Among the native defects, the two relaxed states gave these values.

| State | E_defect − E_perfect (eV) | Far atoms' constant (V) | E_corr (eV) | E_f against the pure elements, at E_F = 0 (eV) |
|---|---|---|---|---|
| O vacancy at +1 | 6.549 | 0.062 | 0.096 | 5.78 |
| O vacancy at 0 | 12.223 | 0.000 | 0.000 | 6.55 |

At charge +1, with the atoms of charge 0, VASP ended with these iterations and levels, in eV.

```
       N       E                     dE             d eps       ncg     rms          rms(c)
DAV:   1    -0.951521536185E+03   -0.95152E+03   -0.11548E-03   648   0.119E-01    0.245E-02
DAV:   2    -0.951521561007E+03   -0.24822E-04   -0.25846E-04   632   0.775E-02    0.196E-02
DAV:   3    -0.951521577023E+03   -0.16016E-04   -0.15795E-04   608   0.565E-02
   1 F= -.95152158E+03 E0= -.95152158E+03  d E =-.123020E-12  mag=     1.0000

  free  energy   TOTEN  =      -951.52157702 eV
  energy  without entropy=     -951.52157702  energy(sigma->0) =     -951.52157702

 spin component 1
 k-point     1 :       0.2300   -0.1880   -0.3330
  band No.  band energies     occupation
    251       3.1915      1.00000
    252       3.2797      1.00000
    253       4.1764      1.00000
    254       4.1992      1.00000
    255       4.3153      1.00000
    256       4.4902      1.00000
    257       4.7561      0.00000
    258       7.6319      0.00000
    259       7.9561      0.00000
    260       8.1135      0.00000
    261       8.1789      0.00000
    262       8.2760      0.00000
 spin component 2
 k-point     1 :       0.2300   -0.1880   -0.3330
  band No.  band energies     occupation
    250       3.1329      1.00000
    251       3.1616      1.00000
    252       3.2259      1.00000
    253       3.2786      1.00000
    254       4.7482      1.00000
    255       4.8032      1.00000
    256       7.3784      0.00000
    257       7.7704      0.00000
    258       8.0891      0.00000
    259       8.1241      0.00000
    260       8.2507      0.00000
    261       8.3397      0.00000
```

This single point took 44 min of wall time on 16 CPU cores. Its potentials at the atoms were these, and are compared with those of the old charge's relaxed cell. Its atoms are O 1 to 47, Al 48 to 63, Sc 64 to 73 and Ce 74 to 79.

```
       1 -73.0933       2 -73.7563       3 -72.7328       4 -73.1843       5 -72.7037
       6 -73.4813       7 -73.4115       8 -72.7650       9 -73.3094      10 -73.2194
      11 -73.6369      12 -73.3669      13 -73.4373      14 -73.1719      15 -73.1991
      16 -73.4253      17 -73.1661      18 -73.2509      19 -73.2188      20 -72.8290
      21 -73.3724      22 -72.9735      23 -73.5937      24 -73.6834      25 -73.9607
      26 -73.5320      27 -72.7988      28 -73.2268      29 -72.7923      30 -73.5335
      31 -73.2906      32 -72.8152      33 -73.4324      34 -72.6470      35 -73.5777
      36 -73.2127      37 -73.9980      38 -73.0746      39 -73.6211      40 -72.8901
      41 -73.9492      42 -73.3035      43 -73.6033      44 -73.4276      45 -72.9294
      46 -73.1027      47 -73.5489      48 -76.5936      49 -76.8189      50 -76.6920
      51 -76.6430      52 -76.3330      53 -76.3287      54 -76.6616      55 -76.5921
      56 -76.7366      57 -76.5178      58 -76.6226      59 -76.6959      60 -77.8368
      61 -77.8671      62 -76.4772      63 -76.3601      64 -49.1727      65 -49.2629
      66 -50.3244      67 -49.1558      68 -50.0288      69 -49.2813      70 -49.3368
      71 -50.1301      72 -49.0788      73 -50.4565      74 -82.9344      75 -82.2046
      76 -82.7545      77 -82.5373      78 -82.1411      79 -82.8883
```

Here p = 0.000, and C = 0.047 V with a scatter of 0.030 V, so the correction is 0.000 − 0.6157 × (0.000)² + 0.6157 × (1.000)² − (1.000)(0.047) − (+1)(0.000) = +0.569 eV. Charge +1 then relaxes by (−951.5216 + (0.569)) − (−952.4156 + (0.096)) = 1.37 eV.

At charge 0, with the atoms of charge +1, VASP ended with these iterations and levels, in eV.

```
       N       E                     dE             d eps       ncg     rms          rms(c)
DAV:   1    -0.945771123285E+03   -0.94577E+03   -0.94175E-04   680   0.101E-01    0.386E-02
DAV:   2    -0.945771140862E+03   -0.17577E-04   -0.17202E-04   664   0.712E-02    0.215E-02
DAV:   3    -0.945771151266E+03   -0.10403E-04   -0.99096E-05   664   0.487E-02
   1 F= -.94577115E+03 E0= -.94577115E+03  d E =-.487305E-61  mag=     4.0000

  free  energy   TOTEN  =      -945.77115127 eV
  energy  without entropy=     -945.77115127  energy(sigma->0) =     -945.77115127

 spin component 1
 k-point     1 :       0.2300   -0.1880   -0.3330
  band No.  band energies     occupation
    253       4.0438      1.00000
    254       4.1059      1.00000
    255       4.1210      1.00000
    256       4.1882      1.00000
    257       4.7319      1.00000
    258       6.7681      1.00000
    259       8.1407      0.00000
    260       8.1763      0.00000
    261       8.2499      0.00000
    262       8.3199      0.00000
    263       8.3714      0.00000
    264       8.4162      0.00000
 spin component 2
 k-point     1 :       0.2300   -0.1880   -0.3330
  band No.  band energies     occupation
    249       3.0512      1.00000
    250       3.1271      1.00000
    251       3.1456      1.00000
    252       3.3225      1.00000
    253       4.7046      1.00000
    254       6.7675      1.00000
    255       8.1442      0.00000
    256       8.1826      0.00000
    257       8.2494      0.00000
    258       8.3414      0.00000
    259       8.3843      0.00000
    260       8.4228      0.00000
```

This single point took 28 min of wall time on 16 CPU cores. Its potentials at the atoms were these, and are compared with those of the old charge's relaxed cell. Its atoms are O 1 to 47, Al 48 to 63, Sc 64 to 73 and Ce 74 to 79.

```
       1 -73.4940       2 -73.7598       3 -72.9212       4 -73.4665       5 -73.0478
       6 -73.6424       7 -73.2471       8 -73.0374       9 -73.6159      10 -72.6144
      11 -73.9067      12 -73.3038      13 -73.8157      14 -73.5786      15 -73.0927
      16 -73.6466      17 -72.7189      18 -73.5856      19 -73.4258      20 -73.1313
      21 -73.5130      22 -73.0289      23 -73.0481      24 -73.7882      25 -73.1654
      26 -73.9974      27 -72.9352      28 -73.3416      29 -73.0298      30 -73.6995
      31 -73.4369      32 -73.0048      33 -73.6475      34 -72.9858      35 -73.8961
      36 -73.5062      37 -73.1425      38 -73.1744      39 -73.2079      40 -72.8271
      41 -73.1470      42 -73.4975      43 -72.5694      44 -73.4861      45 -73.1152
      46 -73.4140      47 -73.7811      48 -76.9963      49 -76.7384      50 -76.8154
      51 -76.9485      52 -76.7092      53 -76.7345      54 -76.6950      55 -76.4258
      56 -76.6241      57 -76.8436      58 -76.7796      59 -76.9772      60 -76.0679
      61 -75.7511      62 -76.7670      63 -76.5994      64 -49.4506      65 -49.4212
      66 -49.8252      67 -49.2350      68 -50.2717      69 -49.2469      70 -49.2819
      71 -50.2622      72 -49.2764      73 -49.6786      74 -82.8487      75 -82.2207
      76 -82.9548      77 -82.9140      78 -82.2435      79 -83.0276
```

Here p = −0.744, and C = −0.042 V with a scatter of 0.030 V, so the correction is 0.096 − 0.6157 × (0.256)² + 0.6157 × (−0.744)² − (−0.744)(−0.042) − (−1)(0.062) = +0.427 eV. Charge 0 then relaxes by (−945.7712 + (0.427)) − (−946.7415 + (0.000)) = 1.40 eV.

The level is the difference of the two formation energies, 6.55 − (5.78) = 0.77 eV above the valence band. Between the two relaxed structures the atoms move by ΔQ = √(Σ m Δr²) = 2.71 amu^½ Å, and the furthest by 0.22 Å. Charge +1 is never the lowest, so it is metastable. ΔQ counts only the supercell's atoms, so the frequency takes the relaxation energies E′ before any correction, 0.894 eV at charge +1 and 0.970 eV at 0. Taking that one coordinate as harmonic, ħω = ħ√(2E′)/ΔQ is then 31.9 and 33.3 meV. The Huang–Rhys factors, the corrected energies over those, are 42.8 and 42.0. An emission band's width is √(8 ln 2) S_g ħω_g √(coth(ħω_e/2kT)/S_e), where g is the state that it ends in and e the one that it starts from.

| The carrier comes from or goes to the | Zero-phonon line (eV) | Absorption (eV) | Emission (eV) | Width at 300 K (eV) |
|---|---|---|---|---|
| conduction band | 3.40 − 0.77 = 2.63 | 2.63 + 1.37 = 4.00 ± 0.08 | 2.63 − 1.40 = 1.23 ± 0.10 | 0.68 |
| valence band | 0.77 | 0.77 + 1.40 = 2.17 ± 0.10 | 0.77 − 1.37 = −0.60 ± 0.08 (so no light) |  |

### The O vacancy (0/−1)

Among the native defects, the two relaxed states gave these values.

| State | E_defect − E_perfect (eV) | Far atoms' constant (V) | E_corr (eV) | E_f against the pure elements, at E_F = 0 (eV) |
|---|---|---|---|---|
| O vacancy at 0 | 12.223 | 0.000 | 0.000 | 6.55 |
| O vacancy at −1 | 19.993 | 0.041 | 0.199 | 9.71 |

At charge 0, with the atoms of charge −1, VASP ended with these iterations and levels, in eV.

```
       N       E                     dE             d eps       ncg     rms          rms(c)
DAV:   1    -0.946318766938E+03   -0.94632E+03   -0.69580E-04   680   0.909E-02    0.228E-02
DAV:   2    -0.946318777175E+03   -0.10237E-04   -0.99335E-05   640   0.465E-02    0.173E-02
DAV:   3    -0.946318782916E+03   -0.57402E-05   -0.53727E-05   640   0.412E-02
   1 F= -.94631878E+03 E0= -.94631878E+03  d E =-.982816E-14  mag=     4.0000

  free  energy   TOTEN  =      -946.31878292 eV
  energy  without entropy=     -946.31878292  energy(sigma->0) =     -946.31878292

 spin component 1
 k-point     1 :       0.2300   -0.1880   -0.3330
  band No.  band energies     occupation
    253       4.2048      1.00000
    254       4.2377      1.00000
    255       4.3161      1.00000
    256       4.3365      1.00000
    257       4.4084      1.00000
    258       4.7308      1.00000
    259       7.1516      0.00000
    260       7.6667      0.00000
    261       7.8063      0.00000
    262       7.9754      0.00000
    263       8.1554      0.00000
    264       8.2468      0.00000
 spin component 2
 k-point     1 :       0.2300   -0.1880   -0.3330
  band No.  band energies     occupation
    249       3.0758      1.00000
    250       3.0846      1.00000
    251       3.1609      1.00000
    252       3.1759      1.00000
    253       4.2673      1.00000
    254       4.7619      1.00000
    255       7.1520      0.00000
    256       7.6721      0.00000
    257       7.8183      0.00000
    258       7.9785      0.00000
    259       8.1637      0.00000
    260       8.2485      0.00000
```

This single point took 29 min of wall time on 16 CPU cores. Its potentials at the atoms were these, and are compared with those of the old charge's relaxed cell. Its atoms are O 1 to 47, Al 48 to 63, Sc 64 to 73 and Ce 74 to 79.

```
       1 -73.1935       2 -73.7119       3 -72.7276       4 -73.1900       5 -72.7943
       6 -73.5805       7 -73.6388       8 -72.8133       9 -73.3642      10 -72.8742
      11 -73.7189      12 -73.2961      13 -73.5282      14 -73.3073      15 -73.2851
      16 -73.5207      17 -73.2037      18 -73.3028      19 -73.2792      20 -72.9711
      21 -73.4192      22 -73.2938      23 -73.4649      24 -73.8333      25 -73.7484
      26 -73.6006      27 -72.7864      28 -73.2935      29 -72.8568      30 -73.5100
      31 -73.2468      32 -72.8425      33 -73.4273      34 -72.6647      35 -73.5346
      36 -73.3309      37 -73.6077      38 -73.0292      39 -73.3023      40 -72.9373
      41 -73.4805      42 -73.2828      43 -73.1067      44 -73.5402      45 -72.9764
      46 -73.2664      47 -73.5362      48 -76.6654      49 -76.8451      50 -76.8812
      51 -76.7165      52 -76.4720      53 -76.4251      54 -76.6679      55 -76.5865
      56 -76.6039      57 -76.6103      58 -76.5967      59 -76.7601      60 -76.8725
      61 -76.8237      62 -76.5617      63 -76.4896      64 -49.2516      65 -49.2945
      66 -50.9803      67 -49.1480      68 -50.1542      69 -49.1390      70 -49.2972
      71 -50.1496      72 -49.2262      73 -50.4349      74 -82.7522      75 -82.2270
      76 -82.7396      77 -82.6206      78 -82.1920      79 -82.8632
```

Here p = 0.744, and C = 0.092 V with a scatter of 0.094 V, so the correction is 0.199 − 0.6157 × (−0.256)² + 0.6157 × (0.744)² − (0.744)(0.092) − (+1)(0.041) = +0.389 eV. Charge 0 then relaxes by (−946.3188 + (0.389)) − (−946.7415 + (0.000)) = 0.81 eV.

At charge −1, with the atoms of charge 0, VASP ended with these iterations and levels, in eV.

```
       N       E                     dE             d eps       ncg     rms          rms(c)
DAV:   1    -0.938627487667E+03   -0.93863E+03   -0.65742E-03   720   0.306E-01    0.496E-01
DAV:   2    -0.938626876555E+03    0.61111E-03   -0.13054E-03   664   0.152E-01    0.247E-01
DAV:   3    -0.938627120255E+03   -0.24370E-03   -0.42127E-04   656   0.120E-01
   1 F= -.93862712E+03 E0= -.93862293E+03  d E =-.839011E-02  mag=     1.0000

  free  energy   TOTEN  =      -938.62712026 eV
  energy  without entropy=     -938.61873014  energy(sigma->0) =     -938.62292520

 spin component 1
 k-point     1 :       0.2300   -0.1880   -0.3330
  band No.  band energies     occupation
    252       3.2566      1.00000
    253       4.0088      1.00000
    254       4.0941      1.00000
    255       4.1271      1.00000
    256       4.1311      1.00000
    257       5.3983      1.00000
    258       8.2759      0.00000
    259       8.3476      0.00000
    260       8.4216      0.00000
    261       8.4929      0.00000
    262       8.5473      0.00000
    263       8.5901      0.00000
 spin component 2
 k-point     1 :       0.2300   -0.1880   -0.3330
  band No.  band energies     occupation
    251       3.1805      1.00000
    252       3.2520      1.00000
    253       4.6779      1.00000
    254       4.7680      1.00000
    255       5.2854      1.00000
    256       8.1716      0.77930
    257       8.1934      0.22070
    258       8.2881      0.00000
    259       8.3336      0.00000
    260       8.4716      0.00000
    261       8.5037      0.00000
    262       8.5659      0.00000
```

This single point took 56 min of wall time on 16 CPU cores. Its potentials at the atoms were these, and are compared with those of the old charge's relaxed cell. Its atoms are O 1 to 47, Al 48 to 63, Sc 64 to 73 and Ce 74 to 79.

```
       1 -73.3979       2 -73.8767       3 -72.9881       4 -73.3607       5 -72.9136
       6 -73.6281       7 -73.1166       8 -72.9532       9 -73.5823      10 -72.7352
      11 -73.9062      12 -73.3832      13 -73.7424      14 -73.4347      15 -73.0938
      16 -73.3307      17 -72.7299      18 -73.4616      19 -73.4482      20 -73.0359
      21 -73.4540      22 -72.8346      23 -73.2134      24 -73.6768      25 -73.2141
      26 -73.9025      27 -72.9442      28 -73.4530      29 -73.0428      30 -73.5011
      31 -73.4172      32 -72.9743      33 -73.5747      34 -72.9910      35 -73.8514
      36 -73.4959      37 -73.2821      38 -73.0160      39 -73.2002      40 -72.8840
      41 -73.3249      42 -73.4394      43 -72.6676      44 -73.3983      45 -73.0860
      46 -73.3591      47 -73.8004      48 -76.9318      49 -76.7590      50 -76.8009
      51 -76.9163      52 -76.5898      53 -76.6989      54 -76.7567      55 -76.5070
      56 -76.7260      57 -76.7933      58 -76.7914      59 -77.0080      60 -76.2469
      61 -76.1564      62 -76.7896      63 -76.5687      64 -49.3625      65 -49.2787
      66 -49.0163      67 -49.1884      68 -49.9739      69 -49.1251      70 -49.1793
      71 -49.9762      72 -49.1118      73 -49.3891      74 -82.9525      75 -82.1739
      76 -82.9767      77 -82.9088      78 -82.2638      79 -83.0738
```

Here p = 0.000, and C = −0.132 V with a scatter of 0.056 V, so the correction is 0.000 − 0.6157 × (0.000)² + 0.6157 × (−1.000)² − (−1.000)(−0.132) − (−1)(0.000) = +0.484 eV. Charge −1 then relaxes by (−938.6229 + (0.484)) − (−938.9714 + (0.199)) = 0.63 eV. At these atoms the electron is spread widely enough to count as a band's, so the defect's own relaxation energy may be larger than this.

The level is the difference of the two formation energies, 9.71 − (6.55) = 3.16 eV above the valence band. A carrier spread out at the other charge's atoms, so the marked energies may be only bounds, with no band shape.

| The carrier comes from or goes to the | Zero-phonon line (eV) | Absorption (eV) | Emission (eV) | Width at 300 K (eV) |
|---|---|---|---|---|
| conduction band | 3.40 − 3.16 = 0.24 | 0.24 + 0.81 = 1.05 ± 0.11 | 0.24 − 0.63 = −0.39 ± 0.06 or less (so no light) |  |
| valence band | 3.16 | 3.16 + 0.63 = 3.79 ± 0.06 or more | 3.16 − 0.81 = 2.35 ± 0.11 |  |

### The Ce vacancy (−2/−3)

Among the native defects, the two relaxed states gave these values.

| State | E_defect − E_perfect (eV) | Far atoms' constant (V) | E_corr (eV) | E_f against the pure elements, at E_F = 0 (eV) |
|---|---|---|---|---|
| Ce vacancy at −2 | 48.695 | 0.355 | 1.340 | 11.49 |
| Ce vacancy at −3 | 53.184 | 0.310 | 2.349 | 12.18 |

At charge −2, with the atoms of charge −3, VASP ended with these iterations and levels, in eV.

```
       N       E                     dE             d eps       ncg     rms          rms(c)
DAV:   1    -0.909566969658E+03   -0.90957E+03   -0.45262E-02   792   0.345E-01    0.319E+00
DAV:   2    -0.909561142936E+03    0.58267E-02   -0.24741E-02   656   0.246E-01    0.507E-01
DAV:   3    -0.909562534794E+03   -0.13919E-02   -0.20068E-03   656   0.165E-01
   1 F= -.90956253E+03 E0= -.90955854E+03  d E =-.799891E-02  mag=     2.0000

  free  energy   TOTEN  =      -909.56253479 eV
  energy  without entropy=     -909.55453588  energy(sigma->0) =     -909.55853534

 spin component 1
 k-point     1 :       0.2300   -0.1880   -0.3330
  band No.  band energies     occupation
    250       2.9728      1.00000
    251       3.1589      1.00000
    252       3.2470      1.00000
    253       3.6090      0.99993
    254       3.6301      0.99008
    255       3.6503      0.81713
    256       3.6753      0.19286
    257       6.7708      0.00000
    258       6.8168      0.00000
    259       6.8259      0.00000
    260       7.2545      0.00000
    261       7.3671      0.00000
 spin component 2
 k-point     1 :       0.2300   -0.1880   -0.3330
  band No.  band energies     occupation
    248       2.7914      1.00000
    249       2.8705      1.00000
    250       2.9724      1.00000
    251       3.1580      1.00000
    252       3.2477      1.00000
    253       4.2718      1.00000
    254       7.3405      0.00000
    255       7.3601      0.00000
    256       7.4049      0.00000
    257       7.4257      0.00000
    258       7.4881      0.00000
    259       7.5356      0.00000
```

This single point took 77 min of wall time on 16 CPU cores. Its potentials at the atoms were these, and are compared with those of the old charge's relaxed cell. Its atoms are O 1 to 48, Al 49 to 64, Sc 65 to 74 and Ce 75 to 79.

```
       1 -73.4551       2 -74.1742       3 -73.2709       4 -73.7689       5 -73.4167
       6 -73.8016       7 -73.8251       8 -73.2845       9 -73.3289      10 -73.4005
      11 -74.2083      12 -73.7952      13 -74.0201      14 -73.6100      15 -73.1952
      16 -73.6458      17 -73.2162      18 -73.8677      19 -74.0086      20 -73.0508
      21 -73.6062      22 -73.3744      23 -73.7893      24 -74.1886      25 -73.6973
      26 -74.1343      27 -73.4086      28 -73.3949      29 -73.3483      30 -73.8625
      31 -73.1648      32 -73.2939      33 -73.9274      34 -73.0308      35 -74.2046
      36 -73.9641      37 -73.9181      38 -73.6860      39 -73.4568      40 -73.6378
      41 -72.2954      42 -73.2227      43 -73.9040      44 -73.3625      45 -73.8143
      46 -73.0075      47 -73.5098      48 -73.7733      49 -77.2522      50 -77.1246
      51 -77.1479      52 -77.2181      53 -76.8102      54 -76.9301      55 -77.2063
      56 -76.9070      57 -77.1621      58 -76.9877      59 -76.9910      60 -77.2336
      61 -76.9344      62 -76.8944      63 -77.0413      64 -76.6263      65 -49.4479
      66 -49.6411      67 -50.6634      68 -49.5857      69 -50.2902      70 -49.7155
      71 -49.4074      72 -49.6228      73 -49.6683      74 -50.5625      75 -84.4137
      76 -82.7047      77 -84.9810      78 -85.6965      79 -83.9070
```

Here p = 2.232, and C = 0.257 V with a scatter of 0.507 V, so the correction is 2.349 − 0.6157 × (−0.768)² + 0.6157 × (0.232)² − (0.232)(0.257) − (+1)(0.310) = +1.649 eV. Charge −2 then relaxes by (−909.5585 + (1.649)) − (−910.2687 + (1.340)) = 1.02 eV.

At charge −3, with the atoms of charge −2, VASP ended with these iterations and levels, in eV.

```
       N       E                     dE             d eps       ncg     rms          rms(c)
DAV:   1    -0.904896136981E+03   -0.90490E+03   -0.14161E-03   640   0.944E-02    0.277E-02
DAV:   2    -0.904896148049E+03   -0.11069E-04   -0.10402E-04   632   0.494E-02    0.198E-02
DAV:   3    -0.904896153338E+03   -0.52887E-05   -0.45712E-05   632   0.354E-02
   1 F= -.90489615E+03 E0= -.90489615E+03  d E =-.183796E-39  mag=     3.0000

  free  energy   TOTEN  =      -904.89615334 eV
  energy  without entropy=     -904.89615334  energy(sigma->0) =     -904.89615334

 spin component 1
 k-point     1 :       0.2300   -0.1880   -0.3330
  band No.  band energies     occupation
    251       3.5537      1.00000
    252       3.6534      1.00000
    253       3.7207      1.00000
    254       3.8501      1.00000
    255       4.1667      1.00000
    256       5.8783      1.00000
    257       7.4832      0.00000
    258       7.5764      0.00000
    259       7.6172      0.00000
    260       7.7171      0.00000
    261       7.8034      0.00000
    262       7.8716      0.00000
 spin component 2
 k-point     1 :       0.2300   -0.1880   -0.3330
  band No.  band energies     occupation
    248       3.0193      1.00000
    249       3.0895      1.00000
    250       3.1745      1.00000
    251       3.5791      1.00000
    252       3.8924      1.00000
    253       3.9952      1.00000
    254       7.4755      0.00000
    255       7.5583      0.00000
    256       7.6140      0.00000
    257       7.7173      0.00000
    258       7.7996      0.00000
    259       7.8703      0.00000
```

This single point took 12 min of wall time on 16 CPU cores. Its potentials at the atoms were these, and are compared with those of the old charge's relaxed cell. Its atoms are O 1 to 48, Al 49 to 64, Sc 65 to 74 and Ce 75 to 79.

```
       1 -73.4715       2 -74.1919       3 -73.1425       4 -73.9751       5 -73.4948
       6 -73.8788       7 -73.9971       8 -73.2351       9 -73.1085      10 -73.5455
      11 -73.7401      12 -74.0394      13 -73.8025      14 -73.7326      15 -73.2801
      16 -74.0393      17 -73.6688      18 -73.9547      19 -73.4853      20 -73.2164
      21 -73.8961      22 -73.7063      23 -74.1055      24 -74.2759      25 -73.9580
      26 -73.5559      27 -73.4013      28 -72.5527      29 -72.7371      30 -74.2176
      31 -73.3674      32 -73.3769      33 -74.0308      34 -71.8164      35 -74.2028
      36 -73.2813      37 -74.1467      38 -74.1109      39 -73.8209      40 -73.8525
      41 -72.3766      42 -73.2133      43 -74.0636      44 -73.7470      45 -74.1504
      46 -73.1178      47 -73.6398      48 -73.7640      49 -77.1734      50 -77.3874
      51 -77.0135      52 -77.2313      53 -77.0530      54 -76.6737      55 -77.2867
      56 -77.2824      57 -77.0412      58 -77.0756      59 -77.2732      60 -77.0504
      61 -77.2910      62 -77.1114      63 -77.1579      64 -76.6730      65 -49.2843
      66 -49.9813      67 -50.9858      68 -49.5460      69 -50.4262      70 -49.9935
      71 -49.5559      72 -49.7344      73 -50.0280      74 -50.9222      75 -83.4342
      76 -82.9591      77 -82.9112      78 -81.0722      79 -83.3905
```

Here p = 1.488, and C = −0.021 V with a scatter of 0.026 V, so the correction is 1.340 − 0.6157 × (−0.512)² + 0.6157 × (−1.512)² − (−1.512)(−0.021) − (−1)(0.355) = +2.909 eV. Charge −3 then relaxes by (−904.8962 + (2.909)) − (−905.7803 + (2.349)) = 1.44 eV.

The level is the difference of the two formation energies, 12.18 − (11.49) = 0.69 eV above the valence band. At charge −2 the host's Ce at 3.2 Å is oxidised. A sudden run had partly filled orbitals, so its energies are doubtful, and there is no band shape.

| The carrier comes from or goes to the | Zero-phonon line (eV) | Absorption (eV) | Emission (eV) | Width at 300 K (eV) |
|---|---|---|---|---|
| conduction band | 3.40 − 0.69 = 2.71 | 2.71 + 1.02 = 3.73 ± 0.19 | 2.71 − 1.44 = 1.27 ± 0.15 |  |
| valence band | 0.69 | 0.69 + 1.44 = 2.13 ± 0.15 | 0.69 − 1.02 = −0.33 ± 0.19 (so no light) |  |

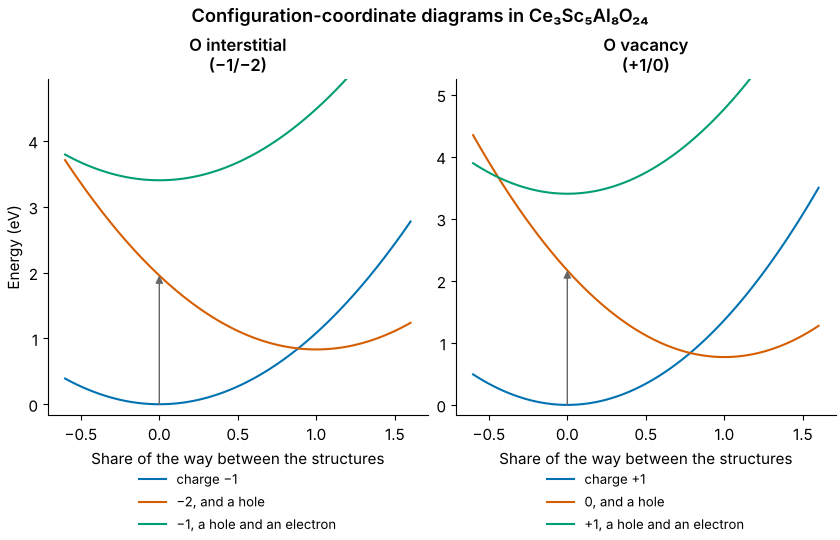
For two transitions that have a band shape, each charge state's energy along the straight line between the two relaxed structures, drawn as a parabola through its two calculated points. The arrow up is absorption of an electron from the valence band into the defect, and any arrow down is emission as a hole is caught. The green curve is the blue one raised by the gap.

### Limits

Only two points fix each parabola, so a large change of structure is described roughly. No transition's strength was calculated, nor the rate at which it would pass without light, so these are where bands would lie and not how bright they would be. An absorption above the gap would be hidden by the crystal's own. The error bars leave out the cell's size and the functional.

### A later check

For the O interstitial (−1/−2), at the other charge's atoms, charge −1 lies 0.42 eV higher than the orbitals' levels imply, so a lower state, such as one with other spins, was probably missed, and absorption into it may start that much lower, and emission lie that much higher.
